# Simulated properties of MnAg2B12O21, polymorph S1 (part 1 of 2)

The nominal charges in MnAg2B12O21 are Mn +2, Ag +2, B +3 and O -2. A structure search gave the polymorphs and their orderings their names. “The learned potential” is the interatomic potential of that search. PET-MAD and PET-OMat are open learned potentials, and are named wherever they're used. Our DFT code, like VASP, is a plane-wave DFT code. These logs supplement a report on the compound, whose other calculations supply the inputs that aren't derived here.

S1, an ordered state, as relaxed in r²SCAN+rVV10 with no U, in fractional coordinates:
P-3; a 9.359, b 9.359, c 4.757, α 90.0, β 90.0, γ 120.0
Mn 1a 0.000 0.000 0.000
Ag 2d 0.667 0.333 0.576
B 6g 0.182 0.864 0.961
B 6g 0.598 0.990 0.700
O 6g 0.313 0.877 0.131
O 6g 0.397 0.151 0.268
O 6g 0.209 0.028 0.858
O 3f 0.500 0.000 0.500
Mn has 6 O at 1.96 Å; Ag has 9 O at 2.50–2.73 Å; B has 3 or 4 O at 1.35–1.54 Å.
By those neighbours, no two Mn share an anion; the Ag polyhedra share corners with one another and form sheets; the B polyhedra share corners with one another and form a three-dimensional network. All the bonds between cations and anions together form a three-dimensional network.

A calculation below may use another cell or other axes, or relax the structure again.

## The Hubbard U of MnAg2B12O21, polymorph S1

Semilocal functionals spread the electrons of a partly filled d or f shell too far, because each electron partly repels itself. DFT+U adds a penalty on fractional occupations of that shell, and its strength U has to come from somewhere. Here it is calculated in two ways, in VASP 6.6.1 with r²SCAN.

The structure is polymorph S1. These are its lattice vectors in Å, and its atoms with their fractional coordinates:

```
   0.0000    0.0000    4.7570
   9.3595    0.0000    0.0000
  -4.6797    8.1055    0.0000
1 B 0.9610 0.1816 0.8639
2 B 0.0390 0.8184 0.1361
3 B 0.9610 0.1361 0.3177
4 B 0.9610 0.6823 0.8184
5 B 0.0390 0.3177 0.1816
6 B 0.0390 0.8639 0.6823
7 B 0.6999 0.5976 0.9897
8 B 0.6999 0.3921 0.4024
9 B 0.3001 0.6079 0.5976
10 B 0.3001 0.4024 0.0103
11 B 0.6999 0.0103 0.6079
12 B 0.3001 0.9897 0.3921
13 O 0.1307 0.3131 0.8772
14 O 0.8693 0.8772 0.5641
15 O 0.1307 0.1228 0.4359
16 O 0.8693 0.6869 0.1228
17 O 0.8693 0.4359 0.3131
18 O 0.1307 0.5641 0.6869
19 O 0.2676 0.3974 0.1513
20 O 0.7324 0.1513 0.7540
21 O 0.2676 0.8487 0.2460
22 O 0.7324 0.6026 0.8487
23 O 0.7324 0.2460 0.3974
24 O 0.2676 0.7540 0.6026
25 O 0.8584 0.2091 0.0280
26 O 0.8584 0.8190 0.7909
27 O 0.8584 0.9720 0.1810
28 O 0.1416 0.0280 0.8190
29 O 0.1416 0.1810 0.2091
30 O 0.1416 0.7909 0.9720
31 O 0.5000 0.5000 0.0000
32 O 0.5000 0.0000 0.5000
33 O 0.5000 0.5000 0.5000
34 Mn 0.0000 0.0000 0.0000
35 Ag 0.5756 0.6667 0.3333
36 Ag 0.4244 0.3333 0.6667
```

### The U that matches a hybrid functional

A hybrid functional removes part of the same self-interaction error as a U does, with no parameter for each element. So one way to fix U is to ask at which value r²SCAN+U leaves the same moment on the open shell as HSE06 does. That moment measures how far the shell's electrons are shared with its neighbours. All these runs have the cell of 36 atoms, a 2×2×2 k-mesh and a cutoff of 500 eV, so that they can be compared directly. The U has Dudarev's form, in which it stands for U − J, and is the same on every open shell. Every run starts from the orbitals at U = 4 eV, directly or through its neighbours in U, and is restarted if it doesn't settle, sometimes from free atoms. The inputs shown are excerpts, and the cycles shown are the last start's last. HSE06 has PRECFOCK = Fast. In the tables of moments, ion 34 is Mn, ion 35 is Ag, ion 36 is Ag.

#### r²SCAN+U at U = 0 eV

```
DAV:   9    -0.350830058472E+03    0.92627E-04   -0.42840E-04  3384   0.147E-01    0.202E-02
DAV:  10    -0.350830058563E+03   -0.90888E-07   -0.29684E-05  1576   0.436E-02
   1 F= -.35083006E+03 E0= -.35083006E+03  d E =-.332103E-54  mag=     3.0000

 magnetization (x)
# of ion       s       p       d       f       tot
   34        0.022   0.020   3.030   0.000   3.073
   35        0.000   0.000  -0.005   0.000  -0.005
   36        0.000   0.000  -0.005   0.000  -0.005
```

| Spin | Highest filled level (eV) | Lowest empty level (eV) |
| --- | --- | --- |
| 1 | 2.4235 | 3.3852 |
| 2 | 2.4157 | 3.7907 |

The gap is 3.3852 − (2.4235) = 0.9617 eV.

#### r²SCAN+U at U = 2 eV

```
DAV:   9    -0.347580141793E+03    0.61495E-04   -0.21105E-04  2488   0.137E-01    0.257E-02
DAV:  10    -0.347580143678E+03   -0.18851E-05   -0.12941E-04  2208   0.724E-02
   1 F= -.34758014E+03 E0= -.34758014E+03  d E =-.364247E-56  mag=     3.0000

 magnetization (x)
# of ion       s       p       d       f       tot
   34        0.023   0.023   3.225   0.000   3.272
   35        0.000   0.000  -0.005  -0.000  -0.005
   36        0.000   0.000  -0.005  -0.000  -0.005
```

| Spin | Highest filled level (eV) | Lowest empty level (eV) |
| --- | --- | --- |
| 1 | 2.1064 | 3.2095 |
| 2 | 2.0927 | 4.4705 |

The gap is 3.2095 − (2.1064) = 1.1031 eV.

#### r²SCAN+U at U = 4 eV

```
ENCUT = 500
LASPH = True
LMAXMIX = 6
EDIFF = 3.6e-05
ISMEAR = 0
SIGMA = 0.03
ISPIN = 2
LDAU = True
LDAUTYPE = 2
LDAUL = -1 -1 2 2
LDAUU = 0 0 4 4
LDAUJ = 0 0 0 0
METAGGA = R2SCAN
ISTART = 0
ICHARG = 2
```

```
DAV:  18    -0.344475954976E+03   -0.62926E-04   -0.16630E-04  2736   0.806E-02    0.120E-02
DAV:  19    -0.344475963403E+03   -0.84275E-05   -0.19841E-05  1832   0.486E-02
   1 F= -.34447596E+03 E0= -.34447596E+03  d E =-.304577E-60  mag=     3.0000

 magnetization (x)
# of ion       s       p       d       f       tot
   34        0.025   0.026   3.434   0.001   3.486
   35        0.000   0.000  -0.005  -0.000  -0.005
   36        0.000   0.000  -0.005  -0.000  -0.005
```

| Spin | Highest filled level (eV) | Lowest empty level (eV) |
| --- | --- | --- |
| 1 | 1.7922 | 3.0308 |
| 2 | 1.7735 | 5.2462 |

The gap is 3.0308 − (1.7922) = 1.2386 eV.

#### r²SCAN+U at U = 6 eV

```
DAV:   8    -0.341522806810E+03   -0.17606E-03   -0.15503E-03  4072   0.496E-01    0.488E-02
DAV:   9    -0.341522827273E+03   -0.20463E-04   -0.68219E-05  2272   0.828E-02
   1 F= -.34152283E+03 E0= -.34152283E+03  d E =-.174385E-37  mag=     3.0000

 magnetization (x)
# of ion       s       p       d       f       tot
   34        0.026   0.030   3.636   0.001   3.693
   35        0.000   0.000  -0.004  -0.000  -0.004
   36        0.000   0.000  -0.004  -0.000  -0.004
```

| Spin | Highest filled level (eV) | Lowest empty level (eV) |
| --- | --- | --- |
| 1 | 1.5052 | 2.8628 |
| 2 | 1.4779 | 6.0546 |

The gap is 2.8628 − (1.5052) = 1.3576 eV.

#### r²SCAN+U at U = 8 eV

```
DAV:   8    -0.338720138536E+03    0.55436E-04   -0.21061E-03  4152   0.532E-01    0.466E-02
DAV:   9    -0.338720163160E+03   -0.24625E-04   -0.17894E-04  2976   0.120E-01
   1 F= -.33872016E+03 E0= -.33872016E+03  d E =-.233803E-24  mag=     3.0000

 magnetization (x)
# of ion       s       p       d       f       tot
   34        0.028   0.032   3.813   0.001   3.875
   35        0.000   0.000  -0.003  -0.000  -0.003
   36        0.000   0.000  -0.003  -0.000  -0.003
```

| Spin | Highest filled level (eV) | Lowest empty level (eV) |
| --- | --- | --- |
| 1 | 1.3014 | 2.7164 |
| 2 | 1.2293 | 6.7319 |

The gap is 2.7164 − (1.3014) = 1.4150 eV.

#### r²SCAN+U at U = 10 eV

```
DAV:   9    -0.336059884783E+03   -0.61539E-04   -0.33058E-04  3688   0.132E-01    0.529E-02
DAV:  10    -0.336059850881E+03    0.33902E-04   -0.66974E-05  1936   0.107E-01
   1 F= -.33605985E+03 E0= -.33605985E+03  d E =-.411333E-23  mag=     3.0000

 magnetization (x)
# of ion       s       p       d       f       tot
   34        0.029   0.034   3.961   0.001   4.025
   35        0.000   0.000  -0.003  -0.000  -0.002
   36        0.000   0.000  -0.003  -0.000  -0.002
```

| Spin | Highest filled level (eV) | Lowest empty level (eV) |
| --- | --- | --- |
| 1 | 1.3359 | 2.5863 |
| 2 | 1.0324 | 7.0444 |

The gap is 2.5863 − (1.3359) = 1.2504 eV.

#### HSE06

```
ENCUT = 500
LASPH = True
LMAXMIX = 6
EDIFF = 0.000144
ISMEAR = 0
SIGMA = 0.03
ISPIN = 2
GGA = PE
LHFCALC = True
HFSCREEN = 0.20787
PRECFOCK = Fast
ISTART = 1
ICHARG = 0
```

```
DAV:   7    -0.328418483364E+03    0.17604E-03   -0.43401E-04  3480   0.220E-01    0.204E-01
DAV:   8    -0.328418400594E+03    0.82770E-04   -0.20160E-04  2740   0.128E-01
   1 F= -.32841840E+03 E0= -.32841840E+03  d E =-.142957E-19  mag=     3.0000

 magnetization (x)
# of ion       s       p       d       f       tot
   34        0.022   0.025   3.187   0.000   3.234
   35        0.000   0.000  -0.001   0.000  -0.001
   36        0.000   0.000  -0.001   0.000  -0.001
```

| Spin | Highest filled level (eV) | Lowest empty level (eV) |
| --- | --- | --- |
| 1 | 1.4059 | 3.4754 |
| 2 | 1.3976 | 4.5948 |

The gap is 3.4754 − (1.4059) = 2.0695 eV.

#### Matching

HSE06's gap is 2.0695 eV, and the scan's gaps run from 0.9617 to 1.4150 eV. No two neighbouring runs with a gap and HSE06's spin state lie on either side of it, so the gap fixes no U.

The gap reaches half of HSE06's at U = 0 + 2 × (1.0348 − 0.9617) / (1.1031 − 0.9617) = 1.03 eV. No shell that gets a U is given a lower one, so that the crystal stays clearly an insulator, as it is in HSE06.

Mn's mean moment is 3.1870 μB in HSE06, and 3.0300 and 3.2250 at U = 0 and 2 eV. So U = 0 + 2 × (3.1870 − 3.0300) / (3.2250 − 3.0300) = 1.61 eV. The moment changes by 0.0975 μB per eV there, so its last printed digit is worth 0.01 eV. In quadrature these give ± 0.01 eV, which is numerical only.

Every Ag has under 0.3 μB in HSE06, which is too little to match.

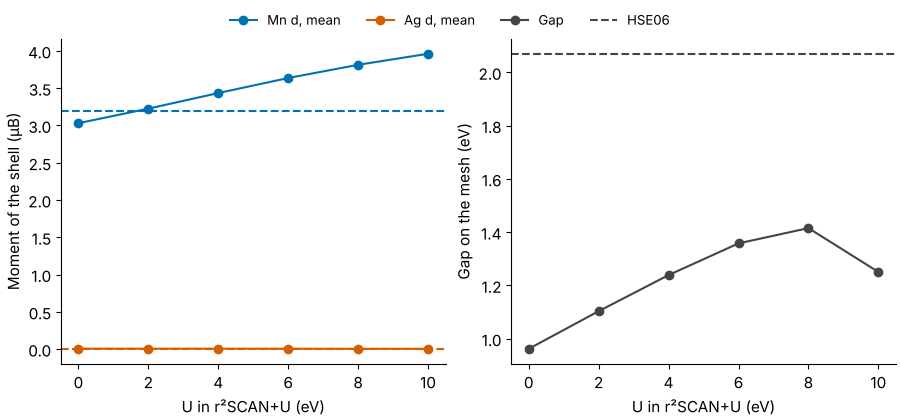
The open shell's moment (left) and the gap (right) in r²SCAN+U against U. The dashed lines are HSE06's values on the same cell and k-mesh.

### Linear response

The exact energy is straight between whole numbers of electrons, and a semilocal functional's is curved. DFT+U assumes that the same should hold for one shell. Linear response measures that curvature. The levels of one atom's shell are lowered by a small amount α, and the shell's electrons N are counted. With the density held the answer is χ₀ = dN/dα, which comes from the orbitals mixing anew, and in a metal also from their refilling. Once the density is self-consistent it is χ, which the electrons' repulsion has made smaller. Then U = 1/χ − 1/χ₀. In VASP the shift is LDAUTYPE = 3, whose LDAUU and LDAUJ lower the two spins' levels. It can't be joined with a U, so the state that answers is plain r²SCAN's. A meta-GGA's potential depends on the kinetic-energy density too, so that is held along with the density. The occupation matrices are held with them, which is why the bare count is read from the table of charges. Only the shifted atom's own answer is inverted, and not the matrix over all sites.

#### Mn (atom 34), in a cell of 36 atoms

The cell is the primitive one, which puts the shifted atom's nearest image 4.76 Å away, and the k-mesh is 4×2×2. The shifted atom is made a species of its own, so these outputs number the ions anew, with it as ion 1.

The main lines of the ground state's input and its cycles, both from its last start if it needed several, the shell's occupation matrix for each spin, and the charges and moments:

```
ENCUT = 500
LASPH = True
LMAXMIX = 6
EDIFF = 7.2e-07
ISMEAR = 0
SIGMA = 0.03
ISPIN = 2
METAGGA = R2SCAN
LDAU = True
LDAUTYPE = 3
LDAUL = 2 -1 -1 -1
LDAUU = 0 0 0 0
LDAUJ = 0 0 0 0
ISTART = 0
ICHARG = 2
```

```
       N       E                     dE             d eps       ncg     rms          rms(c)
DAV:   1     0.334377559469E+04    0.33438E+04   -0.10724E+05  4170   0.166E+03
DAV:   2     0.195383394295E+02   -0.33242E+04   -0.30878E+04  4936   0.855E+02
DAV:   3    -0.436871308607E+03   -0.45641E+03   -0.43818E+03  6192   0.320E+02
DAV:   4    -0.467387892133E+03   -0.30517E+02   -0.29819E+02  6600   0.963E+01
DAV:   5    -0.468981087981E+03   -0.15932E+01   -0.15545E+01  5392   0.168E+01
DAV:   6    -0.469173606420E+03   -0.19252E+00   -0.19031E+00  6392   0.787E+00    0.382E+01
DAV:   7    -0.359853063881E+03    0.10932E+03   -0.50974E+01  5832   0.563E+01    0.259E+01
DAV:   8    -0.354683245939E+03    0.51698E+01   -0.14691E+01  6432   0.247E+01    0.166E+01
DAV:   9    -0.350827500030E+03    0.38557E+01   -0.12250E+01  6384   0.351E+01    0.978E+00
DAV:  10    -0.350864567514E+03   -0.37067E-01   -0.15542E+00  6296   0.163E+01    0.680E+00
DAV:  11    -0.350730775547E+03    0.13379E+00   -0.19299E+00  6104   0.150E+01    0.309E+00
DAV:  12    -0.350823150603E+03   -0.92375E-01   -0.26157E-01  5850   0.282E+00    0.162E+00
DAV:  13    -0.350839551039E+03   -0.16400E-01   -0.13126E-01  6216   0.456E+00    0.534E-01
DAV:  14    -0.350839617728E+03   -0.66689E-04   -0.16471E-02  6048   0.161E+00    0.257E-01
DAV:  15    -0.350841390676E+03   -0.17729E-02   -0.51380E-03  5922   0.826E-01    0.150E-01
DAV:  16    -0.350841524305E+03   -0.13363E-03   -0.11640E-03  6044   0.367E-01    0.782E-02
DAV:  17    -0.350841557737E+03   -0.33432E-04   -0.59941E-04  6220   0.354E-01    0.324E-02
DAV:  18    -0.350841619899E+03   -0.62162E-04   -0.11696E-04  5506   0.549E-02    0.207E-02
DAV:  19    -0.350841636677E+03   -0.16777E-04   -0.27228E-05  6070   0.457E-02    0.101E-02
DAV:  20    -0.350841647902E+03   -0.11225E-04   -0.68549E-06  5386   0.266E-02    0.527E-03
DAV:  21    -0.350841650173E+03   -0.22713E-05   -0.14357E-06  3126   0.135E-02    0.217E-03
DAV:  22    -0.350841650741E+03   -0.56813E-06   -0.21389E-06  3434   0.101E-02
   1 F= -.35084165E+03 E0= -.35084165E+03  d E =-.904004E-23  mag=     3.0001
```

```
spin component  1
  0.6738 -0.2015  0.0000  0.0773 -0.0000
 -0.2015  0.7506  0.0000 -0.0000  0.0773
  0.0000  0.0000  0.9188  0.0000  0.0000
  0.0773 -0.0000  0.0000  0.7506  0.2015
 -0.0000  0.0773  0.0000  0.2015  0.6738
spin component  2
  0.1972  0.0939  0.0000 -0.0350 -0.0000
  0.0939  0.1361 -0.0000 -0.0000 -0.0350
  0.0000 -0.0000  0.0612 -0.0000  0.0000
 -0.0350 -0.0000 -0.0000  0.1361 -0.0939
 -0.0000 -0.0350  0.0000 -0.0939  0.1972
```

```
 total charge
# of ion       s       p       d       f       tot
    1        2.143   6.213   4.469   0.039  12.864

 magnetization (x)
# of ion       s       p       d       f       tot
    1        0.022   0.020   3.030   0.000   3.072
```

The two traces add to 3.7676 + 0.7278 = 4.4954 d electrons. The table of charges is a slightly different projection, and has 4.469. A run with the density held has this input, and a self-consistent one ICHARG = 1 in place of 11:

```
ENCUT = 500
LASPH = True
LMAXMIX = 6
EDIFF = 7.2e-07
ISMEAR = 0
SIGMA = 0.03
ISPIN = 2
METAGGA = R2SCAN
LDAU = True
LDAUTYPE = 3
LDAUL = 2 -1 -1 -1
LDAUU = 0.2 0.0 0.0 0.0
LDAUJ = 0.2 0.0 0.0 0.0
ISTART = 1
ICHARG = 11
```

With the density held, and LDAUU = 0 and LDAUJ = 0, which should give back the ground state:

```
DAV:   5    -0.350841650949E+03   -0.53406E-08   -0.52769E-08  2208   0.268E-03
DAV:   6    -0.350841650953E+03   -0.38526E-08   -0.41243E-08  2218   0.241E-03
   1 F= -.35084165E+03 E0= -.35084165E+03  d E =-.299413E-17  mag=     3.0001

 total charge
# of ion       s       p       d       f       tot
    1        2.143   6.213   4.469   0.039  12.864

 magnetization (x)
# of ion       s       p       d       f       tot
    1        0.022   0.020   3.030   0.000   3.072
```

With the density held, and LDAUU = 0.2 and LDAUJ = 0.2:

```
DAV:   5    -0.351747884537E+03   -0.45355E-07   -0.45651E-07  2206   0.623E-03
DAV:   6    -0.351747884566E+03   -0.28980E-07   -0.28638E-07  2186   0.403E-03
   1 F= -.35174788E+03 E0= -.35174788E+03  d E =-.289371E-12  mag=     3.0001

 total charge
# of ion       s       p       d       f       tot
    1        2.143   6.213   4.541   0.039  12.935

 magnetization (x)
# of ion       s       p       d       f       tot
    1        0.022   0.020   3.035   0.000   3.077
```

With the density held, and LDAUU = -0.2 and LDAUJ = -0.2:

```
DAV:   5    -0.349949461728E+03   -0.45598E-07   -0.45434E-07  2222   0.592E-03
DAV:   6    -0.349949461755E+03   -0.27496E-07   -0.27986E-07  2170   0.398E-03
   1 F= -.34994946E+03 E0= -.34994946E+03  d E =-.481439E-12  mag=     3.0001

 total charge
# of ion       s       p       d       f       tot
    1        2.143   6.213   4.401   0.039  12.796

 magnetization (x)
# of ion       s       p       d       f       tot
    1        0.022   0.020   3.023   0.000   3.066
```

Self-consistent, with LDAUU = 0.2 and LDAUJ = 0.2:

```
DAV:   9    -0.351742369905E+03   -0.51174E-06   -0.21726E-07  2382   0.478E-03    0.590E-04
DAV:  10    -0.351742369988E+03   -0.83794E-07   -0.15927E-07  2216   0.612E-03
   1 F= -.35174237E+03 E0= -.35174237E+03  d E =-.694151E-13  mag=     3.0000

spin component  1
  0.6758 -0.1996  0.0000  0.0766 -0.0000
 -0.1996  0.7527  0.0000 -0.0000  0.0766
  0.0000  0.0000  0.9192  0.0000  0.0000
  0.0766 -0.0000  0.0000  0.7527  0.1996
 -0.0000  0.0766  0.0000  0.1996  0.6758
spin component  2
  0.1991  0.0945  0.0000 -0.0352 -0.0000
  0.0945  0.1376 -0.0000  0.0000 -0.0352
  0.0000 -0.0000  0.0621 -0.0000  0.0000
 -0.0352  0.0000 -0.0000  0.1376 -0.0945
 -0.0000 -0.0352  0.0000 -0.0945  0.1991
```

The traces are 3.7762 + 0.7355 = 4.5117.

Self-consistent, with LDAUU = -0.2 and LDAUJ = -0.2:

```
DAV:   9    -0.349944143592E+03    0.39059E-06   -0.19466E-07  2442   0.420E-03    0.614E-04
DAV:  10    -0.349944143551E+03    0.40556E-07   -0.12794E-07  2252   0.461E-03
   1 F= -.34994414E+03 E0= -.34994414E+03  d E =-.727276E-11  mag=     3.0000

spin component  1
  0.6718 -0.2033  0.0000  0.0780 -0.0000
 -0.2033  0.7485  0.0000 -0.0000  0.0780
  0.0000  0.0000  0.9185  0.0000  0.0000
  0.0780 -0.0000  0.0000  0.7485  0.2033
 -0.0000  0.0780  0.0000  0.2033  0.6718
spin component  2
  0.1953  0.0934  0.0000 -0.0347 -0.0000
  0.0934  0.1347 -0.0000 -0.0000 -0.0347
  0.0000 -0.0000  0.0604 -0.0000  0.0000
 -0.0347 -0.0000 -0.0000  0.1347 -0.0934
 -0.0000 -0.0347  0.0000 -0.0934  0.1953
```

The traces are 3.7591 + 0.7204 = 4.4795.

With the density held, and LDAUU = 0.1 and LDAUJ = 0.1:

```
DAV:   5    -0.351292973602E+03   -0.42161E-07   -0.42093E-07  2222   0.589E-03
DAV:   6    -0.351292973631E+03   -0.29049E-07   -0.29062E-07  2192   0.443E-03
   1 F= -.35129297E+03 E0= -.35129297E+03  d E =-.531372E-12  mag=     3.0001

 total charge
# of ion       s       p       d       f       tot
    1        2.143   6.213   4.504   0.039  12.899

 magnetization (x)
# of ion       s       p       d       f       tot
    1        0.022   0.020   3.033   0.000   3.075
```

With the density held, and LDAUU = -0.1 and LDAUJ = -0.1:

```
DAV:   5    -0.350393837967E+03   -0.38617E-07   -0.38683E-07  2212   0.555E-03
DAV:   6    -0.350393837993E+03   -0.26252E-07   -0.26364E-07  2168   0.449E-03
   1 F= -.35039384E+03 E0= -.35039384E+03  d E =-.826001E-12  mag=     3.0001

 total charge
# of ion       s       p       d       f       tot
    1        2.143   6.213   4.435   0.039  12.829

 magnetization (x)
# of ion       s       p       d       f       tot
    1        0.022   0.020   3.027   0.000   3.069
```

Self-consistent, with LDAUU = 0.1 and LDAUJ = 0.1:

```
DAV:   9    -0.351291608938E+03   -0.26093E-06   -0.11092E-07  2242   0.410E-03    0.407E-04
DAV:  10    -0.351291608980E+03   -0.42113E-07   -0.83201E-08  2204   0.428E-03
   1 F= -.35129161E+03 E0= -.35129161E+03  d E =-.204855E-12  mag=     3.0000

spin component  1
  0.6748 -0.2006  0.0000  0.0770 -0.0000
 -0.2006  0.7517  0.0000 -0.0000  0.0770
  0.0000  0.0000  0.9190  0.0000  0.0000
  0.0770 -0.0000  0.0000  0.7517  0.2006
 -0.0000  0.0770  0.0000  0.2006  0.6748
spin component  2
  0.1982  0.0942  0.0000 -0.0351 -0.0000
  0.0942  0.1369 -0.0000 -0.0000 -0.0351
  0.0000 -0.0000  0.0617 -0.0000  0.0000
 -0.0351 -0.0000 -0.0000  0.1369 -0.0942
 -0.0000 -0.0351  0.0000 -0.0942  0.1982
```

The traces are 3.7720 + 0.7319 = 4.5039.

Self-consistent, with LDAUU = -0.1 and LDAUJ = -0.1:

```
DAV:   9    -0.350392496350E+03    0.20244E-06   -0.11483E-07  2244   0.371E-03    0.379E-04
DAV:  10    -0.350392496344E+03    0.66248E-08   -0.87359E-08  2226   0.449E-03
   1 F= -.35039250E+03 E0= -.35039250E+03  d E =-.793247E-11  mag=     3.0000

spin component  1
  0.6728 -0.2024  0.0000  0.0777 -0.0000
 -0.2024  0.7496  0.0000 -0.0000  0.0777
  0.0000  0.0000  0.9186  0.0000  0.0000
  0.0777 -0.0000  0.0000  0.7496  0.2024
 -0.0000  0.0777  0.0000  0.2024  0.6728
spin component  2
  0.1963  0.0937  0.0000 -0.0348 -0.0000
  0.0937  0.1354 -0.0000  0.0000 -0.0348
  0.0000 -0.0000  0.0608 -0.0000  0.0000
 -0.0348  0.0000 -0.0000  0.1354 -0.0937
 -0.0000 -0.0348  0.0000 -0.0937  0.1963
```

The traces are 3.7634 + 0.7242 = 4.4876.

With the density held, and LDAUU = 0.2 and LDAUJ = -0.2:

```
DAV:   5    -0.351456547582E+03   -0.45824E-07   -0.45767E-07  2222   0.597E-03
DAV:   6    -0.351456547610E+03   -0.28049E-07   -0.28188E-07  2186   0.393E-03
   1 F= -.35145655E+03 E0= -.35145655E+03  d E =-.245748E-12  mag=     3.0001

 total charge
# of ion       s       p       d       f       tot
    1        2.143   6.213   4.476   0.039  12.871

 magnetization (x)
# of ion       s       p       d       f       tot
    1        0.022   0.020   3.099   0.000   3.141
```

With the density held, and LDAUU = -0.2 and LDAUJ = 0.2:

```
DAV:   5    -0.350240798683E+03   -0.45140E-07   -0.45317E-07  2206   0.618E-03
DAV:   6    -0.350240798711E+03   -0.28420E-07   -0.28436E-07  2170   0.409E-03
   1 F= -.35024080E+03 E0= -.35024080E+03  d E =-.570423E-12  mag=     3.0001

 total charge
# of ion       s       p       d       f       tot
    1        2.143   6.213   4.465   0.039  12.860

 magnetization (x)
# of ion       s       p       d       f       tot
    1        0.022   0.020   2.959   0.000   3.001
```

Self-consistent, with LDAUU = 0.2 and LDAUJ = -0.2:

```
DAV:   9    -0.351461795034E+03   -0.15509E-07   -0.28334E-07  2450   0.689E-03    0.784E-04
DAV:  10    -0.351461795054E+03   -0.20453E-07   -0.20591E-07  2260   0.618E-03
   1 F= -.35146180E+03 E0= -.35146180E+03  d E =-.764555E-13  mag=     3.0000

spin component  1
  0.6891 -0.1882  0.0000  0.0722 -0.0000
 -0.1882  0.7652  0.0000 -0.0000  0.0722
  0.0000  0.0000  0.9202  0.0000  0.0000
  0.0722 -0.0000  0.0000  0.7652  0.1882
 -0.0000  0.0722  0.0000  0.1882  0.6891
spin component  2
  0.1816  0.0874  0.0000 -0.0325 -0.0000
  0.0874  0.1247 -0.0000  0.0000 -0.0325
  0.0000 -0.0000  0.0559 -0.0000  0.0000
 -0.0325  0.0000 -0.0000  0.1247 -0.0874
 -0.0000 -0.0325  0.0000 -0.0874  0.1816
```

The traces are 3.8288 + 0.6685 = 4.4973.

Self-consistent, with LDAUU = -0.2 and LDAUJ = 0.2:

```
DAV:   9    -0.350247093449E+03   -0.16278E-06   -0.49888E-07  2586   0.823E-03    0.120E-03
DAV:  10    -0.350247093412E+03    0.36958E-07   -0.22915E-07  2278   0.551E-03
   1 F= -.35024709E+03 E0= -.35024709E+03  d E =-.431831E-11  mag=     3.0000

spin component  1
  0.6572 -0.2162  0.0000  0.0830 -0.0000
 -0.2162  0.7341  0.0000 -0.0000  0.0830
  0.0000  0.0000  0.9172  0.0000  0.0000
  0.0830 -0.0000  0.0000  0.7341  0.2162
 -0.0000  0.0830  0.0000  0.2162  0.6572
spin component  2
  0.2145  0.1010  0.0000 -0.0376 -0.0000
  0.1010  0.1495 -0.0000 -0.0000 -0.0376
  0.0000 -0.0000  0.0675 -0.0000  0.0000
 -0.0376 -0.0000 -0.0000  0.1495 -0.1010
 -0.0000 -0.0376  0.0000 -0.1010  0.2145
```

The traces are 3.6998 + 0.7955 = 4.4953.

For shifts of ±0.2 eV, χ₀ = (4.541 − 4.401) / 0.4 = 0.35000 and χ = (4.5117 − 4.4795) / 0.4 = 0.08050 electrons per eV. So U = 1/χ − 1/χ₀ = 12.42 − 2.86 = 9.57 eV, which the rounding of the printed numbers leaves uncertain by 0.05.

The energy falls by Nα + χα²/2, so the last cycles' energies give the same quantities by another road: χ₀ = (2 × (-350.8416510) − (-351.7478846) − (-349.9494618)) / 0.2² = 0.35111, and χ = (2 × (-350.8416507) − (-351.7423700) − (-349.9441436)) / 0.2² = 0.08030. From these U = 9.60 eV.

For shifts of ±0.1 eV, χ₀ = (4.504 − 4.435) / 0.2 = 0.34500 and χ = (4.5039 − 4.4876) / 0.2 = 0.08150 electrons per eV. So U = 1/χ − 1/χ₀ = 12.27 − 2.90 = 9.37 eV, which the rounding of the printed numbers leaves uncertain by 0.10.

The energy falls by Nα + χα²/2, so the last cycles' energies give the same quantities by another road: χ₀ = (2 × (-350.8416510) − (-351.2929736) − (-350.3938380)) / 0.1² = 0.35097, and χ = (2 × (-350.8416507) − (-351.2916090) − (-350.3924963)) / 0.1² = 0.08038. From these U = 9.59 eV.

For Hund's J the two spins are counted apart. With the density held they are half the sum and half the difference of the charge and the moment.

| Run | Lowering of ↑ (eV) | Of ↓ (eV) | ↑ electrons | ↓ electrons |
| --- | --- | --- | --- | --- |
| bare | 0.2 | 0.2 | 3.7880 | 0.7530 |
| bare | -0.2 | -0.2 | 3.7120 | 0.6890 |
| bare | 0.2 | -0.2 | 3.7875 | 0.6885 |
| bare | -0.2 | 0.2 | 3.7120 | 0.7530 |
| screened | 0.2 | 0.2 | 3.7762 | 0.7355 |
| screened | -0.2 | -0.2 | 3.7591 | 0.7204 |
| screened | 0.2 | -0.2 | 3.8288 | 0.6685 |
| screened | -0.2 | 0.2 | 3.6998 | 0.7955 |

Half the sum of the two kinds of shift's slopes is the answer to ↑ alone, and half their difference that to ↓ alone. With a row for each spin that answers and a column for each that is shifted, χ₀ = [[0.1894, 0.0006], [-0.0006, 0.1606]] and χ = [[0.1826, -0.1399], [-0.1399, 0.1776]]. Then f = χ⁻¹ − χ₀⁻¹ = [[8.52, 10.89], [10.84, 7.96]] eV, and J = (f↑↓ + f↓↑ − f↑↑ − f↓↓) / 4 = 1.31 eV. With no numerical error f↑↓ and f↓↑ would be equal. That formula weighs the two spins equally. Under opposite shifts they really change by a = 0.3225 and b = -0.3175 per eV, and with those weights J = −((f↑↑ − f↓↑)a + (f↑↓ − f↓↓)b) / (2(a − b)) = 1.31 eV. The latter is the one quoted, and moving the printed numbers at random by their rounding moves it by 0.009 eV.

#### Mn (atom 34), in a cell of 72 atoms

The cell is the primitive one repeated 2×1×1, which puts the shifted atom's nearest image 9.36 Å away, and the k-mesh is 2×2×2. The shifted atom is made a species of its own, so these outputs number the ions anew, with it as ion 1. Of the other Mn, ion 72 lies 4.76 Å from it.

The main lines of the ground state's input and its cycles, both from its last start if it needed several, the shell's occupation matrix for each spin, and the charges and moments:

```
ENCUT = 500
LASPH = True
LMAXMIX = 6
EDIFF = 1.44e-06
ISMEAR = 0
SIGMA = 0.03
ISPIN = 2
METAGGA = R2SCAN
LDAU = True
LDAUTYPE = 3
LDAUL = 2 -1 -1 -1 2
LDAUU = 0 0 0 0 0
LDAUJ = 0 0 0 0 0
ISTART = 0
ICHARG = 2
```

```
       N       E                     dE             d eps       ncg     rms          rms(c)
DAV:   1     0.630360002441E+04    0.63036E+04   -0.22016E+05  5800   0.166E+03
DAV:   2     0.143974666706E+02   -0.62892E+04   -0.58369E+04  5164   0.858E+02
DAV:   3    -0.853596511249E+03   -0.86799E+03   -0.82502E+03  8312   0.307E+02
DAV:   4    -0.931488904686E+03   -0.77892E+02   -0.75799E+02  9088   0.140E+02
DAV:   5    -0.937432747039E+03   -0.59438E+01   -0.57899E+01  8936   0.301E+01
DAV:   6    -0.938214639256E+03   -0.78189E+00   -0.76544E+00  9048   0.119E+01    0.540E+01
DAV:   7    -0.719582653442E+03    0.21863E+03   -0.88981E+01  7984   0.563E+01    0.367E+01
DAV:   8    -0.709347073894E+03    0.10236E+02   -0.25277E+01  8624   0.258E+01    0.236E+01
DAV:   9    -0.701643779404E+03    0.77033E+01   -0.24621E+01  8520   0.349E+01    0.138E+01
DAV:  10    -0.701752685271E+03   -0.10891E+00   -0.31848E+00  8296   0.173E+01    0.977E+00
DAV:  11    -0.701455813929E+03    0.29687E+00   -0.41585E+00  8344   0.151E+01    0.435E+00
DAV:  12    -0.701666822508E+03   -0.21101E+00   -0.64269E-01  8544   0.368E+00    0.256E+00
DAV:  13    -0.701694255940E+03   -0.27433E-01   -0.32458E-01  8208   0.626E+00    0.985E-01
DAV:  14    -0.701689065133E+03    0.51908E-02   -0.54431E-02  8384   0.262E+00    0.390E-01
DAV:  15    -0.701693143232E+03   -0.40781E-02   -0.91184E-03  8464   0.110E+00    0.295E-01
DAV:  16    -0.701693690855E+03   -0.54762E-03   -0.51894E-03  8096   0.521E-01    0.117E-01
DAV:  17    -0.701693733351E+03   -0.42496E-04   -0.92518E-04  8472   0.363E-01    0.471E-02
DAV:  18    -0.701693866865E+03   -0.13351E-03   -0.32917E-04  8192   0.669E-02    0.308E-02
DAV:  19    -0.701693867941E+03   -0.10758E-05   -0.37116E-05  7088   0.508E-02    0.177E-02
DAV:  20    -0.701693899088E+03   -0.31147E-04   -0.44562E-05  7240   0.307E-02    0.102E-02
DAV:  21    -0.701693898689E+03    0.39900E-06   -0.30270E-06  4224   0.203E-02
   1 F= -.70169390E+03 E0= -.70169390E+03  d E =-.156737E-76  mag=     6.0000
```

```
spin component  1
  0.6738 -0.2015  0.0000  0.0773 -0.0000
 -0.2015  0.7506  0.0000 -0.0000  0.0773
  0.0000  0.0000  0.9188  0.0000  0.0000
  0.0773 -0.0000  0.0000  0.7506  0.2015
 -0.0000  0.0773  0.0000  0.2015  0.6738
spin component  2
  0.1972  0.0940  0.0000 -0.0350 -0.0000
  0.0940  0.1362 -0.0000 -0.0000 -0.0350
  0.0000 -0.0000  0.0612 -0.0000  0.0000
 -0.0350 -0.0000 -0.0000  0.1362 -0.0940
 -0.0000 -0.0350  0.0000 -0.0940  0.1972
```

```
 total charge
# of ion       s       p       d       f       tot
    1        2.143   6.213   4.469   0.039  12.864
   72        2.143   6.213   4.469   0.039  12.864

 magnetization (x)
# of ion       s       p       d       f       tot
    1        0.022   0.020   3.030   0.000   3.072
   72        0.022   0.020   3.030   0.000   3.072
```

The two traces add to 3.7676 + 0.7280 = 4.4956 d electrons. The table of charges is a slightly different projection, and has 4.469. A run with the density held has this input, and a self-consistent one ICHARG = 1 in place of 11:

```
ENCUT = 500
LASPH = True
LMAXMIX = 6
EDIFF = 1.44e-06
ISMEAR = 0
SIGMA = 0.03
ISPIN = 2
METAGGA = R2SCAN
LDAU = True
LDAUTYPE = 3
LDAUL = 2 -1 -1 -1 2
LDAUU = 0.2 0.0 0.0 0.0 0.0
LDAUJ = 0.2 0.0 0.0 0.0 0.0
ISTART = 1
ICHARG = 11
```

With the density held, and LDAUU = 0 and LDAUJ = 0, which should give back the ground state:

```
DAV:   5    -0.701693902582E+03   -0.94726E-07   -0.94836E-07  3152   0.801E-03
DAV:   6    -0.701693902657E+03   -0.74921E-07   -0.75022E-07  3120   0.927E-03
   1 F= -.70169390E+03 E0= -.70169390E+03  d E =-.226111E-51  mag=     6.0000

 total charge
# of ion       s       p       d       f       tot
    1        2.143   6.213   4.469   0.039  12.864
   72        2.143   6.213   4.469   0.039  12.864

 magnetization (x)
# of ion       s       p       d       f       tot
    1        0.022   0.020   3.030   0.000   3.072
   72        0.022   0.020   3.030   0.000   3.072
```

With the density held, and LDAUU = 0.2 and LDAUJ = 0.2:

```
DAV:   5    -0.702600152770E+03   -0.84226E-07   -0.84071E-07  3160   0.649E-03
DAV:   6    -0.702600152823E+03   -0.53515E-07   -0.53558E-07  3136   0.494E-03
   1 F= -.70260015E+03 E0= -.70260015E+03  d E =-.105958E-51  mag=     6.0000

 total charge
# of ion       s       p       d       f       tot
    1        2.143   6.213   4.541   0.039  12.935
   72        2.143   6.213   4.469   0.039  12.864

 magnetization (x)
# of ion       s       p       d       f       tot
    1        0.022   0.020   3.035   0.000   3.077
   72        0.022   0.020   3.030   0.000   3.072
```

With the density held, and LDAUU = -0.2 and LDAUJ = -0.2:

```
DAV:   5    -0.700801700867E+03   -0.78973E-07   -0.78941E-07  3160   0.598E-03
DAV:   6    -0.700801700916E+03   -0.48960E-07   -0.49081E-07  3152   0.478E-03
   1 F= -.70080170E+03 E0= -.70080170E+03  d E =-.215024E-51  mag=     6.0000

 total charge
# of ion       s       p       d       f       tot
    1        2.143   6.213   4.401   0.039  12.796
   72        2.143   6.213   4.469   0.039  12.864

 magnetization (x)
# of ion       s       p       d       f       tot
    1        0.022   0.020   3.023   0.000   3.066
   72        0.022   0.020   3.030   0.000   3.072
```

Self-consistent, with LDAUU = 0.2 and LDAUJ = 0.2:

```
DAV:   9    -0.702594623882E+03   -0.31789E-07   -0.61437E-07  3184   0.634E-03    0.615E-04
DAV:  10    -0.702594623945E+03   -0.62078E-07   -0.43433E-07  3144   0.724E-03
   1 F= -.70259462E+03 E0= -.70259462E+03  d E =-.141934E-42  mag=     6.0000

spin component  1
  0.6758 -0.1996  0.0000  0.0766 -0.0000
 -0.1996  0.7527  0.0000 -0.0000  0.0766
  0.0000  0.0000  0.9191  0.0000  0.0000
  0.0766 -0.0000  0.0000  0.7527  0.1996
 -0.0000  0.0766  0.0000  0.1996  0.6758
spin component  2
  0.1991  0.0946  0.0000 -0.0352 -0.0000
  0.0946  0.1376 -0.0000  0.0000 -0.0352
  0.0000 -0.0000  0.0621 -0.0000  0.0000
 -0.0352  0.0000 -0.0000  0.1376 -0.0946
 -0.0000 -0.0352  0.0000 -0.0946  0.1991
```

The traces are 3.7761 + 0.7355 = 4.5116.

Self-consistent, with LDAUU = -0.2 and LDAUJ = -0.2:

```
DAV:   9    -0.700796400767E+03   -0.25093E-06   -0.43534E-07  3256   0.653E-03    0.580E-04
DAV:  10    -0.700796400852E+03   -0.84678E-07   -0.40214E-07  3152   0.584E-03
   1 F= -.70079640E+03 E0= -.70079640E+03  d E =-.103011E-40  mag=     6.0000

spin component  1
  0.6718 -0.2033  0.0000  0.0780 -0.0000
 -0.2033  0.7485  0.0000 -0.0000  0.0780
  0.0000  0.0000  0.9184  0.0000  0.0000
  0.0780 -0.0000  0.0000  0.7485  0.2033
 -0.0000  0.0780  0.0000  0.2033  0.6718
spin component  2
  0.1953  0.0934  0.0000 -0.0347 -0.0000
  0.0934  0.1347 -0.0000 -0.0000 -0.0347
  0.0000 -0.0000  0.0604 -0.0000  0.0000
 -0.0347 -0.0000 -0.0000  0.1347 -0.0934
 -0.0000 -0.0347  0.0000 -0.0934  0.1953
```

The traces are 3.7590 + 0.7204 = 4.4794.

With the density held, and LDAUU = 0.2 and LDAUJ = -0.2:

```
DAV:   5    -0.702308802005E+03   -0.80312E-07   -0.80257E-07  3160   0.614E-03
DAV:   6    -0.702308802055E+03   -0.49957E-07   -0.49985E-07  3152   0.476E-03
   1 F= -.70230880E+03 E0= -.70230880E+03  d E =-.101059E-51  mag=     6.0000

 total charge
# of ion       s       p       d       f       tot
    1        2.143   6.213   4.476   0.039  12.871
   72        2.143   6.213   4.469   0.039  12.864

 magnetization (x)
# of ion       s       p       d       f       tot
    1        0.022   0.020   3.099   0.000   3.141
   72        0.022   0.020   3.030   0.000   3.072
```

With the density held, and LDAUU = -0.2 and LDAUJ = 0.2:

```
DAV:   5    -0.701093051632E+03   -0.82902E-07   -0.82755E-07  3160   0.633E-03
DAV:   6    -0.701093051684E+03   -0.52518E-07   -0.52654E-07  3136   0.496E-03
   1 F= -.70109305E+03 E0= -.70109305E+03  d E =-.225434E-51  mag=     6.0000

 total charge
# of ion       s       p       d       f       tot
    1        2.143   6.213   4.465   0.039  12.860
   72        2.143   6.213   4.469   0.039  12.864

 magnetization (x)
# of ion       s       p       d       f       tot
    1        0.022   0.020   2.959   0.000   3.001
   72        0.022   0.020   3.030   0.000   3.072
```

Self-consistent, with LDAUU = 0.2 and LDAUJ = -0.2:

```
DAV:   9    -0.702314038752E+03    0.65935E-07   -0.58910E-07  3312   0.767E-03    0.866E-04
DAV:  10    -0.702314038875E+03   -0.12281E-06   -0.37990E-07  3136   0.590E-03
   1 F= -.70231404E+03 E0= -.70231404E+03  d E =-.221033E-42  mag=     6.0000

spin component  1
  0.6891 -0.1882  0.0000  0.0722 -0.0000
 -0.1882  0.7651  0.0000 -0.0000  0.0722
  0.0000  0.0000  0.9202  0.0000  0.0000
  0.0722 -0.0000  0.0000  0.7651  0.1882
 -0.0000  0.0722  0.0000  0.1882  0.6891
spin component  2
  0.1816  0.0874  0.0000 -0.0325 -0.0000
  0.0874  0.1247 -0.0000 -0.0000 -0.0325
  0.0000 -0.0000  0.0559 -0.0000  0.0000
 -0.0325 -0.0000 -0.0000  0.1247 -0.0874
 -0.0000 -0.0325  0.0000 -0.0874  0.1816
```

The traces are 3.8286 + 0.6685 = 4.4971.

Self-consistent, with LDAUU = -0.2 and LDAUJ = 0.2:

```
DAV:   9    -0.701099344277E+03   -0.54919E-07   -0.11078E-06  3632   0.864E-03    0.157E-03
DAV:  10    -0.701099344408E+03   -0.13095E-06   -0.59039E-07  3208   0.684E-03
   1 F= -.70109934E+03 E0= -.70109934E+03  d E =-.572129E-42  mag=     6.0000

spin component  1
  0.6572 -0.2162  0.0000  0.0830 -0.0000
 -0.2162  0.7341  0.0000 -0.0000  0.0830
  0.0000  0.0000  0.9172  0.0000  0.0000
  0.0830 -0.0000  0.0000  0.7341  0.2162
 -0.0000  0.0830  0.0000  0.2162  0.6572
spin component  2
  0.2145  0.1010  0.0000 -0.0376 -0.0000
  0.1010  0.1495 -0.0000 -0.0000 -0.0376
  0.0000 -0.0000  0.0675 -0.0000  0.0000
 -0.0376 -0.0000 -0.0000  0.1495 -0.1010
 -0.0000 -0.0376  0.0000 -0.1010  0.2145
```

The traces are 3.6998 + 0.7955 = 4.4953.

For shifts of ±0.2 eV, χ₀ = (4.541 − 4.401) / 0.4 = 0.35000 and χ = (4.5116 − 4.4794) / 0.4 = 0.08050 electrons per eV. So U = 1/χ − 1/χ₀ = 12.42 − 2.86 = 9.57 eV, which the rounding of the printed numbers leaves uncertain by 0.05.

The energy falls by Nα + χα²/2, so the last cycles' energies give the same quantities by another road: χ₀ = (2 × (-701.6939027) − (-702.6001528) − (-700.8017009)) / 0.2² = 0.35121, and χ = (2 × (-701.6938987) − (-702.5946239) − (-700.7964009)) / 0.2² = 0.08069. From these U = 9.55 eV.

For Hund's J the two spins are counted apart. With the density held they are half the sum and half the difference of the charge and the moment.

| Run | Lowering of ↑ (eV) | Of ↓ (eV) | ↑ electrons | ↓ electrons |
| --- | --- | --- | --- | --- |
| bare | 0.2 | 0.2 | 3.7880 | 0.7530 |
| bare | -0.2 | -0.2 | 3.7120 | 0.6890 |
| bare | 0.2 | -0.2 | 3.7875 | 0.6885 |
| bare | -0.2 | 0.2 | 3.7120 | 0.7530 |
| screened | 0.2 | 0.2 | 3.7761 | 0.7355 |
| screened | -0.2 | -0.2 | 3.7590 | 0.7204 |
| screened | 0.2 | -0.2 | 3.8286 | 0.6685 |
| screened | -0.2 | 0.2 | 3.6998 | 0.7955 |

Half the sum of the two kinds of shift's slopes is the answer to ↑ alone, and half their difference that to ↓ alone. With a row for each spin that answers and a column for each that is shifted, χ₀ = [[0.1894, 0.0006], [-0.0006, 0.1606]] and χ = [[0.1824, -0.1396], [-0.1399, 0.1776]]. Then f = χ⁻¹ − χ₀⁻¹ = [[8.53, 10.87], [10.85, 7.95]] eV, and J = (f↑↓ + f↓↑ − f↑↑ − f↓↓) / 4 = 1.31 eV. With no numerical error f↑↓ and f↓↑ would be equal. That formula weighs the two spins equally. Under opposite shifts they really change by a = 0.3220 and b = -0.3175 per eV, and with those weights J = −((f↑↑ − f↓↑)a + (f↑↓ − f↓↓)b) / (2(a − b)) = 1.31 eV. The latter is the one quoted, and moving the printed numbers at random by their rounding moves it by 0.009 eV.

#### Ag (atom 35), in a cell of 36 atoms

The cell is the primitive one, which puts the shifted atom's nearest image 4.76 Å away, and the k-mesh is 4×2×2. The shifted atom is made a species of its own, so these outputs number the ions anew, with it as ion 1. Of the other Ag, ion 36 lies 5.45 Å from it.

The main lines of the ground state's input and its cycles, both from its last start if it needed several, the shell's occupation matrix for each spin, and the charges and moments:

```
ENCUT = 500
LASPH = True
LMAXMIX = 6
EDIFF = 7.2e-07
ISMEAR = 0
SIGMA = 0.03
ISPIN = 2
METAGGA = R2SCAN
LDAU = True
LDAUTYPE = 3
LDAUL = 2 -1 -1 -1 2
LDAUU = 0 0 0 0 0
LDAUJ = 0 0 0 0 0
ISTART = 0
ICHARG = 2
```

```
       N       E                     dE             d eps       ncg     rms          rms(c)
DAV:   1     0.334377559468E+04    0.33438E+04   -0.10724E+05  4170   0.166E+03
DAV:   2     0.195383394246E+02   -0.33242E+04   -0.30878E+04  4936   0.855E+02
DAV:   3    -0.436871308613E+03   -0.45641E+03   -0.43818E+03  6192   0.320E+02
DAV:   4    -0.467387892137E+03   -0.30517E+02   -0.29819E+02  6600   0.963E+01
DAV:   5    -0.468981087987E+03   -0.15932E+01   -0.15545E+01  5392   0.168E+01
DAV:   6    -0.469173606426E+03   -0.19252E+00   -0.19031E+00  6392   0.787E+00    0.382E+01
DAV:   7    -0.359852846778E+03    0.10932E+03   -0.50974E+01  5832   0.563E+01    0.259E+01
DAV:   8    -0.354683075467E+03    0.51698E+01   -0.14693E+01  6432   0.247E+01    0.166E+01
DAV:   9    -0.350827220214E+03    0.38559E+01   -0.12249E+01  6384   0.352E+01    0.978E+00
DAV:  10    -0.350864433900E+03   -0.37214E-01   -0.15554E+00  6288   0.163E+01    0.680E+00
DAV:  11    -0.350730687180E+03    0.13375E+00   -0.19306E+00  6112   0.150E+01    0.309E+00
DAV:  12    -0.350823081010E+03   -0.92394E-01   -0.26101E-01  5850   0.281E+00    0.162E+00
DAV:  13    -0.350839489116E+03   -0.16408E-01   -0.13090E-01  6208   0.455E+00    0.534E-01
DAV:  14    -0.350839547699E+03   -0.58583E-04   -0.16448E-02  6032   0.161E+00    0.257E-01
DAV:  15    -0.350841309243E+03   -0.17615E-02   -0.51449E-03  5954   0.828E-01    0.151E-01
DAV:  16    -0.350841433312E+03   -0.12407E-03   -0.11595E-03  6028   0.367E-01    0.784E-02
DAV:  17    -0.350841462750E+03   -0.29438E-04   -0.60992E-04  6244   0.356E-01    0.326E-02
DAV:  18    -0.350841523858E+03   -0.61108E-04   -0.11728E-04  5474   0.555E-02    0.207E-02
DAV:  19    -0.350841544764E+03   -0.20906E-04   -0.27595E-05  6078   0.457E-02    0.101E-02
DAV:  20    -0.350841557366E+03   -0.12602E-04   -0.65817E-06  5314   0.264E-02    0.523E-03
DAV:  21    -0.350841559714E+03   -0.23484E-05   -0.15152E-06  3112   0.133E-02    0.220E-03
DAV:  22    -0.350841560300E+03   -0.58640E-06   -0.20302E-06  3408   0.102E-02
   1 F= -.35084156E+03 E0= -.35084156E+03  d E =-.581524E-23  mag=     3.0001
```

```
spin component  1
  0.8834  0.0054  0.0000  0.0008 -0.0000
  0.0054  0.8868  0.0000 -0.0000  0.0008
  0.0000  0.0000  0.8771 -0.0000  0.0000
  0.0008 -0.0000 -0.0000  0.8868 -0.0054
 -0.0000  0.0008  0.0000 -0.0054  0.8834
spin component  2
  0.8845  0.0064  0.0000  0.0001 -0.0000
  0.0064  0.8879  0.0000 -0.0000  0.0001
  0.0000  0.0000  0.8772 -0.0000  0.0000
  0.0001 -0.0000 -0.0000  0.8879 -0.0064
 -0.0000  0.0001  0.0000 -0.0064  0.8845
```

```
 total charge
# of ion       s       p       d       f       tot
    1        2.039   5.992   8.791   0.004  16.826
   36        2.039   5.992   8.791   0.004  16.826

 magnetization (x)
# of ion       s       p       d       f       tot
    1        0.000   0.000  -0.004   0.000  -0.004
   36        0.000   0.000  -0.004   0.000  -0.004
```

The two traces add to 4.4175 + 4.4220 = 8.8395 d electrons. The table of charges is a slightly different projection, and has 8.791. A run with the density held has this input, and a self-consistent one ICHARG = 1 in place of 11:

```
ENCUT = 500
LASPH = True
LMAXMIX = 6
EDIFF = 7.2e-07
ISMEAR = 0
SIGMA = 0.03
ISPIN = 2
METAGGA = R2SCAN
LDAU = True
LDAUTYPE = 3
LDAUL = 2 -1 -1 -1 2
LDAUU = 0.2 0.0 0.0 0.0 0.0
LDAUJ = 0.2 0.0 0.0 0.0 0.0
ISTART = 1
ICHARG = 11
```

With the density held, and LDAUU = 0 and LDAUJ = 0, which should give back the ground state:

```
DAV:   5    -0.350841560677E+03   -0.55697E-08   -0.58650E-08  2208   0.279E-03
DAV:   6    -0.350841560682E+03   -0.51077E-08   -0.45963E-08  2216   0.250E-03
   1 F= -.35084156E+03 E0= -.35084156E+03  d E =-.203730E-17  mag=     3.0001

 total charge
# of ion       s       p       d       f       tot
    1        2.039   5.992   8.791   0.004  16.826
   36        2.039   5.992   8.791   0.004  16.826

 magnetization (x)
# of ion       s       p       d       f       tot
    1        0.000   0.000  -0.004   0.000  -0.004
   36        0.000   0.000  -0.004   0.000  -0.004
```

With the density held, and LDAUU = 0.2 and LDAUJ = 0.2:

```
DAV:   5    -0.352611174434E+03   -0.64119E-07   -0.64051E-07  2220   0.712E-03
DAV:   6    -0.352611174468E+03   -0.33760E-07   -0.33794E-07  2232   0.558E-03
   1 F= -.35261117E+03 E0= -.35261117E+03  d E =-.816369E-26  mag=     3.0001

 total charge
# of ion       s       p       d       f       tot
    1        2.039   5.992   8.808   0.004  16.843
   36        2.039   5.992   8.791   0.004  16.826

 magnetization (x)
# of ion       s       p       d       f       tot
    1        0.000   0.000  -0.003   0.000  -0.003
   36        0.000   0.000  -0.004   0.000  -0.004
```

With the density held, and LDAUU = -0.2 and LDAUJ = -0.2:

```
DAV:   5    -0.349075511336E+03   -0.63181E-07   -0.62827E-07  2214   0.700E-03
DAV:   6    -0.349075511369E+03   -0.33702E-07   -0.33606E-07  2224   0.551E-03
   1 F= -.34907551E+03 E0= -.34907551E+03  d E =-.139881E-65  mag=     3.0001

 total charge
# of ion       s       p       d       f       tot
    1        2.039   5.992   8.772   0.004  16.807
   36        2.039   5.992   8.791   0.004  16.826

 magnetization (x)
# of ion       s       p       d       f       tot
    1        0.000   0.000  -0.006  -0.000  -0.006
   36        0.000   0.000  -0.004   0.000  -0.004
```

Self-consistent, with LDAUU = 0.2 and LDAUJ = 0.2:

```
DAV:   9    -0.352610443746E+03   -0.28240E-06   -0.14413E-07  2218   0.530E-03    0.118E-03
DAV:  10    -0.352610444042E+03   -0.29587E-06   -0.11724E-07  2232   0.400E-03
   1 F= -.35261044E+03 E0= -.35261044E+03  d E =-.152340E-16  mag=     3.0000

spin component  1
  0.8845  0.0055  0.0000  0.0007 -0.0000
  0.0055  0.8879  0.0000  0.0000  0.0007
  0.0000  0.0000  0.8781 -0.0000  0.0000
  0.0007  0.0000 -0.0000  0.8879 -0.0055
 -0.0000  0.0007  0.0000 -0.0055  0.8845
spin component  2
  0.8854  0.0064  0.0000  0.0001 -0.0000
  0.0064  0.8888  0.0000  0.0000  0.0001
  0.0000  0.0000  0.8782 -0.0000  0.0000
  0.0001  0.0000 -0.0000  0.8888 -0.0064
 -0.0000  0.0001  0.0000 -0.0064  0.8854
```

The traces are 4.4229 + 4.4266 = 8.8495.

Self-consistent, with LDAUU = -0.2 and LDAUJ = -0.2:

```
DAV:   9    -0.349074716265E+03    0.18570E-06   -0.28244E-07  2236   0.572E-03    0.151E-03
DAV:  10    -0.349074716094E+03    0.17163E-06   -0.14118E-07  2210   0.430E-03
   1 F= -.34907472E+03 E0= -.34907472E+03  d E =-.112724E-64  mag=     3.0000

spin component  1
  0.8823  0.0052  0.0000  0.0009 -0.0000
  0.0052  0.8856  0.0000 -0.0000  0.0009
  0.0000  0.0000  0.8760 -0.0000  0.0000
  0.0009 -0.0000 -0.0000  0.8856 -0.0052
 -0.0000  0.0009  0.0000 -0.0052  0.8823
spin component  2
  0.8835  0.0065  0.0000  0.0001 -0.0000
  0.0065  0.8870  0.0000 -0.0000  0.0001
  0.0000  0.0000  0.8762 -0.0000  0.0000
  0.0001 -0.0000 -0.0000  0.8870 -0.0065
 -0.0000  0.0001  0.0000 -0.0065  0.8835
```

The traces are 4.4118 + 4.4172 = 8.8290.

With the density held, and LDAUU = 0.1 and LDAUJ = 0.1:

```
DAV:   5    -0.351725938081E+03   -0.53806E-07   -0.53642E-07  2228   0.741E-03
DAV:   6    -0.351725938114E+03   -0.33189E-07   -0.33047E-07  2216   0.581E-03
   1 F= -.35172594E+03 E0= -.35172594E+03  d E =-.127415E-22  mag=     3.0001

 total charge
# of ion       s       p       d       f       tot
    1        2.039   5.992   8.799   0.004  16.834
   36        2.039   5.992   8.791   0.004  16.826

 magnetization (x)
# of ion       s       p       d       f       tot
    1        0.000   0.000  -0.004   0.000  -0.004
   36        0.000   0.000  -0.004   0.000  -0.004
```

With the density held, and LDAUU = -0.1 and LDAUJ = -0.1:

```
DAV:   5    -0.349958072558E+03   -0.52598E-07   -0.52433E-07  2214   0.734E-03
DAV:   6    -0.349958072591E+03   -0.32647E-07   -0.32622E-07  2216   0.566E-03
   1 F= -.34995807E+03 E0= -.34995807E+03  d E =-.624770E-11  mag=     3.0001

 total charge
# of ion       s       p       d       f       tot
    1        2.039   5.992   8.781   0.004  16.817
   36        2.039   5.992   8.791   0.004  16.826

 magnetization (x)
# of ion       s       p       d       f       tot
    1        0.000   0.000  -0.005   0.000  -0.005
   36        0.000   0.000  -0.004   0.000  -0.004
```

Self-consistent, with LDAUU = 0.1 and LDAUJ = 0.1:

```
DAV:   9    -0.351725750522E+03   -0.25376E-06   -0.12853E-07  2220   0.472E-03    0.133E-03
DAV:  10    -0.351725750778E+03   -0.25616E-06   -0.10148E-07  2232   0.393E-03
   1 F= -.35172575E+03 E0= -.35172575E+03  d E =-.293389E-15  mag=     3.0000

spin component  1
  0.8840  0.0055  0.0000  0.0008  0.0000
  0.0055  0.8873  0.0000  0.0000  0.0008
  0.0000  0.0000  0.8776 -0.0000  0.0000
  0.0008  0.0000 -0.0000  0.8873 -0.0055
  0.0000  0.0008  0.0000 -0.0055  0.8840
spin component  2
  0.8849  0.0064  0.0000  0.0001  0.0000
  0.0064  0.8883  0.0000 -0.0000  0.0001
  0.0000  0.0000  0.8777 -0.0000  0.0000
  0.0001 -0.0000 -0.0000  0.8883 -0.0064
  0.0000  0.0001  0.0000 -0.0064  0.8849
```

The traces are 4.4202 + 4.4241 = 8.8443.

Self-consistent, with LDAUU = -0.1 and LDAUJ = -0.1:

```
DAV:   9    -0.349957881392E+03    0.19645E-06   -0.15083E-07  2202   0.495E-03    0.130E-03
DAV:  10    -0.349957881170E+03    0.22219E-06   -0.10285E-07  2160   0.420E-03
   1 F= -.34995788E+03 E0= -.34995788E+03  d E =-.103775E-76  mag=     3.0000

spin component  1
  0.8829  0.0053  0.0000  0.0008  0.0000
  0.0053  0.8862  0.0000 -0.0000  0.0008
  0.0000  0.0000  0.8765 -0.0000  0.0000
  0.0008 -0.0000 -0.0000  0.8862 -0.0053
  0.0000  0.0008  0.0000 -0.0053  0.8829
spin component  2
  0.8840  0.0064  0.0000  0.0001  0.0000
  0.0064  0.8874  0.0000 -0.0000  0.0001
  0.0000  0.0000  0.8767 -0.0000  0.0000
  0.0001 -0.0000 -0.0000  0.8874 -0.0064
  0.0000  0.0001  0.0000 -0.0064  0.8840
```

The traces are 4.4147 + 4.4195 = 8.8342.

With the density held, and LDAUU = 0.2 and LDAUJ = -0.2:

```
DAV:   5    -0.350842433351E+03   -0.65793E-07   -0.65462E-07  2220   0.725E-03
DAV:   6    -0.350842433386E+03   -0.35161E-07   -0.35334E-07  2224   0.571E-03
   1 F= -.35084243E+03 E0= -.35084243E+03  d E =-.793727E-70  mag=     3.0001

 total charge
# of ion       s       p       d       f       tot
    1        2.039   5.992   8.791   0.004  16.827
   36        2.039   5.992   8.791   0.004  16.826

 magnetization (x)
# of ion       s       p       d       f       tot
    1        0.000   0.000   0.013  -0.000   0.013
   36        0.000   0.000  -0.004  -0.000  -0.004
```

With the density held, and LDAUU = -0.2 and LDAUJ = 0.2:

```
DAV:   5    -0.350844252419E+03   -0.61507E-07   -0.61417E-07  2214   0.687E-03
DAV:   6    -0.350844252452E+03   -0.32298E-07   -0.32066E-07  2232   0.538E-03
   1 F= -.35084425E+03 E0= -.35084425E+03  d E =-.357572E-66  mag=     3.0001

 total charge
# of ion       s       p       d       f       tot
    1        2.039   5.992   8.788   0.004  16.823
   36        2.039   5.992   8.791   0.004  16.826

 magnetization (x)
# of ion       s       p       d       f       tot
    1        0.000   0.000  -0.023   0.000  -0.023
   36        0.000   0.000  -0.004   0.000  -0.004
```

Self-consistent, with LDAUU = 0.2 and LDAUJ = -0.2:

```
DAV:   9    -0.350842679466E+03    0.33229E-07   -0.13260E-07  2190   0.465E-03    0.318E-04
DAV:  10    -0.350842679456E+03    0.10103E-07   -0.95259E-08  2208   0.371E-03
   1 F= -.35084268E+03 E0= -.35084268E+03  d E =-.199884E-56  mag=     3.0000

spin component  1
  0.8854  0.0056  0.0000  0.0007  0.0000
  0.0056  0.8889  0.0000 -0.0000  0.0007
  0.0000  0.0000  0.8791 -0.0000  0.0000
  0.0007 -0.0000 -0.0000  0.8889 -0.0056
  0.0000  0.0007  0.0000 -0.0056  0.8854
spin component  2
  0.8826  0.0065  0.0000  0.0001  0.0000
  0.0065  0.8860  0.0000 -0.0000  0.0001
  0.0000  0.0000  0.8751 -0.0000  0.0000
  0.0001 -0.0000 -0.0000  0.8860 -0.0065
  0.0000  0.0001  0.0000 -0.0065  0.8826
```

The traces are 4.4277 + 4.4123 = 8.8400.

Self-consistent, with LDAUU = -0.2 and LDAUJ = 0.2:

```
DAV:   9    -0.350844482163E+03   -0.73516E-07   -0.22919E-07  2174   0.570E-03    0.618E-04
DAV:  10    -0.350844482163E+03   -0.46930E-09   -0.16488E-07  2200   0.478E-03
   1 F= -.35084448E+03 E0= -.35084448E+03  d E =-.250321E-57  mag=     3.0000

spin component  1
  0.8812  0.0050  0.0000  0.0010  0.0000
  0.0050  0.8845  0.0000  0.0000  0.0010
  0.0000  0.0000  0.8751 -0.0000  0.0000
  0.0010  0.0000 -0.0000  0.8845 -0.0050
  0.0000  0.0010  0.0000 -0.0050  0.8812
spin component  2
  0.8863  0.0063  0.0000  0.0001  0.0000
  0.0063  0.8897  0.0000  0.0000  0.0001
  0.0000  0.0000  0.8793 -0.0000  0.0000
  0.0001  0.0000 -0.0000  0.8897 -0.0063
  0.0000  0.0001  0.0000 -0.0063  0.8863
```

The traces are 4.4065 + 4.4313 = 8.8378.

For shifts of ±0.2 eV, χ₀ = (8.808 − 8.772) / 0.4 = 0.09000 and χ = (8.8495 − 8.8290) / 0.4 = 0.05125 electrons per eV. So U = 1/χ − 1/χ₀ = 19.51 − 11.11 = 8.40 eV, which the rounding of the printed numbers leaves uncertain by 0.18.

The energy falls by Nα + χα²/2, so the last cycles' energies give the same quantities by another road: χ₀ = (2 × (-350.8415607) − (-352.6111745) − (-349.0755114)) / 0.2² = 0.08911, and χ = (2 × (-350.8415603) − (-352.6104440) − (-349.0747161)) / 0.2² = 0.05099. From these U = 8.39 eV.

For shifts of ±0.1 eV, χ₀ = (8.799 − 8.781) / 0.2 = 0.09000 and χ = (8.8443 − 8.8342) / 0.2 = 0.05050 electrons per eV. So U = 1/χ − 1/χ₀ = 19.80 − 11.11 = 8.69 eV, which the rounding of the printed numbers leaves uncertain by 0.36.

The energy falls by Nα + χα²/2, so the last cycles' energies give the same quantities by another road: χ₀ = (2 × (-350.8415607) − (-351.7259381) − (-349.9580726)) / 0.1² = 0.08893, and χ = (2 × (-350.8415603) − (-351.7257508) − (-349.9578812)) / 0.1² = 0.05113. From these U = 8.31 eV.

For Hund's J the two spins are counted apart. With the density held they are half the sum and half the difference of the charge and the moment.

| Run | Lowering of ↑ (eV) | Of ↓ (eV) | ↑ electrons | ↓ electrons |
| --- | --- | --- | --- | --- |
| bare | 0.2 | 0.2 | 4.4025 | 4.4055 |
| bare | -0.2 | -0.2 | 4.3830 | 4.3890 |
| bare | 0.2 | -0.2 | 4.4020 | 4.3890 |
| bare | -0.2 | 0.2 | 4.3825 | 4.4055 |
| screened | 0.2 | 0.2 | 4.4229 | 4.4266 |
| screened | -0.2 | -0.2 | 4.4118 | 4.4172 |
| screened | 0.2 | -0.2 | 4.4277 | 4.4123 |
| screened | -0.2 | 0.2 | 4.4065 | 4.4313 |

Half the sum of the two kinds of shift's slopes is the answer to ↑ alone, and half their difference that to ↓ alone. With a row for each spin that answers and a column for each that is shifted, χ₀ = [[0.0487, 0.0000], [0.0000, 0.0412]] and χ = [[0.0404, -0.0126], [-0.0120, 0.0355]]. Then f = χ⁻¹ − χ₀⁻¹ = [[7.18, 9.85], [9.36, 7.26]] eV, and J = (f↑↓ + f↓↑ − f↑↑ − f↓↓) / 4 = 1.19 eV. With no numerical error f↑↓ and f↓↑ would be equal. That formula weighs the two spins equally. Under opposite shifts they really change by a = 0.0530 and b = -0.0475 per eV, and with those weights J = −((f↑↑ − f↓↑)a + (f↑↓ − f↓↓)b) / (2(a − b)) = 1.19 eV. The latter is the one quoted, and moving the printed numbers at random by their rounding moves it by 0.133 eV.

#### Ag (atom 35), in a cell of 72 atoms

The cell is the primitive one repeated 2×1×1, which puts the shifted atom's nearest image 9.36 Å away, and the k-mesh is 2×2×2. The shifted atom is made a species of its own, so these outputs number the ions anew, with it as ion 1. Of the other Ag, ion 70 lies 5.45 Å from it, ion 71 lies 4.76 Å from it, ion 72 lies 6.75 Å from it.

The main lines of the ground state's input and its cycles, both from its last start if it needed several, the shell's occupation matrix for each spin, and the charges and moments:

```
ENCUT = 500
LASPH = True
LMAXMIX = 6
EDIFF = 1.44e-06
ISMEAR = 0
SIGMA = 0.03
ISPIN = 2
METAGGA = R2SCAN
LDAU = True
LDAUTYPE = 3
LDAUL = 2 -1 -1 -1 2
LDAUU = 0 0 0 0 0
LDAUJ = 0 0 0 0 0
ISTART = 0
ICHARG = 2
```

```
       N       E                     dE             d eps       ncg     rms          rms(c)
DAV:   1     0.630360002441E+04    0.63036E+04   -0.22016E+05  5800   0.166E+03
DAV:   2     0.143974666708E+02   -0.62892E+04   -0.58369E+04  5164   0.858E+02
DAV:   3    -0.853596511249E+03   -0.86799E+03   -0.82502E+03  8312   0.307E+02
DAV:   4    -0.931488904686E+03   -0.77892E+02   -0.75799E+02  9088   0.140E+02
DAV:   5    -0.937432747039E+03   -0.59438E+01   -0.57899E+01  8936   0.301E+01
DAV:   6    -0.938214639256E+03   -0.78189E+00   -0.76544E+00  9048   0.119E+01    0.540E+01
DAV:   7    -0.719582664473E+03    0.21863E+03   -0.88981E+01  7984   0.563E+01    0.367E+01
DAV:   8    -0.709347124244E+03    0.10236E+02   -0.25332E+01  8616   0.258E+01    0.236E+01
DAV:   9    -0.701644824077E+03    0.77023E+01   -0.24621E+01  8536   0.353E+01    0.138E+01
DAV:  10    -0.701755950221E+03   -0.11113E+00   -0.32001E+00  8336   0.173E+01    0.976E+00
DAV:  11    -0.701454241225E+03    0.30171E+00   -0.40945E+00  8328   0.151E+01    0.436E+00
DAV:  12    -0.701666755719E+03   -0.21251E+00   -0.64193E-01  8512   0.357E+00    0.252E+00
DAV:  13    -0.701693784699E+03   -0.27029E-01   -0.32186E-01  8240   0.615E+00    0.964E-01
DAV:  14    -0.701689078362E+03    0.47063E-02   -0.53007E-02  8352   0.253E+00    0.385E-01
DAV:  15    -0.701693257732E+03   -0.41794E-02   -0.92041E-03  8472   0.111E+00    0.299E-01
DAV:  16    -0.701693600674E+03   -0.34294E-03   -0.50254E-03  8136   0.548E-01    0.117E-01
DAV:  17    -0.701693639633E+03   -0.38959E-04   -0.86239E-04  8504   0.344E-01    0.467E-02
DAV:  18    -0.701693773471E+03   -0.13384E-03   -0.33672E-04  8344   0.718E-02    0.314E-02
DAV:  19    -0.701693778201E+03   -0.47306E-05   -0.38374E-05  7352   0.501E-02    0.179E-02
DAV:  20    -0.701693802429E+03   -0.24228E-04   -0.46194E-05  7424   0.344E-02    0.992E-03
DAV:  21    -0.701693802584E+03   -0.15560E-06   -0.26432E-06  4096   0.198E-02
   1 F= -.70169380E+03 E0= -.70169380E+03  d E =-.749957E-77  mag=     6.0000
```

```
spin component  1
  0.8834  0.0054  0.0000  0.0008 -0.0000
  0.0054  0.8868  0.0000 -0.0000  0.0008
  0.0000  0.0000  0.8771 -0.0000  0.0000
  0.0008 -0.0000 -0.0000  0.8868 -0.0054
 -0.0000  0.0008  0.0000 -0.0054  0.8834
spin component  2
  0.8845  0.0064  0.0000  0.0001 -0.0000
  0.0064  0.8879  0.0000 -0.0000  0.0001
  0.0000  0.0000  0.8772 -0.0000  0.0000
  0.0001 -0.0000 -0.0000  0.8879 -0.0064
 -0.0000  0.0001  0.0000 -0.0064  0.8845
```

```
 total charge
# of ion       s       p       d       f       tot
    1        2.039   5.992   8.791   0.004  16.826
   70        2.039   5.992   8.791   0.004  16.826
   71        2.039   5.992   8.791   0.004  16.826
   72        2.039   5.992   8.791   0.004  16.826

 magnetization (x)
# of ion       s       p       d       f       tot
    1        0.000   0.000  -0.004   0.000  -0.004
   70        0.000   0.000  -0.004   0.000  -0.004
   71        0.000   0.000  -0.004   0.000  -0.004
   72        0.000   0.000  -0.004   0.000  -0.004
```

The two traces add to 4.4175 + 4.4220 = 8.8395 d electrons. The table of charges is a slightly different projection, and has 8.791. A run with the density held has this input, and a self-consistent one ICHARG = 1 in place of 11:

```
ENCUT = 500
LASPH = True
LMAXMIX = 6
EDIFF = 1.44e-06
ISMEAR = 0
SIGMA = 0.03
ISPIN = 2
METAGGA = R2SCAN
LDAU = True
LDAUTYPE = 3
LDAUL = 2 -1 -1 -1 2
LDAUU = 0.2 0.0 0.0 0.0 0.0
LDAUJ = 0.2 0.0 0.0 0.0 0.0
ISTART = 1
ICHARG = 11
```

With the density held, and LDAUU = 0 and LDAUJ = 0, which should give back the ground state:

```
DAV:   5    -0.701693804748E+03   -0.98385E-07   -0.98365E-07  3184   0.816E-03
DAV:   6    -0.701693804826E+03   -0.78144E-07   -0.77704E-07  3168   0.949E-03
   1 F= -.70169380E+03 E0= -.70169380E+03  d E =-.549213E-52  mag=     6.0000

 total charge
# of ion       s       p       d       f       tot
    1        2.039   5.992   8.791   0.004  16.826
   70        2.039   5.992   8.791   0.004  16.826
   71        2.039   5.992   8.791   0.004  16.826
   72        2.039   5.992   8.791   0.004  16.826

 magnetization (x)
# of ion       s       p       d       f       tot
    1        0.000   0.000  -0.004   0.000  -0.004
   70        0.000   0.000  -0.004   0.000  -0.004
   71        0.000   0.000  -0.004   0.000  -0.004
   72        0.000   0.000  -0.004   0.000  -0.004
```

With the density held, and LDAUU = 0.2 and LDAUJ = 0.2:

```
DAV:   5    -0.703463416788E+03   -0.13702E-06   -0.13704E-06  3184   0.107E-02
DAV:   6    -0.703463416878E+03   -0.90018E-07   -0.90304E-07  3168   0.784E-03
   1 F= -.70346342E+03 E0= -.70346342E+03  d E =-.773816E-57  mag=     6.0000

 total charge
# of ion       s       p       d       f       tot
    1        2.039   5.992   8.808   0.004  16.843
   70        2.039   5.992   8.791   0.004  16.826
   71        2.039   5.992   8.791   0.004  16.826
   72        2.039   5.992   8.791   0.004  16.826

 magnetization (x)
# of ion       s       p       d       f       tot
    1        0.000   0.000  -0.003   0.000  -0.003
   70        0.000   0.000  -0.004   0.000  -0.004
   71        0.000   0.000  -0.004   0.000  -0.004
   72        0.000   0.000  -0.004   0.000  -0.004
```

With the density held, and LDAUU = -0.2 and LDAUJ = -0.2:

```
DAV:   5    -0.699927760816E+03   -0.14745E-06   -0.14691E-06  3184   0.113E-02
DAV:   6    -0.699927760912E+03   -0.95592E-07   -0.96093E-07  3168   0.832E-03
   1 F= -.69992776E+03 E0= -.69992776E+03  d E =-.833872E-32  mag=     6.0000

 total charge
# of ion       s       p       d       f       tot
    1        2.039   5.992   8.772   0.004  16.807
   70        2.039   5.992   8.791   0.004  16.826
   71        2.039   5.992   8.791   0.004  16.826
   72        2.039   5.992   8.791   0.004  16.826

 magnetization (x)
# of ion       s       p       d       f       tot
    1        0.000   0.000  -0.006  -0.000  -0.006
   70        0.000   0.000  -0.004   0.000  -0.004
   71        0.000   0.000  -0.004   0.000  -0.004
   72        0.000   0.000  -0.004   0.000  -0.004
```

Self-consistent, with LDAUU = 0.2 and LDAUJ = 0.2:

```
DAV:   9    -0.703462687472E+03   -0.23088E-06   -0.62100E-07  3264   0.922E-03    0.154E-03
DAV:  10    -0.703462687679E+03   -0.20639E-06   -0.40276E-07  3144   0.634E-03
   1 F= -.70346269E+03 E0= -.70346269E+03  d E =-.164355E-45  mag=     6.0000

spin component  1
  0.8845  0.0055  0.0000  0.0007 -0.0000
  0.0055  0.8879  0.0000  0.0000  0.0007
  0.0000  0.0000  0.8781 -0.0000  0.0000
  0.0007  0.0000 -0.0000  0.8879 -0.0055
 -0.0000  0.0007  0.0000 -0.0055  0.8845
spin component  2
  0.8854  0.0064  0.0000  0.0001 -0.0000
  0.0064  0.8888  0.0000  0.0000  0.0001
  0.0000  0.0000  0.8782 -0.0000  0.0000
  0.0001  0.0000 -0.0000  0.8888 -0.0064
 -0.0000  0.0001  0.0000 -0.0064  0.8854
```

The traces are 4.4229 + 4.4266 = 8.8495.

Self-consistent, with LDAUU = -0.2 and LDAUJ = -0.2:

```
DAV:   9    -0.699926959907E+03    0.26645E-06   -0.40842E-07  3184   0.757E-03    0.212E-03
DAV:  10    -0.699926959860E+03    0.47272E-07   -0.33983E-07  3136   0.579E-03
   1 F= -.69992696E+03 E0= -.69992696E+03  d E =-.234642E-30  mag=     6.0000

spin component  1
  0.8823  0.0052  0.0000  0.0009 -0.0000
  0.0052  0.8856  0.0000 -0.0000  0.0009
  0.0000  0.0000  0.8760 -0.0000  0.0000
  0.0009 -0.0000 -0.0000  0.8856 -0.0052
 -0.0000  0.0009  0.0000 -0.0052  0.8823
spin component  2
  0.8836  0.0065  0.0000  0.0001 -0.0000
  0.0065  0.8870  0.0000 -0.0000  0.0001
  0.0000  0.0000  0.8762 -0.0000  0.0000
  0.0001 -0.0000 -0.0000  0.8870 -0.0065
 -0.0000  0.0001  0.0000 -0.0065  0.8836
```

The traces are 4.4118 + 4.4174 = 8.8292.

With the density held, and LDAUU = 0.2 and LDAUJ = -0.2:

```
DAV:   5    -0.701694679556E+03   -0.13816E-06   -0.13806E-06  3184   0.108E-02
DAV:   6    -0.701694679645E+03   -0.89683E-07   -0.89975E-07  3168   0.798E-03
   1 F= -.70169468E+03 E0= -.70169468E+03  d E =-.316621E-34  mag=     6.0000

 total charge
# of ion       s       p       d       f       tot
    1        2.039   5.992   8.791   0.004  16.827
   70        2.039   5.992   8.791   0.004  16.826
   71        2.039   5.992   8.791   0.004  16.826
   72        2.039   5.992   8.791   0.004  16.826

 magnetization (x)
# of ion       s       p       d       f       tot
    1        0.000   0.000   0.013  -0.000   0.013
   70        0.000   0.000  -0.004  -0.000  -0.004
   71        0.000   0.000  -0.004   0.000  -0.004
   72        0.000   0.000  -0.004   0.000  -0.004
```

With the density held, and LDAUU = -0.2 and LDAUJ = 0.2:

```
DAV:   5    -0.701696498048E+03   -0.14630E-06   -0.14590E-06  3184   0.112E-02
DAV:   6    -0.701696498144E+03   -0.95941E-07   -0.96422E-07  3168   0.818E-03
   1 F= -.70169650E+03 E0= -.70169650E+03  d E =-.107936E-31  mag=     6.0000

 total charge
# of ion       s       p       d       f       tot
    1        2.039   5.992   8.788   0.004  16.823
   70        2.039   5.992   8.791   0.004  16.826
   71        2.039   5.992   8.791   0.004  16.826
   72        2.039   5.992   8.791   0.004  16.826

 magnetization (x)
# of ion       s       p       d       f       tot
    1        0.000   0.000  -0.023   0.000  -0.023
   70        0.000   0.000  -0.004   0.000  -0.004
   71        0.000   0.000  -0.004   0.000  -0.004
   72        0.000   0.000  -0.004   0.000  -0.004
```

Self-consistent, with LDAUU = 0.2 and LDAUJ = -0.2:

```
DAV:   9    -0.701694922246E+03    0.16356E-07   -0.34441E-07  3168   0.553E-03    0.491E-04
DAV:  10    -0.701694922256E+03   -0.99681E-08   -0.24765E-07  3136   0.543E-03
   1 F= -.70169492E+03 E0= -.70169492E+03  d E =-.309598E-24  mag=     6.0000

spin component  1
  0.8854  0.0056  0.0000  0.0007 -0.0000
  0.0056  0.8889  0.0000 -0.0000  0.0007
  0.0000  0.0000  0.8791 -0.0000  0.0000
  0.0007 -0.0000 -0.0000  0.8889 -0.0056
 -0.0000  0.0007  0.0000 -0.0056  0.8854
spin component  2
  0.8826  0.0065  0.0000  0.0001 -0.0000
  0.0065  0.8860  0.0000 -0.0000  0.0001
  0.0000  0.0000  0.8751 -0.0000  0.0000
  0.0001 -0.0000 -0.0000  0.8860 -0.0065
 -0.0000  0.0001  0.0000 -0.0065  0.8826
```

The traces are 4.4277 + 4.4123 = 8.8400.

Self-consistent, with LDAUU = -0.2 and LDAUJ = 0.2:

```
DAV:   9    -0.701696724918E+03   -0.16720E-06   -0.46179E-07  3136   0.651E-03    0.645E-04
DAV:  10    -0.701696724934E+03   -0.16698E-07   -0.33764E-07  3136   0.627E-03
   1 F= -.70169672E+03 E0= -.70169672E+03  d E =-.518635E-24  mag=     6.0000

spin component  1
  0.8812  0.0050  0.0000  0.0010 -0.0000
  0.0050  0.8845  0.0000 -0.0000  0.0010
  0.0000  0.0000  0.8751 -0.0000  0.0000
  0.0010 -0.0000 -0.0000  0.8845 -0.0050
 -0.0000  0.0010  0.0000 -0.0050  0.8812
spin component  2
  0.8863  0.0063  0.0000  0.0001 -0.0000
  0.0063  0.8897  0.0000 -0.0000  0.0001
  0.0000  0.0000  0.8793 -0.0000  0.0000
  0.0001 -0.0000 -0.0000  0.8897 -0.0063
 -0.0000  0.0001  0.0000 -0.0063  0.8863
```

The traces are 4.4065 + 4.4313 = 8.8378.

For shifts of ±0.2 eV, χ₀ = (8.808 − 8.772) / 0.4 = 0.09000 and χ = (8.8495 − 8.8292) / 0.4 = 0.05075 electrons per eV. So U = 1/χ − 1/χ₀ = 19.70 − 11.11 = 8.59 eV, which the rounding of the printed numbers leaves uncertain by 0.18.

The energy falls by Nα + χα²/2, so the last cycles' energies give the same quantities by another road: χ₀ = (2 × (-701.6938048) − (-703.4634169) − (-699.9277609)) / 0.2² = 0.08920, and χ = (2 × (-701.6938026) − (-703.4626877) − (-699.9269599)) / 0.2² = 0.05106. From these U = 8.37 eV.

For Hund's J the two spins are counted apart. With the density held they are half the sum and half the difference of the charge and the moment.

| Run | Lowering of ↑ (eV) | Of ↓ (eV) | ↑ electrons | ↓ electrons |
| --- | --- | --- | --- | --- |
| bare | 0.2 | 0.2 | 4.4025 | 4.4055 |
| bare | -0.2 | -0.2 | 4.3830 | 4.3890 |
| bare | 0.2 | -0.2 | 4.4020 | 4.3890 |
| bare | -0.2 | 0.2 | 4.3825 | 4.4055 |
| screened | 0.2 | 0.2 | 4.4229 | 4.4266 |
| screened | -0.2 | -0.2 | 4.4118 | 4.4174 |
| screened | 0.2 | -0.2 | 4.4277 | 4.4123 |
| screened | -0.2 | 0.2 | 4.4065 | 4.4313 |

Half the sum of the two kinds of shift's slopes is the answer to ↑ alone, and half their difference that to ↓ alone. With a row for each spin that answers and a column for each that is shifted, χ₀ = [[0.0487, 0.0000], [0.0000, 0.0412]] and χ = [[0.0404, -0.0126], [-0.0123, 0.0353]]. Then f = χ⁻¹ − χ₀⁻¹ = [[7.27, 9.95], [9.66, 7.58]] eV, and J = (f↑↓ + f↓↑ − f↑↑ − f↓↓) / 4 = 1.19 eV. With no numerical error f↑↓ and f↓↑ would be equal. That formula weighs the two spins equally. Under opposite shifts they really change by a = 0.0530 and b = -0.0475 per eV, and with those weights J = −((f↑↑ − f↓↑)a + (f↑↓ − f↓↓)b) / (2(a − b)) = 1.19 eV. The latter is the one quoted, and moving the printed numbers at random by their rounding moves it by 0.133 eV.

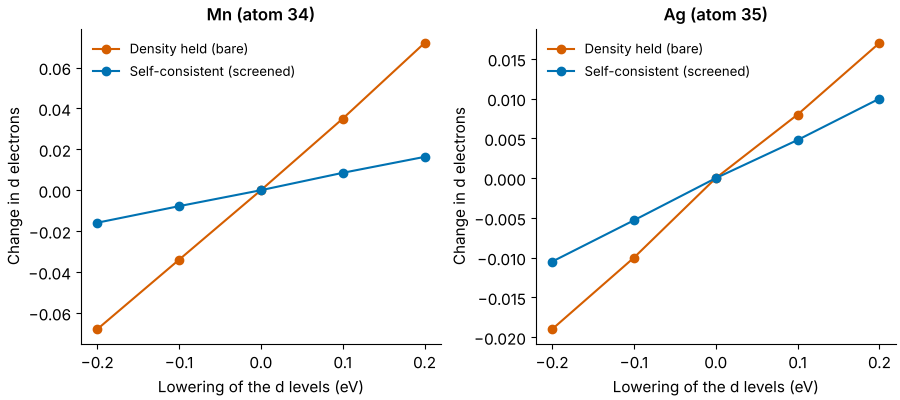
The electrons that one atom's shell gains as its levels are lowered, in the cell of 36 atoms. U is the inverse slope of the screened line less that of the bare one.

#### Results of the linear response

Mn (atom 34) has U = 9.57 eV in the cell of 72 atoms, from the counts. Its errors are 0.05 eV from the printed digits, 0.02 eV from the difference between counts and energies, 0.01 eV from halving the shift (by the energies), 0.00 eV from the change from the smaller cell, or 0.06 eV in quadrature. Its J is 1.31 ± 0.01 eV, with 0.01 from the printed digits, 0.00 from the weighting of the spins, 0.00 from the cell.

Ag (atom 35) has U = 8.59 eV in the cell of 72 atoms, from the counts. Its errors are 0.18 eV from the printed digits, 0.22 eV from the difference between counts and energies, 0.08 eV from halving the shift (by the energies), 0.19 eV from the change from the smaller cell, or 0.35 eV in quadrature. Its J is 1.19 ± 0.13 eV, with 0.13 from the printed digits, 0.00 from the weighting of the spins, 0.00 from the cell.

### The U that is adopted

All of this crystal's polymorphs share one U for each element, so that their results can be compared. It was fixed on polymorph S1, and is rounded to 0.1 eV. Mn takes the U that matches HSE06's moment, since a d shell's sharing of electrons with its neighbours sets bond lengths and magnetic couplings. Ag gets none.

| Element | U (eV) | Fixed by |
| --- | --- | --- |
| Mn | 1.6 | HSE06's moment |


```
```

### Limits

The open shells' moments start parallel. That need not be the lowest spin order, so gaps in another order or on another k-mesh will differ. There is no spin–orbit coupling, and the atoms are held where r²SCAN+rVV10 put them. The runs leave out rVV10. A U belongs to the projectors on which it acts, here those of VASP's Mn_sv_GW, Ag_sv_GW, and doesn't carry over to another code or another PAW file. Only the atoms named were shifted. Any other kind of site may answer differently, which the errors leave out. A matched U is a fit to HSE06, and the linear response's is a curvature of r²SCAN's energy, so the two need not agree, and neither's error covers their difference. The scan gives the same U to every open shell, so its gaps answer to those shells together. Every Ag has under 0.3 μB in HSE06, which is too little to match.

## Charges and bonding of MnAg2B12O21 in polymorph S1

It is one ordered structure, in space group P-3.

Bader's analysis divides space at the surfaces across which the electron density has no gradient, so that each nucleus has a basin. The basins were found in the density of all electrons, rebuilt from the projector-augmented waves, with the weights of Yu and Trinkle in critic2. The smooth valence density was then added up in them, since a grid can't resolve the cusps at the nuclei.

The cell has 36 atoms, and these vectors in Å, which fix the axes x, y and z and all fractional coordinates: a₁ = (0.0000, 0.0000, 4.7570); a₂ = (9.3595, 0.0000, 0.0000); a₃ = (-4.6797, 8.1055, 0.0000). The density is that of r²SCAN+rVV10 in VASP at 600 eV, on a 4×2×2 mesh of k-points, and is tabulated on a grid of 80×160×160 points. A Hubbard U − J of 1.6 eV on the d shell of Mn is added, as calculated in VASP for this composition, chosen within the range tried to match HSE06's moment, and the structure is kept as it was relaxed, without a U and with the relaxation's own spins. The spins are parallel, as in the relaxation, which need not be the lowest order.

```
       N       E                     dE             d eps       ncg     rms          rms(c)
DAV:   1     0.383057831627E+04    0.38306E+04   -0.11704E+05  4424   0.190E+03
DAV:   2     0.145024324680E+03   -0.36856E+04   -0.34230E+04  5024   0.100E+03
DAV:   3    -0.420262848153E+03   -0.56529E+03   -0.54031E+03  6392   0.374E+02
DAV:   4    -0.459131860767E+03   -0.38869E+02   -0.38003E+02  6696   0.116E+02
DAV:   5    -0.461209749023E+03   -0.20779E+01   -0.20290E+01  5896   0.217E+01
DAV:   6    -0.461443565455E+03   -0.23382E+00   -0.23087E+00  6632   0.920E+00    0.375E+01
DAV:   7    -0.352299115780E+03    0.10914E+03   -0.53183E+01  5920   0.588E+01    0.269E+01
DAV:   8    -0.347565376772E+03    0.47337E+01   -0.24392E+01  6544   0.256E+01    0.161E+01
DAV:   9    -0.343859414473E+03    0.37060E+01   -0.11644E+01  6496   0.351E+01    0.959E+00
DAV:  10    -0.343829219420E+03    0.30195E-01   -0.15423E+00  6376   0.150E+01    0.649E+00
DAV:  11    -0.343727161600E+03    0.10206E+00   -0.19388E+00  6296   0.152E+01    0.295E+00
DAV:  12    -0.343787765167E+03   -0.60604E-01   -0.25029E-01  6264   0.367E+00    0.146E+00
DAV:  13    -0.343804007064E+03   -0.16242E-01   -0.10865E-01  6464   0.414E+00    0.503E-01
DAV:  14    -0.343803946005E+03    0.61059E-04   -0.13192E-02  6424   0.145E+00    0.250E-01
DAV:  15    -0.343805217520E+03   -0.12715E-02   -0.51738E-03  6208   0.739E-01    0.130E-01
DAV:  16    -0.343805290942E+03   -0.73422E-04   -0.95161E-04  6328   0.330E-01    0.741E-02
DAV:  17    -0.343805289570E+03    0.13719E-05   -0.60822E-04  6272   0.330E-01    0.313E-02
DAV:  18    -0.343805323071E+03   -0.33501E-04   -0.12279E-04  4856   0.611E-02    0.199E-02
DAV:  19    -0.343805330966E+03   -0.78951E-05   -0.14302E-05  2952   0.505E-02
   1 F= -.34380533E+03 E0= -.34380533E+03  d E =-.135809E-57  mag=     2.9997
```

This is critic2's table, with the atoms in order of atomic number. Volumes are in bohr³, each of 0.14818 Å³. The last column has the valence electrons in each basin, and the columns cp, ncp and mult, which label the sites, aren't used. Nor are Pop and Lap, the sums of the whole density and its Laplacian, which the cusps spoil.

```
* Integrated atomic properties
# Integrable properties 1 to 4
# Id   cp   ncp   Name  Z   mult     Volume            Pop             Lap          electrons
  1    1    1      B    5   --   7.97604330E+00  2.57433400E+00  3.42161704E-01  5.73393308E-01
  2    2    1      B    5   --   7.97604330E+00  2.57433400E+00  3.42161704E-01  5.73393308E-01
  3    3    1      B    5   --   7.97676759E+00  2.57435932E+00 -2.73654332E-01  5.73418389E-01
  4    4    1      B    5   --   7.97484082E+00  2.57430794E+00  3.22429363E-02  5.73367217E-01
  5    5    1      B    5   --   7.97484082E+00  2.57430794E+00  3.22429363E-02  5.73367217E-01
  6    6    1      B    5   --   7.97676759E+00  2.57435932E+00 -2.73654332E-01  5.73418389E-01
  7    7    2      B    5   --   1.00907454E+01  2.56969580E+00  1.00787052E-01  5.76487880E-01
  8    8    2      B    5   --   1.00914086E+01  2.56972751E+00 -1.07779069E-02  5.76518297E-01
  9    9    2      B    5   --   1.00914086E+01  2.56972751E+00 -1.07779069E-02  5.76518297E-01
  10   10   2      B    5   --   1.00907454E+01  2.56969580E+00  1.00787052E-01  5.76487880E-01
  11   11   2      B    5   --   1.00909860E+01  2.56968562E+00 -1.70820041E-02  5.76479252E-01
  12   12   2      B    5   --   1.00909860E+01  2.56968562E+00 -1.70820041E-02  5.76479252E-01
  13   13   3      O    8   --   9.58802533E+01  9.58053615E+00 -2.64654865E-01  7.59554876E+00
  14   14   3      O    8   --   9.58878332E+01  9.58053837E+00  6.29969751E-02  7.59555083E+00
  15   15   3      O    8   --   9.58878332E+01  9.58053837E+00  6.29969768E-02  7.59555083E+00
  16   16   3      O    8   --   9.58802533E+01  9.58053615E+00 -2.64654865E-01  7.59554876E+00
  17   17   3      O    8   --   9.58935105E+01  9.58056445E+00 -4.27109432E-01  7.59557697E+00
  18   18   3      O    8   --   9.58935105E+01  9.58056445E+00 -4.27109431E-01  7.59557697E+00
  19   19   4      O    8   --   9.87668701E+01  9.58307140E+00 -4.02018686E-02  7.60397590E+00
  20   20   4      O    8   --   9.87663641E+01  9.58309177E+00 -2.75611496E-02  7.60399474E+00
  21   21   4      O    8   --   9.87663641E+01  9.58309177E+00 -2.75611496E-02  7.60399474E+00
  22   22   4      O    8   --   9.87668701E+01  9.58307140E+00 -4.02018686E-02  7.60397590E+00
  23   23   4      O    8   --   9.87656374E+01  9.58304546E+00  9.64733711E-02  7.60395113E+00
  24   24   4      O    8   --   9.87656374E+01  9.58304546E+00  9.64733711E-02  7.60395113E+00
  25   25   5      O    8   --   9.32038688E+01  9.39806281E+00  3.73096714E+00  7.41481932E+00
  26   26   5      O    8   --   9.32004529E+01  9.39805613E+00  1.05836529E-01  7.41481276E+00
  27   27   5      O    8   --   9.32085648E+01  9.39805830E+00  7.42654510E+00  7.41481504E+00
  28   28   5      O    8   --   9.32085648E+01  9.39805830E+00  7.42654510E+00  7.41481504E+00
  29   29   5      O    8   --   9.32004529E+01  9.39805613E+00  1.05836529E-01  7.41481276E+00
  30   30   5      O    8   --   9.32038688E+01  9.39806281E+00  3.73096714E+00  7.41481932E+00
  31   31   6      O    8   --   9.58532305E+01  9.79898959E+00 -1.20406104E-01  7.63109376E+00
  32   32   6      O    8   --   9.58408396E+01  9.79893935E+00 -2.81092284E-01  7.63104354E+00
  33   33   6      O    8   --   9.58442268E+01  9.79897856E+00  9.05181039E-02  7.63108284E+00
  34   34   7      Mn   25  --   6.12428909E+01  3.69022363E+01 -2.24030196E+01  1.30706410E+01
  35   35   8      Ag   47  --   1.25510451E+02  4.47537878E+01  5.20030711E-01  1.82253581E+01
  36   36   8      Ag   47  --   1.25510451E+02  4.47537878E+01  5.20030711E-01  1.82253581E+01
------------------------------------------------------------------------------------------------
  Sum                            2.43535038E+03  3.58040989E+02 -6.43788356E-11  2.14999997E+02
```

critic2 took 7.8 s, reading the grids included, with 16 threads (Intel(R) Xeon(R) Processor @ 2.80GHz).

The basins hold 215.000 of the cell's 215 valence electrons, and fill 360.88 of its 360.88 Å³. An atom's charge is the valence count that the calculation gives it, less the electrons N in its basin. Its radius is that of a sphere of the basin's volume.

The moments are sums of VASP's spin density in soft-edged spheres round the atoms, as large as can be without overlapping (radii Mn 0.89 Å). They miss the spin between the spheres, so they can lie below VASP's projected moments.

| Site | Atoms | Fractional position | Valence | N | Charge (e) | Volume (Å³) | Radius (Å) | Moment in a sphere (μB) |
| --- | --- | --- | --- | --- | --- | --- | --- | --- |
| Mn | 1 | 0.000 0.000 0.000 | 15 | 13.071 | +1.929 | 9.08 | 1.29 | +2.96 |
| Ag | 2 | 0.576 0.667 0.333 | 19 | 18.225 | +0.775 | 18.60 | 1.64 | -0.01, -0.01 |
| B1 | 6 | 0.961 0.182 0.864 | 3 | 0.573 | +2.427 | 1.18 | 0.66 | 0.00, 0.00, 0.00, 0.00, 0.00, 0.00 |
| B2 | 6 | 0.700 0.598 0.990 | 3 | 0.577 | +2.424 | 1.50 | 0.71 | 0.00, 0.00, 0.00, 0.00, 0.00, 0.00 |
| O1 | 6 | 0.131 0.313 0.877 | 6 | 7.596 | -1.596 | 14.21 | 1.50 | 0.00, 0.00, 0.00, 0.00, 0.00, 0.00 |
| O2 | 6 | 0.268 0.397 0.151 | 6 | 7.604 | -1.604 | 14.64 | 1.52 | 0.00, 0.00, 0.00, 0.00, 0.00, 0.00 |
| O3 | 6 | 0.858 0.209 0.028 | 6 | 7.415 | -1.415 | 13.81 | 1.49 | -0.04, -0.04, -0.04, -0.04, -0.04, -0.04 |
| O4 | 3 | 0.500 0.500 0.000 | 6 | 7.631 | -1.631 | 14.20 | 1.50 | 0.00, 0.00, 0.00 |

For an error bar the charges were found again in r²SCAN+U with lighter settings: 500 eV, a 2×1×1 mesh, a grid of 72×144×144 points and no rVV10.

```
* Integrated atomic properties
# Integrable properties 1 to 4
# Id   cp   ncp   Name  Z   mult     Volume            Pop             Lap          electrons
  1    1    1      B    5   --   7.99828392E+00  2.57166312E+00 -5.01379205E-01  5.76358919E-01
  2    2    1      B    5   --   7.99828392E+00  2.57166312E+00 -5.01379205E-01  5.76358919E-01
  3    3    1      B    5   --   7.99936011E+00  2.57172266E+00  4.93137791E-02  5.76418503E-01
  4    4    1      B    5   --   7.99897170E+00  2.57169201E+00 -1.95393017E-01  5.76387877E-01
  5    5    1      B    5   --   7.99897170E+00  2.57169201E+00 -1.95393017E-01  5.76387877E-01
  6    6    1      B    5   --   7.99936011E+00  2.57172266E+00  4.93137791E-02  5.76418503E-01
  7    7    2      B    5   --   1.01746235E+01  2.57041208E+00  5.70907197E-01  5.82246447E-01
  8    8    2      B    5   --   1.01758428E+01  2.57046051E+00  4.24095458E-01  5.82293498E-01
  9    9    2      B    5   --   1.01758428E+01  2.57046051E+00  4.24095458E-01  5.82293498E-01
  10   10   2      B    5   --   1.01746235E+01  2.57041208E+00  5.70907197E-01  5.82246447E-01
  11   11   2      B    5   --   1.01743932E+01  2.57036389E+00 -5.39161832E-02  5.82201034E-01
  12   12   2      B    5   --   1.01743932E+01  2.57036389E+00 -5.39161832E-02  5.82201034E-01
  13   13   3      O    8   --   9.58563753E+01  9.57468801E+00 -4.73688503E-02  7.59245306E+00
  14   14   3      O    8   --   9.58473890E+01  9.57464737E+00 -1.15597361E-01  7.59241243E+00
  15   15   3      O    8   --   9.58473890E+01  9.57464737E+00 -1.15597363E-01  7.59241243E+00
  16   16   3      O    8   --   9.58563753E+01  9.57468801E+00 -4.73688504E-02  7.59245306E+00
  17   17   3      O    8   --   9.58739393E+01  9.57468564E+00  9.04002257E-01  7.59245038E+00
  18   18   3      O    8   --   9.58739393E+01  9.57468564E+00  9.04002257E-01  7.59245038E+00
  19   19   4      O    8   --   9.86751464E+01  9.59126203E+00 -6.82991590E-01  7.59989287E+00
  20   20   4      O    8   --   9.86807939E+01  9.59131112E+00 -4.81892933E-02  7.59993920E+00
  21   21   4      O    8   --   9.86807939E+01  9.59131112E+00 -4.81892933E-02  7.59993920E+00
  22   22   4      O    8   --   9.86751464E+01  9.59126203E+00 -6.82991590E-01  7.59989287E+00
  23   23   4      O    8   --   9.86771644E+01  9.59124573E+00 -3.91812258E-01  7.59987783E+00
  24   24   4      O    8   --   9.86771644E+01  9.59124573E+00 -3.91812258E-01  7.59987783E+00
  25   25   5      O    8   --   9.32151603E+01  9.48380577E+00  2.24424963E+01  7.41480223E+00
  26   26   5      O    8   --   9.32288888E+01  9.48382796E+00  1.21126037E+00  7.41482497E+00
  27   27   5      O    8   --   9.32449660E+01  9.48382511E+00  3.72398597E+01  7.41482245E+00
  28   28   5      O    8   --   9.32449660E+01  9.48382511E+00  3.72398597E+01  7.41482245E+00
  29   29   5      O    8   --   9.32288888E+01  9.48382796E+00  1.21126037E+00  7.41482497E+00
  30   30   5      O    8   --   9.32151603E+01  9.48380577E+00  2.24424963E+01  7.41480223E+00
  31   31   6      O    8   --   9.57684053E+01  9.87673960E+00  1.20373272E-01  7.62785226E+00
  32   32   6      O    8   --   9.57525683E+01  9.87663180E+00 -3.67823781E-01  7.62774461E+00
  33   33   6      O    8   --   9.57423029E+01  9.87663761E+00 -1.44506877E+01  7.62775041E+00
  34   34   7      Mn   25  --   6.12194740E+01  4.25227004E+01 -1.16670785E+02  1.30741124E+01
  35   35   8      Ag   47  --   1.25577747E+02  4.48023354E+01  6.62833045E+00  1.82238618E+01
  36   36   8      Ag   47  --   1.25577747E+02  4.48023354E+01  6.62833045E+00  1.82238618E+01
  37    --   --    ??   --  --   6.95425271E-02  5.13318371E-05 -3.49831202E+00  5.23753130E-05
------------------------------------------------------------------------------------------------
  Sum                            2.43535038E+03  3.64508658E+02 -1.70858883E-10  2.14999999E+02
```

critic2 took 4.4 s, reading the grids included, with 16 threads (AMD EPYC).

Then they were found with those settings in the hybrid HSE06, with no U.

```
       N       E                     dE             d eps       ncg     rms          rms(c)
DAV:   1    -0.328557982827E+03   -0.32856E+03   -0.30474E+00  1488   0.151E+01    0.170E+00
DAV:   2    -0.328544056180E+03    0.13927E-01   -0.21018E-01  1728   0.720E+00    0.103E+00
DAV:   3    -0.328536232422E+03    0.78238E-02   -0.49929E-02  1800   0.314E+00    0.693E-01
DAV:   4    -0.328532570057E+03    0.36624E-02   -0.17566E-02  1744   0.123E+00    0.388E-01
DAV:   5    -0.328532087418E+03    0.48264E-03   -0.62914E-03  1640   0.819E-01    0.237E-01
DAV:   6    -0.328531931492E+03    0.15593E-03   -0.50232E-04   624   0.267E-01    0.176E-01
DAV:   7    -0.328531712015E+03    0.21948E-03   -0.27205E-04   552   0.275E-01    0.131E-01
DAV:   8    -0.328531648944E+03    0.63070E-04   -0.29867E-04   528   0.192E-01    0.985E-02
DAV:   9    -0.328531623673E+03    0.25271E-04   -0.29198E-04   544   0.184E-01    0.726E-02
DAV:  10    -0.328531622323E+03    0.13501E-05   -0.20856E-04   528   0.191E-01    0.537E-02
DAV:  11    -0.328531631163E+03   -0.88393E-05   -0.17607E-04   504   0.163E-01    0.399E-02
DAV:  12    -0.328531642387E+03   -0.11225E-04   -0.13804E-04   480   0.166E-01    0.300E-02
DAV:  13    -0.328531654040E+03   -0.11653E-04   -0.11481E-04   480   0.137E-01    0.226E-02
DAV:  14    -0.328531664554E+03   -0.10513E-04   -0.92055E-05   480   0.139E-01
   1 F= -.32853166E+03 E0= -.32853166E+03  d E =-.570695E-70  mag=     3.0000
```

```
* Integrated atomic properties
# Integrable properties 1 to 4
# Id   cp   ncp   Name  Z   mult     Volume            Pop             Lap          electrons
  1    1    1      B    5   --   8.22469307E+00  2.59027857E+00 -5.32315949E-01  5.94881642E-01
  2    2    1      B    5   --   8.22468532E+00  2.59027768E+00 -5.32270731E-01  5.94881539E-01
  3    3    1      B    5   --   8.22655871E+00  2.59033040E+00  6.07250684E-02  5.94934924E-01
  4    4    1      B    5   --   8.22656399E+00  2.59037255E+00 -2.00683925E-01  5.94976002E-01
  5    5    1      B    5   --   8.22656229E+00  2.59037238E+00 -2.00686222E-01  5.94976337E-01
  6    6    1      B    5   --   8.22654906E+00  2.59033068E+00  6.07231175E-02  5.94934297E-01
  7    7    2      B    5   --   1.04431607E+01  2.58653299E+00  5.75481826E-01  5.98315047E-01
  8    8    2      B    5   --   1.04440724E+01  2.58653364E+00  4.29312234E-01  5.98316547E-01
  9    9    2      B    5   --   1.04440569E+01  2.58653242E+00  4.29309826E-01  5.98315454E-01
  10   10   2      B    5   --   1.04431458E+01  2.58653207E+00  5.75485548E-01  5.98314828E-01
  11   11   2      B    5   --   1.04417700E+01  2.58638834E+00 -2.99178763E-02  5.98176659E-01
  12   12   2      B    5   --   1.04417654E+01  2.58638758E+00 -2.99206129E-02  5.98176238E-01
  13   13   3      O    8   --   9.58574772E+01  9.56858016E+00  8.78944182E-02  7.58629652E+00
  14   14   3      O    8   --   9.58499910E+01  9.56861039E+00 -1.37757145E-01  7.58632968E+00
  15   15   3      O    8   --   9.58500277E+01  9.56861066E+00 -1.38067734E-01  7.58632944E+00
  16   16   3      O    8   --   9.58574617E+01  9.56858077E+00  8.78714043E-02  7.58629708E+00
  17   17   3      O    8   --   9.58695673E+01  9.56857304E+00  9.78527279E-01  7.58629085E+00
  18   18   3      O    8   --   9.58695662E+01  9.56857201E+00  9.78573833E-01  7.58629046E+00
  19   19   4      O    8   --   9.86153227E+01  9.58361423E+00 -7.27797970E-01  7.59221446E+00
  20   20   4      O    8   --   9.86078858E+01  9.58369574E+00 -4.59214614E-02  7.59229281E+00
  21   21   4      O    8   --   9.86079107E+01  9.58369626E+00 -4.59122278E-02  7.59229394E+00
  22   22   4      O    8   --   9.86152776E+01  9.58361330E+00 -7.27785152E-01  7.59221422E+00
  23   23   4      O    8   --   9.86028169E+01  9.58358820E+00 -4.32948219E-01  7.59219091E+00
  24   24   4      O    8   --   9.86028845E+01  9.58358965E+00 -4.32924454E-01  7.59219184E+00
  25   25   5      O    8   --   9.31434248E+01  9.47538876E+00  2.06941806E+01  7.40631857E+00
  26   26   5      O    8   --   9.31518467E+01  9.47540756E+00  1.14416572E+00  7.40633827E+00
  27   27   5      O    8   --   9.31434672E+01  9.47536351E+00  3.50393754E+01  7.40629417E+00
  28   28   5      O    8   --   9.31434229E+01  9.47536226E+00  3.50394269E+01  7.40629345E+00
  29   29   5      O    8   --   9.31518474E+01  9.47540742E+00  1.14416459E+00  7.40633750E+00
  30   30   5      O    8   --   9.31434752E+01  9.47538838E+00  2.06943682E+01  7.40631867E+00
  31   31   6      O    8   --   9.57130813E+01  9.86838237E+00  1.72328166E-01  7.61957911E+00
  32   32   6      O    8   --   9.57009468E+01  9.86829582E+00 -2.95951282E-01  7.61949584E+00
  33   33   6      O    8   --   9.56967316E+01  9.86833282E+00 -1.41283197E+01  7.61952547E+00
  34   34   7      Mn   25  --   6.10225872E+01  4.24901919E+01 -1.12424413E+02  1.30414716E+01
  35   35   8      Ag   47  --   1.24759843E+02  4.47938363E+01  6.43589196E+00  1.82157963E+01
  36   36   8      Ag   47  --   1.24759937E+02  4.47938410E+01  6.43578752E+00  1.82157983E+01
------------------------------------------------------------------------------------------------
  Sum                            2.43535038E+03  3.64509392E+02 -1.13058007E-10  2.14999999E+02
```

The error bar is the root of the sum of the squares of the two changes in each element's mean. It covers the settings and the choice between these two functionals, and not the choice of how to divide space.

| Element | First run (e) | Lighter settings (e) | HSE06 (e) | ± |
| --- | --- | --- | --- | --- |
| Mn | +1.929 | +1.926 | +1.959 | 0.033 |
| Ag | +0.775 | +0.776 | +0.784 | 0.008 |
| B | +2.425 | +2.421 | +2.403 | 0.018 |
| O | -1.551 | -1.549 | -1.541 | 0.008 |

Hirshfeld's rule divides space otherwise. It shares the density at each point among the atoms in proportion to their free, neutral densities, and usually gives smaller charges. Here it was applied to the smooth valence density of the first run.

```
* Integrated atomic properties
# Integrable properties 1 to 4
# Id   cp   ncp   Name  Z   mult     Volume            Pop             Lap          electrons
  1    1    1      B    5   --   6.28243332E+01  4.76385985E+00  4.65348641E+00  2.78230338E+00
  2    2    1      B    5   --   6.28243332E+01  4.76385985E+00  4.65348641E+00  2.78230338E+00
  3    3    1      B    5   --   6.28243580E+01  4.76386015E+00  4.65234048E+00  2.78230368E+00
  4    4    1      B    5   --   6.28243585E+01  4.76386016E+00  4.65298795E+00  2.78230369E+00
  5    5    1      B    5   --   6.28243585E+01  4.76386016E+00  4.65298795E+00  2.78230369E+00
  6    6    1      B    5   --   6.28243580E+01  4.76386015E+00  4.65234048E+00  2.78230368E+00
  7    7    2      B    5   --   7.42867931E+01  4.70486974E+00  4.28539204E+00  2.73436699E+00
  8    8    2      B    5   --   7.42868743E+01  4.70487119E+00  4.28521387E+00  2.73436843E+00
  9    9    2      B    5   --   7.42868743E+01  4.70487119E+00  4.28521387E+00  2.73436843E+00
  10   10   2      B    5   --   7.42867931E+01  4.70486974E+00  4.28539204E+00  2.73436699E+00
  11   11   2      B    5   --   7.42867915E+01  4.70486978E+00  4.28530421E+00  2.73436703E+00
  12   12   2      B    5   --   7.42867915E+01  4.70486978E+00  4.28530421E+00  2.73436703E+00
  13   13   3      O    8   --   5.59273730E+01  8.21073403E+00 -2.82300738E+00  6.21310783E+00
  14   14   3      O    8   --   5.59274216E+01  8.21073519E+00 -2.82132109E+00  6.21310898E+00
  15   15   3      O    8   --   5.59274216E+01  8.21073519E+00 -2.82132109E+00  6.21310898E+00
  16   16   3      O    8   --   5.59273730E+01  8.21073403E+00 -2.82300738E+00  6.21310783E+00
  17   17   3      O    8   --   5.59274530E+01  8.21073601E+00 -2.82410127E+00  6.21310980E+00
  18   18   3      O    8   --   5.59274530E+01  8.21073601E+00 -2.82410127E+00  6.21310980E+00
  19   19   4      O    8   --   5.72274395E+01  8.20734419E+00 -2.82392997E+00  6.21526884E+00
  20   20   4      O    8   --   5.72273850E+01  8.20734310E+00 -2.82480813E+00  6.21526775E+00
  21   21   4      O    8   --   5.72273850E+01  8.20734310E+00 -2.82480813E+00  6.21526775E+00
  22   22   4      O    8   --   5.72274395E+01  8.20734419E+00 -2.82392997E+00  6.21526884E+00
  23   23   4      O    8   --   5.72274479E+01  8.20734441E+00 -2.82216985E+00  6.21526905E+00
  24   24   4      O    8   --   5.72274479E+01  8.20734441E+00 -2.82216985E+00  6.21526905E+00
  25   25   5      O    8   --   5.59771484E+01  8.17084042E+00 -2.73946174E+00  6.18260448E+00
  26   26   5      O    8   --   5.59771505E+01  8.17084045E+00 -2.74442137E+00  6.18260451E+00
  27   27   5      O    8   --   5.59771450E+01  8.17084039E+00 -2.74181720E+00  6.18260445E+00
  28   28   5      O    8   --   5.59771450E+01  8.17084039E+00 -2.74181720E+00  6.18260445E+00
  29   29   5      O    8   --   5.59771505E+01  8.17084045E+00 -2.74442137E+00  6.18260451E+00
  30   30   5      O    8   --   5.59771484E+01  8.17084042E+00 -2.73946174E+00  6.18260448E+00
  31   31   6      O    8   --   5.36634535E+01  8.37853938E+00 -2.97926535E+00  6.19533290E+00
  32   32   6      O    8   --   5.36634503E+01  8.37853938E+00 -2.97967283E+00  6.19533290E+00
  33   33   6      O    8   --   5.36635411E+01  8.37854143E+00 -2.98094745E+00  6.19533495E+00
  34   34   7      Mn   25  --   1.33226303E+02  3.82822252E+01  3.23081470E+00  1.44299572E+01
  35   35   8      Ag   47  --   1.51837346E+02  4.51386230E+01  1.20484853E+00  1.86090606E+01
  36   36   8      Ag   47  --   1.51837346E+02  4.51386230E+01  1.20484853E+00  1.86090606E+01
------------------------------------------------------------------------------------------------
  Sum                            2.43535038E+03  3.58040989E+02  5.64717162E-11  2.14999997E+02
```

critic2 took 22.5 s, reading the grids included, with 16 threads (Intel(R) Xeon(R) Processor @ 2.80GHz).

| Element | Valence | Mean N | Hirshfeld charge (e) | Bader charge (e) |
| --- | --- | --- | --- | --- |
| Mn | 15 | 14.430 | +0.570 | +1.929 |
| Ag | 19 | 18.609 | +0.391 | +0.775 |
| B | 3 | 2.758 | +0.242 | +2.425 |
| O | 6 | 6.202 | -0.202 | -1.551 |

The nominal charges are oxidation states that were assumed with the composition, and not calculated, so they need not be this structure's. Against them the mean Bader charges are Mn +1.93 for +2 (96%), Ag +0.77 for +2 (39%), B +2.43 for +3 (81%) and O -1.55 for -2 (78%).

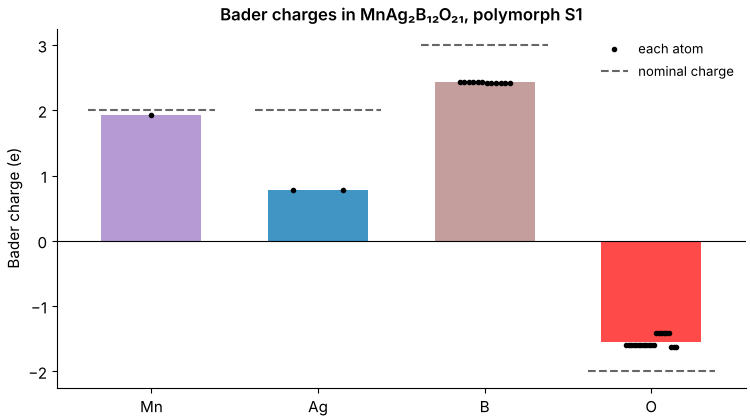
The Bader charge of each atom (dots) and each element's mean (bars), with the assumed nominal charges (dashed).

Neighbours are pairs with no third atom in the sphere that they span, and within 1.2 times either atom's nearest distance, with each distance scaled by the two covalent radii. A contact with under a fifth of the density of the densest one between the same elements is left out, as is one whose line dips twice. Along each pair's straight line the density of all electrons was interpolated, and its least value found. That lies close to the bond critical point of an unbent bond. It is low where closed shells touch, and higher where electrons are shared. Its place divides the distance into two radii.

| Pair | Distance (Å) | In the cell | Least density (e/Å³) | First radius (Å) | Second radius (Å) |
| --- | --- | --- | --- | --- | --- |
| B2–O2 | 1.353 | 6 | 1.480 | 0.45 | 0.91 |
| B2–O4 | 1.355 | 6 | 1.369 | 0.45 | 0.91 |
| B2–O1 | 1.363 | 6 | 1.452 | 0.45 | 0.91 |
| B1–O2 | 1.425 | 6 | 1.237 | 0.47 | 0.95 |
| B1–O1 | 1.425 | 6 | 1.239 | 0.47 | 0.95 |
| B1–O3 | 1.506 | 6 | 1.010 | 0.48 | 1.02 |
| B1–O3 | 1.542 | 6 | 0.922 | 0.49 | 1.05 |
| Mn–O3 | 1.959 | 6 | 0.701 | 0.96 | 1.00 |
| Ag–O1 | 2.499 | 6 | 0.232 | 1.30 | 1.20 |
| Ag–O2 | 2.666 | 6 | 0.161 | 1.39 | 1.28 |
| Ag–O4 | 2.726 | 6 | 0.147 | 1.42 | 1.31 |

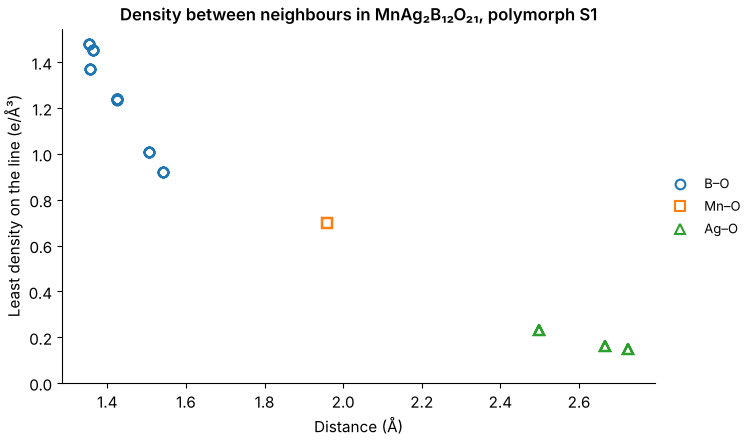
The least electron density on the straight line between each pair of neighbours, against their distance.

This is the density in e/Å³ along the densest contact of each pair of elements, against the share of the way from the first atom to the second.

| Share | B–O, 1.35 Å | Mn–O, 1.96 Å | Ag–O, 2.50 Å |
| --- | --- | --- | --- |
| 0.15 | 12.5 | 21 | 18.5 |
| 0.20 | 4.44 | 13.9 | 11.3 |
| 0.25 | 2.13 | 7.55 | 5.55 |
| 0.30 | 1.54 | 3.74 | 2.53 |
| 0.35 | 1.5 | 1.89 | 1.18 |
| 0.40 | 1.64 | 1.08 | 0.586 |
| 0.45 | 1.89 | 0.762 | 0.331 |
| 0.50 | 2.22 | 0.703 | 0.24 |
| 0.55 | 2.64 | 0.8 | 0.244 |
| 0.60 | 3.2 | 1.05 | 0.331 |
| 0.65 | 3.92 | 1.48 | 0.532 |
| 0.70 | 4.81 | 2.17 | 0.942 |
| 0.75 | 5.85 | 3.21 | 1.72 |
| 0.80 | 7.23 | 4.67 | 3.1 |
| 0.85 | 11.9 | 6.53 | 5.28 |

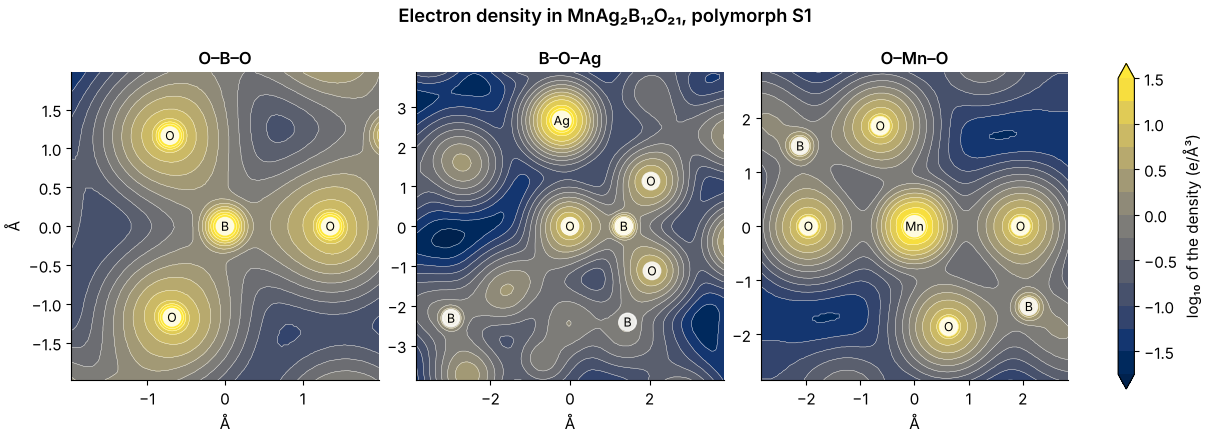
The density of all electrons in planes through O–B–O, B–O–Ag and O–Mn–O, with contours a quarter of a decade apart. Atoms within 0.35 Å of a plane are labelled.

The electron localisation function, ELF, is near 1 where electrons pair, 0.5 in a uniform gas, and near 0 between closed shells. It was found from the smooth valence orbitals, as the mean of the two spins', on a grid of 30×56×56 points, so it is only qualitative near a nucleus, and means nothing inside the cores. These are its values along the same lines.

| Share | B–O | Mn–O | Ag–O |
| --- | --- | --- | --- |
| 0.25 | 0.46 | 0.67 | 0.61 |
| 0.30 | 0.65 | 0.55 | 0.52 |
| 0.35 | 0.80 | 0.37 | 0.38 |
| 0.40 | 0.88 | 0.21 | 0.23 |
| 0.45 | 0.89 | 0.16 | 0.11 |
| 0.50 | 0.89 | 0.28 | 0.06 |
| 0.55 | 0.88 | 0.51 | 0.10 |
| 0.60 | 0.86 | 0.73 | 0.32 |
| 0.65 | 0.83 | 0.83 | 0.67 |
| 0.70 | 0.77 | 0.83 | 0.83 |
| 0.75 | 0.66 | 0.81 | 0.87 |

| Pair | Mean ELF where the density is least |
| --- | --- |
| B–O | 0.71 |
| Mn–O | 0.24 |
| Ag–O | 0.05 |

Only the outer shell of B counts in this ELF, which raises it beside that element even where a bond is ionic. A high value there doesn't show covalent bonding.

Its maxima above 0.6 that lie over 0.45 Å from every nucleus mark bonding pairs, lone pairs, or the closed outer shell of an anion or a cation. One this close to a heavy atom can lie inside its core. In a void with almost no density the function is unreliable. Those over 0.5 Å beyond the nearest atom's covalent radius aren't listed. This is the highest beside each site.

| Nearest site | ELF | Fractional position | Distance (Å) | Next nearest | Its distance (Å) |
| --- | --- | --- | --- | --- | --- |
| O3 | 0.90 | 0.267 0.036 0.821 | 0.60 | B1 | 1.83 |
| B1 | 0.90 | 0.967 0.375 0.250 | 0.69 | O1 | 0.74 |
| O2 | 0.90 | 0.833 0.161 0.804 | 0.64 | B1 | 0.78 |
| O1 | 0.89 | 0.133 0.179 0.500 | 0.56 | B2 | 1.73 |
| B2 | 0.88 | 0.400 0.446 0.000 | 0.67 | O4 | 0.69 |
| O4 | 0.86 | 0.533 0.536 0.464 | 0.60 | B2 | 1.41 |
| Mn | 0.72 | 0.933 0.000 0.964 | 0.46 | O3 | 1.70 |
| Ag | 0.62 | 0.367 0.286 0.625 | 0.50 | O1 | 2.00 |

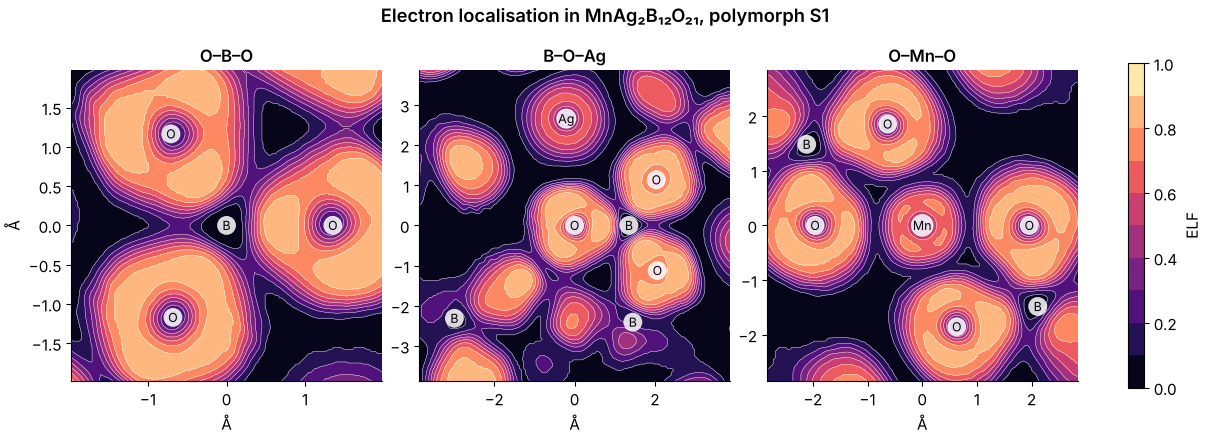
The electron localisation function of the valence electrons in planes through O–B–O, B–O–Ag and O–Mn–O. Atoms within 0.35 Å of a plane are labelled, and values inside their cores mean nothing. Any specks or ragged edges where the density is low are numerical noise.

VASP averages an electron's electrostatic energy in the smooth density over a small sphere round each nucleus. Between atoms of one element, a lower energy tends to bind the core electrons more tightly. It isn't a core level, which also feels exchange and correlation, and the true shape of the atom's own shells inside its sphere. So calculated core levels can split by more or less. These are VASP's values in eV, with the atoms in order of atomic number.

```
 average (electrostatic) potential at core
       1 -31.1332       2 -31.1332       3 -31.1332       4 -31.1332       5 -31.1332
       6 -31.1332       7 -31.1524       8 -31.1524       9 -31.1524      10 -31.1524
      11 -31.1525      12 -31.1525      13-121.2323      14-121.2323      15-121.2323
      16-121.2323      17-121.2323      18-121.2323      19-121.1674      20-121.1674
      21-121.1674      22-121.1674      23-121.1674      24-121.1674      25-121.8234
      26-121.8234      27-121.8234      28-121.8234      29-121.8234      30-121.8234
      31-121.6416      32-121.6415      33-121.6415      34 -98.7065      35 -93.6158
      36 -93.6158
```

| Site | Energy at the core (eV) | Below the element's mean (eV) | Madelung potential of the Bader charges (V) | Of the nominal charges (V) |
| --- | --- | --- | --- | --- |
| Mn | -98.707 | 0.00 | -17.94 | -27.11 |
| Ag | -93.616 | 0.00 | -10.57 | -17.44 |
| B1 | -31.133 | -0.01 | -32.52 | -43.58 |
| B2 | -31.152 | +0.01 | -34.93 | -42.10 |
| O1 | -121.232 | -0.21 | +25.77 | +33.24 |
| O2 | -121.167 | -0.27 | +25.95 | +32.54 |
| O3 | -121.823 | +0.38 | +24.39 | +27.68 |
| O4 | -121.642 | +0.20 | +26.41 | +35.10 |

The Madelung potentials are Ewald sums over point charges at the other nuclei. A higher one binds electrons more tightly, but it leaves out the atom's own charge and the shapes of its neighbours, so it need not follow small shifts. Their energy, E = ½ Σ qV, is -25.91 eV per atom with the Bader charges and -41.64 with the nominal ones.

## Elastic constants of MnAg2B12O21, polymorph S1

The elastic tensor says how hard the crystal is to deform in each way, and so whether it is mechanically stable, how stiff a polycrystal or a film of it would be, and how fast sound travels in it. It is found here by straining the cell a little, relaxing the atoms and reading the stress.

### The set-up

The calculations are in VASP, with the projector augmented-wave method, plane waves up to 600 eV and r²SCAN+rVV10 with a Hubbard U of 1.6 eV on Mn's d shell (fitted to HSE06's moment). The cell has 36 atoms, and its k-mesh is 4×3×3, centred on Γ. There is no spin–orbit coupling. Every distorted cell keeps that mesh and the same Fourier grids, of which the finer is 96×192×192, so that the errors of the grids cancel between cells. VASP calculates one fixed geometry at a time, which is called a point, and a quasi-Newton optimiser outside it moves the atoms between points, with a first guess at the curvatures that it corrects as it goes. The U comes from a separate calculation on this compound, and is held fixed as the cell is strained. No error bar here covers its uncertainty. The spins are parallel, since no other order had been established for this structure in a cell of this size. The cell's moment is 3.00 μB, and the moments within the atoms' spheres are 2.98 μB on Mn.

The U and these settings move the minimum a little, so the cell was relaxed again, from where an earlier relaxation had ended, and then the atoms alone. The points' volumes were 360.88, 368.15, 361.58, 362.09, 361.91, 361.91, 361.91, 361.91, 361.91, 361.91, 361.91 and 361.91 Å³. The second is a deliberate change, which tests the stress against the energy. A soft crystal's stress depends strongly on where its atoms sit, so the limit on forces is 3 meV/Å, or 6 after eight points. VASP's input for the last of these points was:

```
ENCUT = 600
PREC = Normal
LASPH = True
GGA_COMPAT = False
LMAXMIX = 6
LREAL = False
ISIF = 2
ALGO = Normal
EDIFF = 1.8e-06
NELM = 100
NELMIN = 14
NBANDS = 142
ISMEAR = 0
SIGMA = 0.03
NGXF = 96
NGYF = 192
NGZF = 192
NGX = 30
NGY = 60
NGZ = 60
AMIX = 0.2
AMIX_MAG = 0.6
BMIX_MAG = 0.3
AMIN = 0.03
ISPIN = 2
MAGMOM = 0.0 0.0 0.0 0.0 0.0 0.0 0.0 0.0 0.0 0.0 0.0 0.0 0.0 0.0 0.0 0.0 0.0 0.0 0.0 0.0 0.0 0.0 0.0 0.0 0.0 0.0 0.0 0.0 0.0 0.0 0.0 0.0 0.0 3.066 0.0 0.0
LDAU = True
LDAUTYPE = 2
LDAUL = -1 -1 2 -1
LDAUU = 0.0 0.0 1.6 0.0
LDAUJ = 0 0 0 0
METAGGA = R2SCAN
LUSE_VDW = True
IVDW_NL = 2
BPARAM = 11.95
CPARAM = 0.0093
```

At the first point the electrons settled in these cycles, whose columns are the step, the energy in eV, its change, the change of the band energy, the number of evaluations, and the residuals of the orbitals and of the density:

```
DAV:   1     0.391175871211E+04    0.39118E+04   -0.11655E+05  8060   0.192E+03
DAV:   2     0.174228450854E+03   -0.37375E+04   -0.34889E+04  9128   0.102E+03
DAV:   3    -0.413937011672E+03   -0.58817E+03   -0.55819E+03 11608   0.378E+02
DAV:   4    -0.458642376441E+03   -0.44705E+02   -0.43609E+02 12120   0.124E+02
DAV:   5    -0.461153203384E+03   -0.25108E+01   -0.24471E+01 10704   0.233E+01
DAV:   6    -0.461428070597E+03   -0.27487E+00   -0.27084E+00 11776   0.933E+00    0.374E+01
DAV:   7    -0.352262307519E+03    0.10917E+03   -0.54545E+01 10792   0.607E+01    0.269E+01
DAV:   8    -0.347565005678E+03    0.46973E+01   -0.25865E+01 11808   0.261E+01    0.161E+01
DAV:   9    -0.343854509835E+03    0.37105E+01   -0.11965E+01 11720   0.367E+01    0.959E+00
DAV:  10    -0.343831444836E+03    0.23065E-01   -0.16031E+00 11600   0.159E+01    0.650E+00
DAV:  11    -0.343725711642E+03    0.10573E+00   -0.19748E+00 11400   0.163E+01    0.296E+00
DAV:  12    -0.343787037166E+03   -0.61326E-01   -0.25454E-01 11352   0.369E+00    0.148E+00
DAV:  13    -0.343802861970E+03   -0.15825E-01   -0.11222E-01 11602   0.439E+00    0.511E-01
DAV:  14    -0.343802924188E+03   -0.62217E-04   -0.14024E-02 11664   0.155E+00    0.251E-01
DAV:  15    -0.343804176901E+03   -0.12527E-02   -0.52577E-03 11274   0.830E-01    0.140E-01
DAV:  16    -0.343804236584E+03   -0.59683E-04   -0.10406E-03 11394   0.374E-01    0.780E-02
DAV:  17    -0.343804222128E+03    0.14455E-04   -0.65423E-04 11548   0.352E-01    0.318E-02
DAV:  18    -0.343804259165E+03   -0.37036E-04   -0.13923E-04  9922   0.641E-02    0.203E-02
DAV:  19    -0.343804268071E+03   -0.89062E-05   -0.28846E-05 11164   0.458E-02    0.115E-02
DAV:  20    -0.343804269758E+03   -0.16874E-05   -0.37183E-06  5986   0.373E-02
```

For each point the next listing has VASP's last cycle, its energy in eV and its stress, and then the largest force. The stress is in kbar, in the order xx, yy, zz, xy, yz, zx, and is positive in compression. Below, stresses are multiplied by −0.1, to be in GPa and positive in tension, and are put in the order xx, yy, zz, yz, xz, xy.

```
point 1
DAV:  20    -0.343804269758E+03   -0.16874E-05   -0.37183E-06  5986   0.373E-02
   1 F= -.34380427E+03 E0= -.34380427E+03  d E =-.577343E-16  mag=     3.0001
  in kB      -1.01526    -1.01526    -3.37772    -0.00002    -0.00000     0.00000
  largest force 105.6 meV/Å
point 2
DAV:  12    -0.343776350502E+03   -0.15853E-06   -0.49663E-06  6082   0.213E-02
   1 F= -.34377635E+03 E0= -.34377635E+03  d E =-.241431E-26  mag=     3.0000
  in kB     -16.48533   -16.48533   -16.20610    -0.00008     0.00000     0.00000
  largest force 103.3 meV/Å
point 3
DAV:  12    -0.343806714608E+03   -0.10402E-05   -0.97918E-06  6520   0.301E-02
   1 F= -.34380671E+03 E0= -.34380671E+03  d E =-.255336E-52  mag=     3.0000
  in kB      -3.71492    -3.71492    -4.22431    -0.00004     0.00000    -0.00000
  largest force 17.7 meV/Å
point 4
DAV:  10    -0.343805858422E+03   -0.42085E-06   -0.96293E-06  6970   0.229E-02
   1 F= -.34380586E+03 E0= -.34380586E+03  d E =-.113488E-50  mag=     3.0000
  in kB      -4.99614    -4.99614    -4.46535    -0.00005     0.00000     0.00000
  largest force 22.5 meV/Å
point 5
DAV:   9    -0.343806463930E+03   -0.67134E-06   -0.36889E-06  5714   0.232E-02
   1 F= -.34380646E+03 E0= -.34380646E+03  d E =-.817266E-49  mag=     3.0000
  in kB      -4.53416    -4.53416    -4.52322    -0.00004     0.00000     0.00000
  largest force 5.3 meV/Å
point 6
DAV:   5    -0.343806464519E+03    0.25819E-07   -0.35045E-07  3834   0.661E-03
   1 F= -.34380646E+03 E0= -.34380646E+03  d E =-.452646E-47  mag=     3.0000
  in kB      -4.49586    -4.49586    -4.48898    -0.00004    -0.00000    -0.00000
  largest force 9.0 meV/Å
point 7
DAV:   9    -0.343806505363E+03    0.87741E-06   -0.40264E-06  5990   0.168E-02
   1 F= -.34380651E+03 E0= -.34380651E+03  d E =-.313388E-40  mag=     3.0000
  in kB      -5.25560    -5.25560    -5.21383    -0.00004    -0.00000     0.00000
  largest force 3.9 meV/Å
point 8
DAV:  10    -0.343806080268E+03    0.92680E-06   -0.26543E-06  4746   0.147E-02
   1 F= -.34380608E+03 E0= -.34380608E+03  d E =-.187490E-42  mag=     3.0000
  in kB      -6.46633    -6.46633    -6.20632    -0.00003     0.00000    -0.00000
  largest force 22.4 meV/Å
point 9
DAV:   8    -0.343806487020E+03   -0.10685E-05   -0.15770E-05  6946   0.237E-02
   1 F= -.34380649E+03 E0= -.34380649E+03  d E =-.768440E-41  mag=     3.0000
  in kB      -5.60866    -5.60866    -5.45208    -0.00004     0.00000     0.00000
  largest force 6.3 meV/Å
point 10
DAV:  14    -0.343806505578E+03   -0.47658E-09   -0.53329E-08  3518   0.302E-03
   1 F= -.34380651E+03 E0= -.34380651E+03  d E =-.311088E-40  mag=     3.0000
  in kB      -5.43266    -5.43266    -5.28867    -0.00004     0.00000    -0.00000
  largest force 4.2 meV/Å
point 11
DAV:  14    -0.343806526761E+03   -0.96697E-08   -0.11077E-07  3470   0.465E-03
   1 F= -.34380653E+03 E0= -.34380653E+03  d E =-.200948E-40  mag=     3.0000
  in kB      -5.44132    -5.44132    -5.27704    -0.00004    -0.00000     0.00000
  largest force 1.8 meV/Å
point 12
DAV:  14    -0.343806526767E+03   -0.10077E-08   -0.19996E-08  3448   0.172E-03
   1 F= -.34380653E+03 E0= -.34380653E+03  d E =-.204655E-40  mag=     3.0000
  in kB      -5.44604    -5.44604    -5.28263    -0.00004    -0.00000    -0.00000
  largest force 2.7 meV/Å
```

The last point's cell, and its atoms' positions in Å and forces in eV/Å, follow. The atoms are in the order 12 B, 21 O, 1 Mn and 2 Ag.

```
  volume of cell :      361.91
      direct lattice vectors                 reciprocal lattice vectors
     0.000000000  0.000000000  4.757480336     0.000000000 -0.000000000  0.210195299
     9.372352771  0.000000029  0.000000000     0.106696795  0.061601424 -0.000000000
    -4.686176410  8.116695578  0.000000000    -0.000000000  0.123202846  0.000000000

 POSITION                                       TOTAL-FORCE (eV/Angst)
 -----------------------------------------------------------------------------------
     -2.34620      7.00680      4.57563        -0.000623      0.000203     -0.000001
      7.03237      1.10989      0.18185         0.000623     -0.000203      0.000001
     -0.20879      2.58143      4.57563         0.000135     -0.000641     -0.000001
      2.55499      6.64516      4.57563         0.000488      0.000438     -0.000001
      2.13119      1.47154      0.18185        -0.000488     -0.000438      0.000001
      4.89497      5.53527      0.18185        -0.000135      0.000641      0.000001
      0.96294      8.03420      3.32879         0.000233     -0.000036      0.000014
      1.79017      3.26567      3.32879        -0.000147     -0.000184      0.000014
      2.89600      4.85103      1.42869         0.000147      0.000184     -0.000014
      3.72324      0.08250      1.42869        -0.000233      0.000036     -0.000014
     -2.75311      4.93353      3.32879        -0.000086      0.000219      0.000014
      7.43929      3.18317      1.42869         0.000086     -0.000219     -0.000014
     -1.18108      7.11477      0.63045        -0.000382     -0.000565      0.001061
      5.57103      4.58023      4.12703        -0.000680      0.000049     -0.001061
     -0.88485      3.53647      0.63045         0.000680     -0.000049      0.001061
      5.86725      1.00193      4.12703         0.000382      0.000565     -0.001061
      2.62024      2.53454      4.12703         0.000298     -0.000613     -0.001061
      2.06593      5.58215      0.63045        -0.000298      0.000613      0.001061
      3.02071      1.22835      1.26839         0.000679     -0.000030     -0.000497
     -2.11204      6.11485      3.48909         0.000313     -0.000603      0.000497
      6.79822      2.00184      1.26839        -0.000313      0.000603     -0.000497
      1.66546      6.88835      3.48909        -0.000679      0.000030      0.000497
      0.44658      3.23019      3.48909         0.000365      0.000573      0.000497
      4.23960      4.88651      1.26839        -0.000365     -0.000573     -0.000497
      1.83443      0.22209      4.08468         0.000668     -0.000464     -0.000077
      3.96130      6.41698      4.08468        -0.000736     -0.000346     -0.000077
      8.26280      1.47762      4.08468         0.000068      0.000810     -0.000077
     -3.57662      6.63908      0.67280        -0.000068     -0.000810      0.000077
      0.72488      1.69971      0.67280         0.000736      0.000346      0.000077
      2.85175      7.89460      0.67280        -0.000668      0.000464      0.000077
      4.68618      0.00000      2.37874         0.000000      0.000000      0.000000
     -2.34309      4.05835      2.37874         0.000000      0.000000      0.000000
      2.34309      4.05835      2.37874         0.000000      0.000000      0.000000
      0.00000      0.00000      0.00000         0.000000      0.000000      0.000000
      4.68618      2.70557      2.73696         0.000000      0.000000     -0.002701
     -0.00000      5.41113      2.02052         0.000000      0.000000      0.002701
 -----------------------------------------------------------------------------------
    total drift:                                0.000000     -0.000000      0.000000
```

This is the unstrained structure of polymorph S1. Reduced by its symmetry, with the conventional cell in Å and degrees and one atom of each site, it is:

```
P-3; a 9.372, b 9.372, c 4.757, α 90.0, β 90.0, γ 120.0
Mn 1a 0.000 0.000 0.000
Ag 2d 0.667 0.333 0.425
B 6g 0.181 0.318 0.038
B 6g 0.598 0.608 0.300
O 6g 0.312 0.436 0.867
O 6g 0.398 0.247 0.733
O 6g 0.209 0.182 0.141
O 3f 0.500 0.500 0.500
Mn has 6 O at 1.97 Å; Ag has 9 O at 2.50–2.73 Å; B has 3 or 4 O at 1.35–1.54 Å.
```

Tensors and directions refer to the frame that has z along c and y in the plane of a and b. In it the conventional cell's vectors, in Å, are:

```
a = 4.6862 8.1167 0.0000
b = 4.6862 -8.1167 0.0000
c = 0.0000 0.0000 -4.7575
```

### The strained cells

Hooke's law in Voigt's notation is σ = C ε, where the indices 1 to 6 stand for xx, yy, zz, yz, xz and xy, and a shear is the engineering strain, twice the tensor's entry. The symmetry of this cell leaves 7 independent constants. Each strain gives six stresses, and 2 strains fix them all. Each is taken with both signs, and half the difference of the two stresses is used, which cancels the stress at rest and the term of second order. In each run the first point has the atoms carried along by the strain, and the later ones relax them at a fixed cell. The last geometry is calculated again, from its own orbitals, since the stress settles later than the energy. The forces' change between such repeats is their noise, and can take them a little over the limit.

Strain 1 is ε₁ = 1%.

```
point 1
DAV:  20    -0.343761496071E+03   -0.12706E-05   -0.29728E-06  9672   0.305E-02
   1 F= -.34376150E+03 E0= -.34376150E+03  d E =-.117460E-12  mag=     3.0001
  in kB     -42.42391   -15.83196   -17.91553    -0.00032     2.19075    -0.39601
  largest force 454.2 meV/Å
point 2
DAV:  12    -0.343787463286E+03    0.14278E-05   -0.51384E-06 10034   0.261E-02
   1 F= -.34378746E+03 E0= -.34378746E+03  d E =-.508440E-44  mag=     3.0000
  in kB     -15.72654   -11.33456   -11.43342     0.19106     1.64117    -3.13854
  largest force 144.5 meV/Å
point 3
DAV:  12    -0.343773412198E+03    0.48826E-06   -0.19242E-06  8160   0.213E-02
   1 F= -.34377341E+03 E0= -.34377341E+03  d E =-.140431E-17  mag=     3.0000
  in kB     -11.80894    -4.77269    -7.96202    -1.73199     1.33196     4.51605
  largest force 314.8 meV/Å
point 4
DAV:  11    -0.343791217084E+03    0.18897E-06   -0.24461E-06  8618   0.255E-02
   1 F= -.34379122E+03 E0= -.34379122E+03  d E =-.145748E-25  mag=     3.0000
  in kB     -16.84896    -9.61377   -11.33518     0.16602     2.11956    -0.65479
  largest force 11.4 meV/Å
point 5
DAV:  14    -0.343791312489E+03   -0.31658E-07   -0.17595E-07  6366   0.603E-03
   1 F= -.34379131E+03 E0= -.34379131E+03  d E =-.484052E-24  mag=     3.0000
  in kB     -16.81093    -9.15313   -11.13682    -0.12129     1.80355    -0.42210
  largest force 7.6 meV/Å
point 6
DAV:  14    -0.343791306592E+03   -0.88075E-08   -0.84877E-08  6228   0.401E-03
   1 F= -.34379131E+03 E0= -.34379131E+03  d E =-.107932E-22  mag=     3.0000
  in kB     -16.74660    -8.97253   -11.00177    -0.06446     1.88930    -0.37281
  largest force 7.3 meV/Å
point 7
DAV:  14    -0.343791336679E+03   -0.10357E-07   -0.12110E-07  6254   0.429E-03
   1 F= -.34379134E+03 E0= -.34379134E+03  d E =-.202019E-22  mag=     3.0000
  in kB     -16.73927    -9.17200   -11.13201     0.05301     2.00935    -0.49772
  largest force 2.8 meV/Å
point 8
DAV:  14    -0.343791336735E+03   -0.14552E-08   -0.95236E-09  6008   0.126E-03
   1 F= -.34379134E+03 E0= -.34379134E+03  d E =-.691704E-22  mag=     3.0000
  in kB     -16.74070    -9.17426   -11.13219     0.05250     2.00906    -0.49764
  largest force 2.5 meV/Å
```

The last point's cell, positions and forces are:

```
  volume of cell :      365.53
      direct lattice vectors                 reciprocal lattice vectors
    -0.000000000  0.000000000  4.757480300     0.000000000  0.000000000  0.210195300
     9.466076300 -0.000000000 -0.000000000     0.105640391  0.061601424  0.000000000
    -4.733038200  8.116695600  0.000000000     0.000000000  0.123202846  0.000000000

 POSITION                                       TOTAL-FORCE (eV/Angst)
 -----------------------------------------------------------------------------------
     -2.39133      6.98471      4.60697         0.000037      0.000578     -0.000547
      7.12437      1.13198      0.15051        -0.000037     -0.000578      0.000547
     -0.18479      2.59074      4.59627         0.000970      0.000146      0.000692
      2.57754      6.65888      4.57555         0.001048      0.000099     -0.000173
      2.15550      1.45782      0.18193        -0.001048     -0.000099      0.000173
      4.91783      5.52596      0.16121        -0.000970     -0.000146     -0.000692
      0.98821      8.04559      3.30914         0.000011     -0.000164     -0.000126
      1.81575      3.26568      3.33343         0.000083     -0.000344     -0.000011
      2.91729      4.85101      1.42405        -0.000083      0.000344      0.000011
      3.74483      0.07111      1.44834        -0.000011      0.000164      0.000126
     -2.79257      4.92894      3.32715         0.000054      0.000246     -0.000068
      7.52561      3.18775      1.43033        -0.000054     -0.000246      0.000068
     -1.24067      7.08689      0.68528        -0.000210     -0.001014      0.000492
      5.59610      4.58432      4.09097        -0.001109     -0.000118     -0.000324
     -0.86306      3.53237      0.66651         0.001109      0.000118      0.000324
      5.97370      1.02980      4.07220         0.000210      0.001014     -0.000492
      2.64321      2.51117      4.11174         0.000877     -0.000306     -0.000882
      2.08983      5.60553      0.64574        -0.000877      0.000306      0.000882
      3.05711      1.22449      1.26474         0.000774      0.000662     -0.000061
     -2.13515      6.09525      3.52394         0.000786     -0.000417     -0.000059
      6.86818      2.02144      1.23354        -0.000786      0.000417      0.000059
      1.67592      6.89220      3.49274        -0.000774     -0.000662      0.000061
      0.47348      3.25702      3.52022        -0.000733      0.000238      0.000025
      4.25956      4.85967      1.23726         0.000733     -0.000238     -0.000025
      1.84998      0.20181      4.10342         0.001681      0.000038     -0.000636
      3.98510      6.42285      4.07950        -0.001470     -0.001921     -0.000585
      8.37694      1.49592      4.08410         0.001911     -0.001313      0.000008
     -3.64390      6.62078      0.67338        -0.001911      0.001313     -0.000008
      0.74793      1.69384      0.67798         0.001470      0.001921      0.000585
      2.88306      7.91488      0.65406        -0.001681     -0.000038      0.000636
      4.73304      0.00000      2.37874        -0.000000      0.000000     -0.000000
     -2.36652      4.05835      2.37874        -0.000000      0.000000     -0.000000
      2.36652      4.05835      2.37874        -0.000000      0.000000     -0.000000
      0.00000      0.00000      0.00000        -0.000000      0.000000     -0.000000
      4.72508      2.70956      2.70022        -0.000223     -0.000377      0.000339
      0.00796      5.40714      2.05726         0.000223      0.000377     -0.000339
 -----------------------------------------------------------------------------------
    total drift:                               -0.000000      0.000000     -0.000000
```

Strain 1 reversed is ε₁ = −1%.

```
point 1
DAV:  21    -0.343765268431E+03   -0.14738E-05   -0.36770E-06  9348   0.203E-02
   1 F= -.34376527E+03 E0= -.34376527E+03  d E =-.392887E-11  mag=     3.0001
  in kB      33.75953     5.50684     8.25245     0.00054    -2.39169     0.28781
  largest force 500.7 meV/Å
point 2
DAV:  15    -0.343768955759E+03    0.50033E-06   -0.44514E-06 10136   0.246E-02
   1 F= -.34376896E+03 E0= -.34376896E+03  d E =-.250309E-17  mag=     3.0000
  in kB      -6.76263   -11.54374    -9.75251     0.08622    -2.57831     2.02337
  largest force 155.7 meV/Å
point 3
DAV:  14    -0.343789830030E+03   -0.60312E-06   -0.43715E-06  9656   0.171E-02
   1 F= -.34378983E+03 E0= -.34378983E+03  d E =-.525722E-52  mag=     3.0000
  in kB       6.76578     3.98887     4.98137    -0.19635    -2.44988    -0.18915
  largest force 90.1 meV/Å
point 4
DAV:  11    -0.343794043002E+03    0.43809E-06   -0.21138E-06  8216   0.196E-02
   1 F= -.34379404E+03 E0= -.34379404E+03  d E =-.513241E-65  mag=     3.0000
  in kB      10.18334    -0.09449     2.22544     0.09324    -2.47595     0.44835
  largest force 40.3 meV/Å
point 5
DAV:  14    -0.343794355280E+03   -0.29315E-07   -0.11587E-07  6632   0.405E-03
   1 F= -.34379436E+03 E0= -.34379436E+03  d E =-.437583E-67  mag=     3.0000
  in kB       7.27772    -0.97110     1.17467     0.03064    -2.40644     0.49475
  largest force 3.6 meV/Å
point 6
DAV:  14    -0.343794374336E+03    0.85602E-08   -0.65179E-08  6068   0.334E-03
   1 F= -.34379437E+03 E0= -.34379437E+03  d E =-.888529E-66  mag=     3.0000
  in kB       7.27637    -0.70560     1.39137     0.00773    -2.48167     0.45066
  largest force 2.8 meV/Å
point 7
DAV:  14    -0.343794374379E+03    0.13824E-09   -0.59129E-09  6002   0.105E-03
   1 F= -.34379437E+03 E0= -.34379437E+03  d E =-.261859E-65  mag=     3.0000
  in kB       7.27815    -0.70299     1.39320     0.00771    -2.48136     0.45104
  largest force 2.8 meV/Å
```

The last point's cell, positions and forces are:

```
  volume of cell :      358.29
      direct lattice vectors                 reciprocal lattice vectors
     0.000000000  0.000000000  4.757480300     0.000000000 -0.000000000  0.210195300
     9.278629300  0.000000000  0.000000000     0.107774540  0.061601422 -0.000000000
    -4.639314600  8.116695600  0.000000000     0.000000000  0.123202846  0.000000000

 POSITION                                       TOTAL-FORCE (eV/Angst)
 -----------------------------------------------------------------------------------
     -2.30293      7.02438      4.54946         0.000780     -0.000200      0.000305
      6.94225      1.09232      0.20802        -0.000780      0.000200     -0.000305
     -0.22862      2.57259      4.55823        -0.000353      0.000915     -0.000154
      2.52972      6.63459      4.57879        -0.000900     -0.000408     -0.000008
      2.10960      1.48211      0.17869         0.000900      0.000408      0.000008
      4.86794      5.54410      0.19925         0.000353     -0.000915      0.000154
      0.93789      8.02495      3.34731        -0.000627     -0.000088     -0.000687
      1.76657      3.26415      3.32367        -0.000185      0.000039      0.000007
      2.87275      4.85254      1.43381         0.000185     -0.000039     -0.000007
      3.70143      0.09174      1.41017         0.000627      0.000088      0.000687
     -2.71579      4.93657      3.33078        -0.000089     -0.000155      0.000084
      7.35511      3.18012      1.42670         0.000089      0.000155     -0.000084
     -1.12691      7.13796      0.58490        -0.001621     -0.000270     -0.000092
      5.53969      4.57753      4.15648         0.000276      0.000756     -0.000773
     -0.90038      3.53917      0.60100        -0.000276     -0.000756      0.000773
      5.76622      0.97874      4.17258         0.001621      0.000270      0.000092
      2.59921      2.55234      4.13643        -0.001664     -0.000402      0.000145
      2.04010      5.56436      0.62105         0.001664      0.000402     -0.000145
      2.98866      1.23140      1.26760        -0.000460     -0.000316     -0.000221
     -2.08729      6.12869      3.46175        -0.000550     -0.000537      0.000944
      6.72660      1.98801      1.29573         0.000550      0.000537     -0.000944
      1.65065      6.88529      3.48988         0.000460      0.000316      0.000221
      0.42303      3.20572      3.46245         0.001834      0.000167      0.000374
      4.21629      4.91098      1.29503        -0.001834     -0.000167     -0.000374
      1.81974      0.23766      4.06688        -0.000868     -0.000412      0.000761
      3.93380      6.41277      4.09015         0.000397      0.001165      0.000660
      8.15220      1.46194      4.08500         0.000367      0.000256      0.000257
     -3.51289      6.65475      0.67248        -0.000367     -0.000256     -0.000257
      0.70551      1.70392      0.66733        -0.000397     -0.001165     -0.000660
      2.81958      7.87903      0.69060         0.000868      0.000412     -0.000761
      4.63931      0.00000      2.37874        -0.000000     -0.000000      0.000000
     -2.31966      4.05835      2.37874        -0.000000      0.000000     -0.000000
      2.31966      4.05835      2.37874        -0.000000      0.000000      0.000000
      0.00000      0.00000      0.00000        -0.000000     -0.000000      0.000000
      4.64868      2.70114      2.75796        -0.002221     -0.000142     -0.001628
     -0.00937      5.41555      1.99952         0.002221      0.000142      0.001628
 -----------------------------------------------------------------------------------
    total drift:                               -0.000000      0.000000      0.000000
```

Strain 2 is ε₃ = 1%, ε₄ = 1.5%.

```
point 1
DAV:  21    -0.343737006793E+03   -0.13673E-05   -0.26319E-06  8946   0.190E-02
   1 F= -.34373701E+03 E0= -.34373701E+03  d E =-.402532E-48  mag=     3.0000
  in kB     -14.62246   -21.08469   -29.98401     0.48535   -22.95650    -0.01616
  largest force 367.7 meV/Å
point 2
DAV:  13    -0.343768255518E+03    0.66510E-06   -0.82375E-06 11848   0.226E-02
   1 F= -.34376826E+03 E0= -.34376826E+03  d E =-.738068E-31  mag=     3.0000
  in kB      -8.10433   -11.21549   -12.64423     1.67249    -7.72542     0.99372
  largest force 206.0 meV/Å
point 3
DAV:  11    -0.343767847882E+03    0.38295E-06   -0.25805E-06  9024   0.217E-02
   1 F= -.34376785E+03 E0= -.34376785E+03  d E =-.123424E-28  mag=     3.0000
  in kB      -4.75161   -13.81371   -11.07211    -0.54334   -11.54445    -2.04165
  largest force 188.0 meV/Å
point 4
DAV:  11    -0.343773111815E+03    0.34771E-06   -0.26958E-06  8544   0.205E-02
   1 F= -.34377311E+03 E0= -.34377311E+03  d E =-.151628E-27  mag=     3.0000
  in kB      -7.21128   -11.56478   -13.16829     1.34247    -9.76364     0.51445
  largest force 44.0 meV/Å
point 5
DAV:  14    -0.343774841664E+03   -0.48276E-07   -0.41695E-07  6904   0.826E-03
   1 F= -.34377484E+03 E0= -.34377484E+03  d E =-.100002E-23  mag=     3.0000
  in kB      -7.14133   -12.80414   -14.14907     0.60306   -10.92423     0.13651
  largest force 17.1 meV/Å
point 6
DAV:  14    -0.343774999357E+03   -0.53515E-08   -0.13624E-07  6268   0.505E-03
   1 F= -.34377500E+03 E0= -.34377500E+03  d E =-.208045E-22  mag=     3.0000
  in kB      -7.59076   -13.66521   -14.42696     0.42046   -11.08676     0.00552
  largest force 3.9 meV/Å
point 7
DAV:  14    -0.343775034578E+03   -0.16164E-07   -0.21268E-07  6160   0.639E-03
   1 F= -.34377503E+03 E0= -.34377503E+03  d E =-.452098E-22  mag=     3.0000
  in kB      -8.14442   -14.29954   -14.90829     0.35951   -11.13959     0.00962
  largest force 3.5 meV/Å
point 8
DAV:  14    -0.343775028859E+03   -0.53842E-08   -0.91530E-08  6084   0.409E-03
   1 F= -.34377503E+03 E0= -.34377503E+03  d E =-.746728E-20  mag=     3.0000
  in kB      -7.83959   -13.91396   -14.63887     0.38571   -11.12934     0.01936
  largest force 2.7 meV/Å
point 9
DAV:  14    -0.343775028888E+03    0.49840E-09   -0.90006E-09  6032   0.129E-03
   1 F= -.34377503E+03 E0= -.34377503E+03  d E =-.107094E-18  mag=     3.0000
  in kB      -7.83595   -13.91017   -14.63668     0.38580   -11.12915     0.01938
  largest force 1.8 meV/Å
```

The last point's cell, positions and forces are:

```
  volume of cell :      365.51
      direct lattice vectors                 reciprocal lattice vectors
     0.000000000  0.035681100  4.805055100     0.000000000 -0.001560943  0.208125750
     9.372352800  0.000000000  0.000000000     0.106696794  0.061604854 -0.000457462
    -4.686176400  8.116695600  0.060875200    -0.000000000  0.123209708 -0.000914924

 POSITION                                       TOTAL-FORCE (eV/Angst)
 -----------------------------------------------------------------------------------
     -2.33865      7.01629      4.68940        -0.000022     -0.000227      0.000065
      7.02483      1.13609      0.17653         0.000022      0.000227     -0.000065
     -0.19998      2.62928      4.66673         0.000016     -0.000145     -0.000150
      2.54738      6.69819      4.68061         0.000151      0.000116     -0.000117
      2.13880      1.45419      0.18532        -0.000151     -0.000116      0.000117
      4.88616      5.52309      0.19920        -0.000016      0.000145      0.000150
      0.96131      8.07494      3.41989        -0.000062     -0.000165     -0.000048
      1.79401      3.29553      3.39476        -0.000040      0.000025      0.000183
      2.89217      4.85685      1.47118         0.000040     -0.000025     -0.000183
      3.72487      0.07743      1.44604         0.000062      0.000165      0.000048
     -2.75058      4.95389      3.39306        -0.000123      0.000101      0.000162
      7.43675      3.19849      1.47287         0.000123     -0.000101     -0.000162
     -1.18319      7.10081      0.71690         0.000309      0.000593     -0.000703
      5.54679      4.61664      4.16271         0.001255     -0.000474      0.000734
     -0.86062      3.53574      0.70322        -0.001255      0.000474     -0.000734
      5.86937      1.05156      4.14903        -0.000309     -0.000593      0.000703
      2.62597      2.54495      4.16886        -0.000326      0.001407      0.001044
      2.06020      5.60743      0.69707         0.000326     -0.001407     -0.001044
      3.02563      1.22197      1.27274        -0.000422      0.000083      0.000759
     -2.08562      6.11935      3.60216        -0.000546      0.000555     -0.000884
      6.77180      2.03302      1.26377         0.000546     -0.000555      0.000884
      1.66054      6.93041      3.59319         0.000422     -0.000083     -0.000759
      0.45396      3.29543      3.58776        -0.000180     -0.000192     -0.000589
      4.23222      4.85694      1.27817         0.000180      0.000192      0.000589
      1.84171      0.23701      4.13879        -0.000389      0.000784      0.000054
      3.95142      6.46602      4.18144         0.000470     -0.001007     -0.000123
      8.26485      1.54260      4.15005        -0.000470     -0.000285      0.000027
     -3.57867      6.60978      0.71588         0.000470      0.000285     -0.000027
      0.73476      1.68635      0.68449        -0.000470      0.001007      0.000123
      2.84447      7.91536      0.72714         0.000389     -0.000784     -0.000054
      4.68618      0.01784      2.40253        -0.000000      0.000000     -0.000000
     -2.34309      4.07619      2.43297        -0.000000      0.000000      0.000000
      2.34309      4.07619      2.43297        -0.000000      0.000000      0.000000
      0.00000      0.00000      0.00000         0.000000      0.000000      0.000000
      4.67886      2.72629      2.74657         0.000636      0.000844      0.001243
      0.00732      5.42609      2.11936        -0.000636     -0.000844     -0.001243
 -----------------------------------------------------------------------------------
    total drift:                               -0.000000      0.000000      0.000000
```

Strain 2 reversed is ε₃ = −1%, ε₄ = −1.5%.

```
point 1
DAV:  20    -0.343738540330E+03   -0.17986E-05   -0.39850E-06 10512   0.372E-02
   1 F= -.34373854E+03 E0= -.34373854E+03  d E =-.243343E-18  mag=     3.0001
  in kB       4.80235    12.09388    21.04211    -0.55885    24.47594    -0.02084
  largest force 431.0 meV/Å
point 2
DAV:  13    -0.343756158381E+03   -0.61971E-06   -0.88312E-06 10922   0.236E-02
   1 F= -.34375616E+03 E0= -.34375616E+03  d E =-.170053E-17  mag=     3.0000
  in kB     -10.14805    -2.29658    -1.33773    -4.45737     7.59434     0.79547
  largest force 346.7 meV/Å
point 3
DAV:  13    -0.343773419792E+03   -0.32290E-06   -0.92215E-06 11576   0.271E-02
   1 F= -.34377342E+03 E0= -.34377342E+03  d E =-.549947E-53  mag=     3.0000
  in kB       0.65452     6.93793     4.74564     0.16626     9.48761    -0.79552
  largest force 132.2 meV/Å
point 4
DAV:  10    -0.343777369646E+03   -0.26514E-07   -0.49636E-06 10030   0.182E-02
   1 F= -.34377737E+03 E0= -.34377737E+03  d E =-.831870E-59  mag=     3.0000
  in kB      -1.58790     5.90705     6.46179    -0.98803    12.03944     0.25019
  largest force 22.2 meV/Å
point 5
DAV:  14    -0.343777515999E+03   -0.53384E-07   -0.28486E-07  6858   0.759E-03
   1 F= -.34377752E+03 E0= -.34377752E+03  d E =-.106199E-61  mag=     3.0000
  in kB      -2.98891     3.95416     4.79081    -1.14659    11.67300    -0.17964
  largest force 21.7 meV/Å
point 6
DAV:  14    -0.343777661894E+03    0.93496E-09   -0.15597E-07  6464   0.554E-03
   1 F= -.34377766E+03 E0= -.34377766E+03  d E =-.809419E-58  mag=     3.0000
  in kB      -1.90851     5.08124     5.21221    -1.24923    10.95450     0.08530
  largest force 15.2 meV/Å
point 7
DAV:  14    -0.343777729880E+03   -0.38890E-08   -0.97020E-08  6274   0.417E-03
   1 F= -.34377773E+03 E0= -.34377773E+03  d E =-.763175E-61  mag=     3.0000
  in kB      -1.94988     5.14106     5.33213    -0.97598    11.22382    -0.01073
  largest force 7.4 meV/Å
point 8
DAV:  14    -0.343777740765E+03   -0.14275E-07   -0.11267E-07  6008   0.438E-03
   1 F= -.34377774E+03 E0= -.34377774E+03  d E =-.342305E-61  mag=     3.0000
  in kB      -2.13068     4.93689     5.29725    -1.06579    11.31881    -0.01389
  largest force 2.5 meV/Å
point 9
DAV:  14    -0.343777740813E+03   -0.22228E-08   -0.11461E-08  5990   0.142E-03
   1 F= -.34377774E+03 E0= -.34377774E+03  d E =-.132431E-61  mag=     3.0000
  in kB      -2.13142     4.93551     5.29801    -1.06550    11.31844    -0.01417
  largest force 1.6 meV/Å
```

The last point's cell, positions and forces are:

```
  volume of cell :      358.27
      direct lattice vectors                 reciprocal lattice vectors
     0.000000000 -0.035681100  4.709905500    -0.000000000  0.001592479  0.212330549
     9.372352800  0.000000000  0.000000000     0.106696794  0.061604923  0.000466704
    -4.686176400  8.116695600 -0.060875200    -0.000000000  0.123209847  0.000933408

 POSITION                                       TOTAL-FORCE (eV/Angst)
 -----------------------------------------------------------------------------------
     -2.35523      6.99326      4.46427        -0.000473      0.000547      0.000222
      7.04140      1.08776      0.18476         0.000473     -0.000547     -0.000222
     -0.21309      2.53394      4.48835         0.000322     -0.000555     -0.000016
      2.55975      6.59576      4.47453         0.000270      0.000108      0.000335
      2.12643      1.48526      0.17450        -0.000270     -0.000108     -0.000335
      4.89927      5.54708      0.16068        -0.000322      0.000555      0.000016
      0.96421      7.99612      3.23781         0.000204     -0.000701     -0.000070
      1.78882      3.23487      3.26290         0.000062     -0.000277      0.000077
      2.89735      4.84615      1.38613        -0.000062      0.000277     -0.000077
      3.72196      0.08489      1.41122        -0.000204      0.000701      0.000070
     -2.75858      4.91286      3.26336        -0.000407      0.000534      0.000518
      7.44476      3.16815      1.38567         0.000407     -0.000534     -0.000518
     -1.18186      7.12362      0.54841        -0.000737     -0.000972      0.000234
      5.58872      4.54653      4.08394         0.000070     -0.000141     -0.000775
     -0.90254      3.53449      0.56509        -0.000070      0.000141      0.000775
      5.86804      0.95739      4.10062         0.000737      0.000972     -0.000234
      2.61716      2.51786      4.07849        -0.000419     -0.000368     -0.000592
      2.06902      5.56315      0.57054         0.000419      0.000368      0.000592
      3.01996      1.23341      1.25933         0.000850      0.000333      0.000524
     -2.13941      6.10622      3.37894         0.000168     -0.001351     -0.000842
      6.82558      1.97479      1.27009        -0.000168      0.001351      0.000842
      1.66622      6.84760      3.38970        -0.000850     -0.000333     -0.000524
      0.44372      3.16912      3.39705         0.000421      0.000143     -0.000430
      4.24246      4.91190      1.25198        -0.000421     -0.000143      0.000430
      1.82810      0.20287      4.03055         0.000247     -0.001358     -0.000564
      3.96736      6.37012      3.98914        -0.000112     -0.000756     -0.000610
      8.26351      1.41602      4.01965         0.000182     -0.000576     -0.000764
     -3.57733      6.66499      0.62938        -0.000182      0.000576      0.000764
      0.71881      1.71089      0.65989         0.000112      0.000756      0.000610
      2.85808      7.87814      0.61848        -0.000247      0.001358      0.000564
      4.68618     -0.01784      2.35495         0.000000     -0.000000      0.000000
     -2.34309      4.04051      2.32452         0.000000     -0.000000      0.000000
      2.34309      4.04051      2.32452         0.000000     -0.000000      0.000000
      0.00000      0.00000      0.00000         0.000000     -0.000000      0.000000
      4.69413      2.68402      2.71297         0.000422      0.000648     -0.000899
     -0.00796      5.39700      1.93606        -0.000422     -0.000648      0.000899
 -----------------------------------------------------------------------------------
    total drift:                                0.000000     -0.000000     -0.000000
```

### From the stresses to their changes

With a finite basis, VASP's normal stresses carry an offset, which its energies don't, and which falls as one over the volume. It can be read from any strain that changes the volume, provided that both its cells settled and stayed in the same state. Between the two signs, Simpson's rule gives the work per volume as (σ₊ + 4σ₀ + σ₋)·ε/3, and the excess of that over the rise in energy per volume, divided by the change in relative volume, is the offset.

| strain | work (MPa) | rise in energy (MPa) | change in relative volume | offset (GPa) |
| --- | --- | --- | --- | --- |
| 1 | 10.42 | 1.34 | 0.020 | 0.454 |
| 2 | 10.06 | 1.20 | 0.020 | 0.443 |

Their median, 0.448 GPa, times the unstrained volume over the cell's own, is taken off every normal stress from here on. The values span 0.010 GPa. That leaves the unstrained cell with a stress of 0.096 0.096 0.080 0.000 0.000 0.000 GPa.

Strain 1. Less the offset, the relaxed stress is 1.230 0.474 0.669 -0.201 0.050 -0.005 GPa, and the opposite strain's -1.181 -0.383 -0.592 0.248 -0.045 -0.001. Half their difference is 1.205 0.428 0.631 -0.225 0.047 -0.002 GPa. From the first points, with the atoms clamped, it is 3.814 1.071 1.313 -0.229 0.034 0.000 GPa. The atoms relaxed away from where the strain put them. Taking half the difference between the two signs, the root mean square and the largest shift of each element are, in mÅ: B 25.0 and 40.6; O 35.1 and 72.1; Mn 0.0 and 0.0; Ag 30.4 and 30.4.

Strain 2. Less the offset, the relaxed stress is 0.340 0.947 1.020 1.113 -0.002 -0.039 GPa, and the opposite strain's -0.240 -0.946 -0.983 -1.132 0.001 0.107. Half their difference is 0.290 0.947 1.001 1.122 -0.002 -0.073 GPa. From the first points, with the atoms clamped, it is 0.976 1.663 2.556 2.372 0.000 -0.052 GPa. The atoms relaxed away from where the strain put them. Taking half the difference between the two signs, the root mean square and the largest shift of each element are, in mÅ: B 19.8 and 28.3; O 31.5 and 52.0; Mn 0.0 and 0.0; Ag 31.8 and 31.8.

### Checks

The energies give a second estimate of each strain's stiffness, ε·Cε/|ε|², which owes nothing to the stresses. It can be much noisier, since the number of plane waves changes in steps with the cell, and so is only a check against gross errors. The sag is the work done on a cell, by the trapezoid rule, less its rise in energy, as a mean over the two signs. It is near zero if the response is linear, and large if the atoms or electrons fell into another state.

| strain | stiffness from the stresses (GPa) | from the energies (GPa) | mean sag (meV/atom) | largest shift of an atom (mÅ) | largest stress that the fit misses (GPa) |
| --- | --- | --- | --- | --- | --- |
| 1 | 120.5 | 121.0 | -0.002 | 77.9 | 0.008 |
| 2 | 82.6 | 82.1 | 0.005 | 56.1 | 0.006 |

To test the k-mesh, strain 1's relaxed cells were calculated again on a 6×4×4 mesh, without relaxing further. Less the offset, the stress came out, in GPa, as:

```
strain 1          1.2314 0.4749 0.6693 -0.2009 0.0498 -0.0053
strain 1 reversed -1.1803 -0.3830 -0.5934 0.2480 -0.0451 -0.0008
```

Divided by the strain's smallest component, 1%, the change in half their difference moves a constant by at most 0.09 GPa.

To test the strain's size, strain 2 was repeated at half of it.

For ε₃ = 0.5%, ε₄ = 0.75%, the points were:

```
point 1
DAV:  21    -0.343788407681E+03   -0.14284E-05   -0.27154E-06  8960   0.193E-02
   1 F= -.34378841E+03 E0= -.34378841E+03  d E =-.899146E-18  mag=     3.0000
  in kB     -10.16774   -13.50146   -17.81956     0.25137   -11.66435    -0.00333
  largest force 191.6 meV/Å
point 2
DAV:  11    -0.343796936159E+03    0.10049E-05   -0.52449E-06 10794   0.249E-02
   1 F= -.34379694E+03 E0= -.34379694E+03  d E =-.122108E-18  mag=     3.0000
  in kB      -6.26323    -8.34414    -8.64360     0.98743    -4.12769     0.14347
  largest force 59.3 meV/Å
point 3
DAV:  10    -0.343797879089E+03   -0.19605E-06   -0.34007E-06  8922   0.149E-02
   1 F= -.34379788E+03 E0= -.34379788E+03  d E =-.543154E-34  mag=     3.0000
  in kB      -5.93810    -9.73941    -9.24669    -0.04197    -5.61633    -0.28254
  largest force 32.8 meV/Å
point 4
DAV:   9    -0.343798176499E+03    0.37740E-06   -0.14727E-06  8056   0.151E-02
   1 F= -.34379818E+03 E0= -.34379818E+03  d E =-.652845E-45  mag=     3.0000
  in kB      -6.84858   -10.02700   -10.33803     0.15465    -5.81049     0.14276
  largest force 14.9 meV/Å
point 5
DAV:  14    -0.343798207604E+03   -0.58644E-08   -0.12541E-07  6368   0.468E-03
   1 F= -.34379821E+03 E0= -.34379821E+03  d E =-.259577E-37  mag=     3.0000
  in kB      -6.89386    -9.93620   -10.33427     0.40435    -5.50066     0.05053
  largest force 10.7 meV/Å
point 6
DAV:  14    -0.343798237489E+03   -0.10521E-07   -0.13548E-07  6172   0.479E-03
   1 F= -.34379824E+03 E0= -.34379824E+03  d E =-.429832E-30  mag=     3.0000
  in kB      -6.52373    -9.77361    -9.86978     0.25848    -5.59486    -0.08983
  largest force 8.4 meV/Å
point 7
DAV:  14    -0.343798249945E+03    0.36162E-08   -0.70131E-08  6116   0.349E-03
   1 F= -.34379825E+03 E0= -.34379825E+03  d E =-.189132E-30  mag=     3.0000
  in kB      -6.65231    -9.86084    -9.98600     0.21981    -5.62162     0.00979
  largest force 2.9 meV/Å
point 8
DAV:  14    -0.343798249970E+03   -0.88403E-09   -0.10625E-08  6050   0.128E-03
   1 F= -.34379825E+03 E0= -.34379825E+03  d E =-.398452E-30  mag=     3.0000
  in kB      -6.65219    -9.86060    -9.98474     0.21983    -5.62163     0.01008
  largest force 2.5 meV/Å
```

For ε₃ = −0.5%, ε₄ = −0.75%, the points were:

```
point 1
DAV:  21    -0.343790624115E+03   -0.14004E-05   -0.30093E-06  8880   0.195E-02
   1 F= -.34379062E+03 E0= -.34379062E+03  d E =-.281100E-20  mag=     3.0001
  in kB      -0.49562     3.04116     7.65224    -0.26882    12.03859    -0.00434
  largest force 207.0 meV/Å
point 2
DAV:  11    -0.343797793693E+03    0.14395E-05   -0.49018E-06 10022   0.236E-02
   1 F= -.34379779E+03 E0= -.34379779E+03  d E =-.178860E-11  mag=     3.0000
  in kB      -5.36237    -2.02683    -1.58476    -1.57302     4.07612     0.18790
  largest force 112.2 meV/Å
point 3
DAV:  10    -0.343799690907E+03   -0.79272E-07   -0.81940E-06 11922   0.233E-02
   1 F= -.34379969E+03 E0= -.34379969E+03  d E =-.208758E-61  mag=     3.0000
  in kB      -3.53248    -0.15803    -0.39676     0.03563     5.30945    -0.25068
  largest force 41.0 meV/Å
point 4
DAV:   8    -0.343800032516E+03   -0.63010E-07   -0.12767E-05 14120   0.209E-02
   1 F= -.34380003E+03 E0= -.34380003E+03  d E =-.292198E-57  mag=     3.0000
  in kB      -2.91582     0.65087     0.85733    -0.40163     5.77911     0.14365
  largest force 10.4 meV/Å
point 5
DAV:  14    -0.343800069344E+03   -0.57771E-08   -0.14679E-07  6466   0.506E-03
   1 F= -.34380007E+03 E0= -.34380007E+03  d E =-.352150E-56  mag=     3.0000
  in kB      -3.25821    -0.00855     0.51604    -0.59548     5.71935     0.00630
  largest force 12.8 meV/Å
point 6
DAV:  14    -0.343800129098E+03   -0.16007E-09   -0.10214E-07  6038   0.413E-03
   1 F= -.34380013E+03 E0= -.34380013E+03  d E =-.662635E-55  mag=     3.0000
  in kB      -3.54943    -0.12460     0.16599    -0.43687     5.63659    -0.01404
  largest force 2.0 meV/Å
point 7
DAV:  14    -0.343800129147E+03   -0.40345E-08   -0.77319E-09  6050   0.116E-03
   1 F= -.34380013E+03 E0= -.34380013E+03  d E =-.326958E-54  mag=     3.0000
  in kB      -3.55412    -0.12893     0.16126    -0.43654     5.63717    -0.01399
  largest force 2.4 meV/Å
```

Less the offset, the relaxed stress is 0.219 0.540 0.552 0.562 -0.001 -0.022 GPa, and the opposite strain's -0.095 -0.438 -0.467 -0.564 0.001 0.044. Half their difference is 0.157 0.489 0.510 0.563 -0.001 -0.033 GPa. Doubled, that is 0.314 0.978 1.019 1.126 -0.002 -0.066 GPa, against the whole strain's 0.290 0.947 1.001 1.122 -0.002 -0.073. The difference has a part of 0.0244 GPa that is common to the three normal stresses, and at most 0.0069 GPa besides. The first is read as noise in the pressure, which any strain would have, and over a normal strain of 1% it is 2.44 GPa in a constant. The second holds noise as well as any curvature, and over the whole strain's smallest component, 1%, it is 0.69 GPa.

### The tensor

A least-squares fit of a tensor with the crystal's symmetry to all these stresses has 3 to spare. It leaves at most 0.83 GPa unexplained in a constant, and a standard deviation of 0.68 GPa. With the atoms relaxed it is, in GPa:

```
   120.5     42.8     62.2    -22.0      4.8      0.0
    42.8    120.5     62.2     22.0     -4.8      0.0
    62.2     62.2    100.1      0.0      0.0      0.0
   -22.0     22.0      0.0     74.8      0.0     -4.8
     4.8     -4.8      0.0      0.0     74.8    -22.0
     0.0      0.0      0.0     -4.8    -22.0     38.9
```

With the atoms clamped it is:

```
   381.4    107.1    131.7    -22.9      3.5      0.0
   107.1    381.4    131.7     22.9     -3.5      0.0
   131.7    131.7    255.6      0.0      0.0      0.0
   -22.9     22.9      0.0    158.1      0.0     -3.5
     3.5     -3.5      0.0      0.0    158.1    -22.9
     0.0      0.0      0.0     -3.5    -22.9    137.1
```

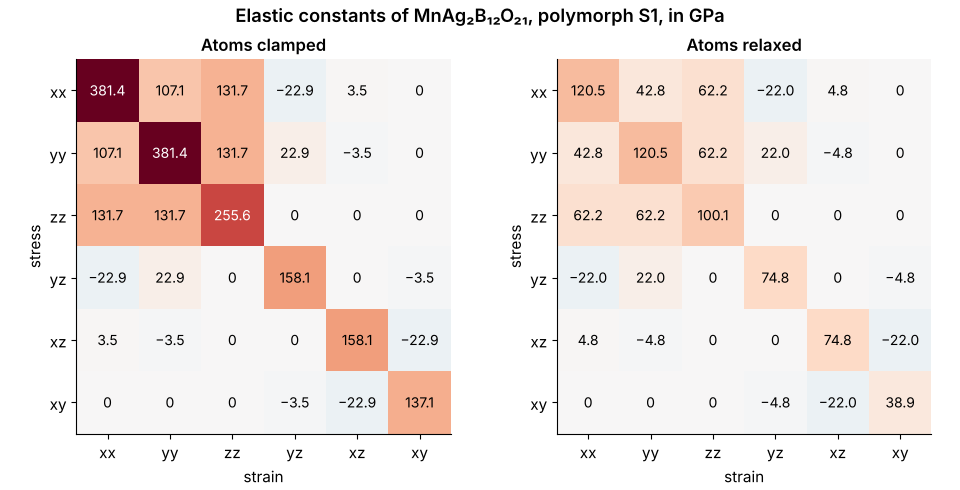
The elastic constants of polymorph S1 in GPa, with the atoms carried along by the strain (left) and after they relax (right). The atoms' own relaxation lowers the six diagonal constants by 53 to 72%.

The error bar of a constant is taken as the root of the summed squares of the fit's scatter, the change with the mesh and the change with the size of the strain, which is √(0.68² + 0.09² + 0.69²) = 0.97 GPa. A constant with an index of 1, 2 or 3 also has the noise in the pressure, which makes √(0.97² + 2.44²) = 2.63 GPa. It covers those alone, as far as the runs here test them. It leaves out the cutoff, the Fourier grids, the limit on forces, the stress left in the unstrained cell, the functional's error and the effect of temperature.

A crystal is mechanically stable if every strain costs energy, which needs all six eigenvalues to be positive in Kelvin's form, where each shear's row and column is multiplied by √2. They are 38.2, 56.1, 56.1, 171.3, 171.3 and 225.3 GPa. It is mechanically stable, since the tensor's least eigenvalue is 38.2 GPa, for a strain in the proportions ε₁ = −0.5, ε₂ = −0.5, ε₃ = 1. This tests uniform strains only. The atoms relax within each strained cell's own size and symmetry, so an unstable vibration need not show.

### A polycrystal's moduli

The compliance is the tensor's inverse. In 1/TPa it is:

```
   13.61    -1.97    -7.23     4.58    -1.00     0.00
   -1.97    13.61    -7.23    -4.58     1.00     0.00
   -7.23    -7.23    18.98     0.00     0.00     0.00
    4.58    -4.58     0.00    16.19     0.00     2.00
   -1.00     1.00     0.00     0.00    16.19     9.16
    0.00     0.00     0.00     2.00     9.16    31.16
```

Voigt's bound gives every grain the same strain. With A = C₁₁ + C₂₂ + C₃₃ = 341.2, B = C₁₂ + C₁₃ + C₂₃ = 167.3 and D = C₄₄ + C₅₅ + C₆₆ = 188.5 GPa, the bulk modulus is (A + 2B)/9 = 75.1 GPa and the shear modulus (A − B + 3D)/15 = 49.3 GPa. Reuss's bound gives every grain the same stress. The same sums of the compliance are A′ = 46.19, B′ = -16.44 and D′ = 63.54 per TPa, so the bulk modulus is 1/(A′ + 2B′) = 75.1 GPa and the shear modulus 15/(4A′ − 4B′ + 3D′) = 34.0 GPa.

Hill's means of the two bounds are K = 75.1 GPa and G = 41.7 GPa. Young's modulus is then 9KG/(3K + G) = 105.5 GPa, and Poisson's ratio (3K − 2G)/(6K + 2G) = 0.266. The universal index of anisotropy comes from the ratios of the bounds, as 5 × 49.299/34.003 + 75.087/75.085 − 6 = 2.25, where an isotropic solid has 0. The bounds are so far apart that the means are only a rough guide.

Pugh's ratio K/G is 1.80. The larger it is, the more easily the crystal shears for its resistance to compression.

### How it depends on direction

Written with four indices, C_ijkl is the entry of Voigt's matrix, and S_ijkl is that of the compliance above, halved for each of its two pairs of indices that is a shear. Along a unit vector n, Young's modulus is 1/(S_ijkl n_i n_j n_k n_l), and the linear compressibility, by which a pressure shortens that direction, is S_ijkk n_i n_j. The shear modulus and Poisson's ratio also depend on a second direction at right angles, so the table has their ranges. The squares of the three sound speeds are the eigenvalues of C_ijkl n_j n_l over the density. The directions are those of the conventional cell.

| direction | Young's modulus (GPa) | linear compressibility (1/TPa) | shear modulus (GPa) | Poisson's ratio | sound speeds (km/s) |
| --- | --- | --- | --- | --- | --- |
| [1 0 0] | 73.5 | 4.40 | 28.2 to 84.4 | 0.08 to 0.59 | 2.90, 5.01, 5.99 |
| [0 0 1] | 52.7 | 4.52 | 61.8 | 0.38 | 4.71, 4.71, 5.44 |
| [1 −1 0] | 73.5 | 4.40 | 31.8 to 62.8 | 0.14 to 0.53 | 3.36, 4.44, 6.19 |
| [1 0 1] | 110.7 | 4.42 | 26.0 to 35.0 | 0.16 to 0.35 | 3.13, 3.44, 6.97 |
| [1 0 −1] | 96.9 | 4.42 | 27.5 to 39.3 | 0.20 to 0.38 | 3.39, 3.68, 6.73 |
| [1 −1 1] | 71.1 | 4.41 | 39.2 to 48.7 | 0.25 to 0.43 | 3.95, 4.54, 5.79 |
| [1 −1 −1] | 105.2 | 4.41 | 28.3 to 34.5 | 0.12 to 0.42 | 2.94, 3.46, 7.01 |

Over all directions, given as Cartesian unit vectors, Young's modulus runs from 52.7 GPa along (0.00, 0.00, 1.00) to 180.3 GPa along (0.72, -0.35, 0.61), and the linear compressibility runs from 4.40 per TPa along (0.99, 0.11, 0.00) to 4.52 per TPa along (0.00, 0.00, 1.00). The shear modulus runs from 20.9 to 85.7 GPa, and Poisson's ratio from -0.12 to 0.66. For some directions of pull it widens sideways, with a negative Poisson's ratio.

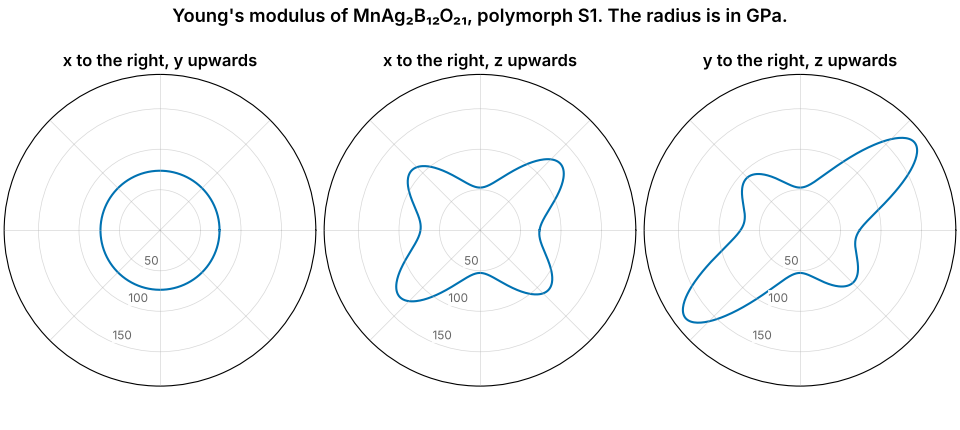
Young's modulus of polymorph S1 along each direction in the three Cartesian planes. An isotropic solid would give three equal circles. Over all directions, in these planes or not, it runs from 52.7 to 180.3 GPa.

### Sound and the Debye temperature

With the standard atomic masses, the cell's 736.37 u in 361.91 Å³ make a density ρ of 3.379 g/cm³. In a polycrystal the longitudinal speed is √((K + 4G/3)/ρ) = 6.218 km/s and the transverse √(G/ρ) = 3.511 km/s. With these as v_l and v_t, Debye's mean speed is v = [(2/v_t³ + 1/v_l³)/3]^(−1/3) = 3.905 km/s. Averaging the single crystal's own 1/v³ over directions gives 3.743 km/s instead. With 36 atoms in the cell, Debye's wave number is k_D = (6π² N/V)^(1/3) = 1.8060 per Å, and the Debye temperature is ħ k_D v/k_B = 539 K. It governs the lattice's heat capacity at low temperatures, and ignores the optical branches.

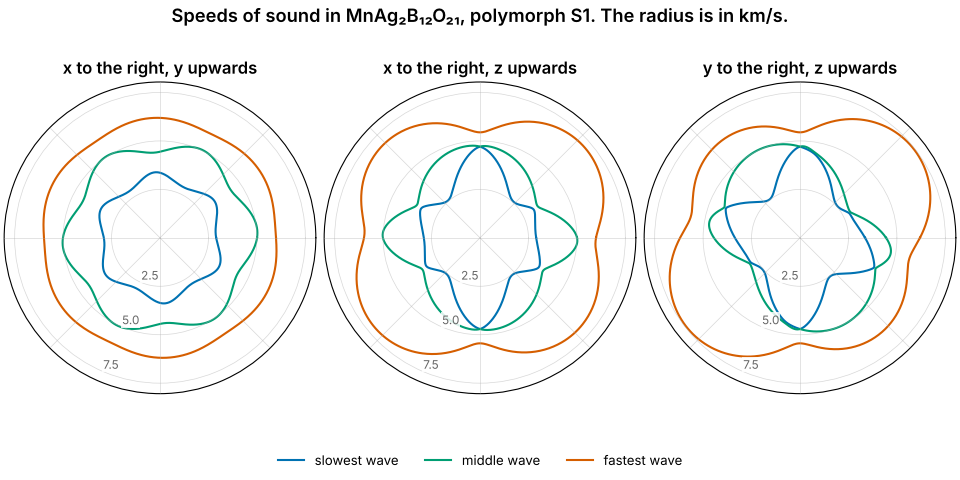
The phase speeds of the three sound waves of polymorph S1 along each direction in the three Cartesian planes. In these planes the slowest falls to 2.53 km/s, and the fastest reaches 7.45 km/s.

For error bars, the working above was repeated on 1,000 tensors. In each, every independent constant was shifted by a Gaussian draw with a standard deviation of 0.97 GPa. The noise in the pressure, 2.44 GPa, was drawn once for all the constants whose indices are both at most 3, and separately for each that has one such index. Half the range that holds the middle 68% of the results gives K = 75.1 ± 2.6 GPa, G = 41.7 ± 0.7 GPa, a Young's modulus of 105.5 ± 1.7 GPa, a Poisson's ratio of 0.266 ± 0.008, a longitudinal speed of 6.22 ± 0.07 km/s, a transverse speed of 3.51 ± 0.03 km/s and a Debye temperature of 539 ± 5 K. These leave out the uncertainty of Hill's mean itself, which the bounds put within ±0.0 GPa for K and ±7.6 GPa for G.

### Films

A film that is held to a substrate has an equal strain e in its plane and no stress on its faces. Its energy per volume is M e², where M is the plane's biaxial modulus, and its strain along the normal is proportional to e. The tensor gives these for the low-index planes:

| plane | biaxial modulus (GPa) | normal strain over e | energy at a misfit of 2% (meV/atom) |
| --- | --- | --- | --- |
| (1 0 0) | 114.7 | -0.98 | 2.9 |
| (0 0 1) | 86.0 | -1.24 | 2.2 |
| (1 1 0) | 126.2 | -0.88 | 3.2 |
| (1 0 1) | 133.6 | -0.82 | 3.4 |
| (1 0 −1) | 137.3 | -0.79 | 3.4 |
| (1 1 1) | 165.9 | -0.53 | 4.2 |
| (1 1 −1) | 174.5 | -0.45 | 4.4 |

### How far to trust it

These are the constants of a perfect crystal at 0 K without vibrations. Warming usually softens a crystal, and pores soften a polycrystal much more. No error bar here covers the functional's own error.

## Compression and biaxial strain of MnAg2B12O21, polymorph S1

The elastic constants hold for small strains. These calculations go further, to see how the crystal stiffens under pressure, which of its bonds give way, and what it would cost to hold it to a substrate. They also follow its gap.

### The set-up

The settings and the unstrained structure are those of the elastic constants: VASP with plane waves up to 600 eV and r²SCAN+rVV10 with a Hubbard U of 1.6 eV on Mn's d shell (fitted to HSE06's moment), in a cell of 36 atoms with a 4×3×3 k-mesh. There is no spin–orbit coupling. The spins are parallel, since no other order had been established for this structure in a cell of this size. Normal stresses first have the finite basis's offset taken off, which the strained cells put at 0.448 GPa, with tension positive, times the unstrained volume over the cell's own. The unstrained cell keeps a stress of 0.096 0.096 0.080 0.000 0.000 0.000 GPa, with tension positive and in the order xx, yy, zz, yz, xz, xy. All pressures, stresses and energies here are counted from the unstrained cell's. A gap is the least over the k-mesh and the two k-points at which an earlier k-mesh had its band edges, so an edge that moved elsewhere, or to another k-point that was equivalent before the strain, would be missed. That earlier run had no U, so the true gap may be smaller even at rest. The k-points are in the calculated cell's reciprocal vectors. A relaxation starts from a guess in the open learned potential PET-OMat, as far as that stays near the start, and DFT takes it to forces under 10 meV/Å, or 20 after eight points. One that doesn't get there may end by repeating its best geometry. For each point the listings have VASP's last cycle, its energy in eV and its stress, and then the largest force. The stress is in kbar, in the order xx, yy, zz, xy, yz, zx, and is positive in compression, so a tenth of the mean of the first three is a pressure in GPa. The unstrained cell's last point was:

```
DAV:  14    -0.343806526767E+03   -0.10077E-08   -0.19996E-08  3448   0.172E-03
   1 F= -.34380653E+03 E0= -.34380653E+03  d E =-.204655E-40  mag=     3.0000
  in kB      -5.44604    -5.44604    -5.28263    -0.00004    -0.00000    -0.00000
```

The levels, in eV, are:

```
on the mesh  k = 0.2500 0.3333 0.3333  spin 1  highest filled 2.4761  lowest empty 3.2159
on the mesh  k = 0.0000 0.0000 0.0000  spin 1  highest filled 2.3147  lowest empty 3.1710
at an edge   k = 0.2000 0.3333 0.3333  spin 1  highest filled 2.4709  lowest empty 3.2174
at an edge   k = 0.0000 0.0000 0.0000  spin 1  highest filled 2.3148  lowest empty 3.1709
at an edge   k = 0.2000 0.3333 0.3333  spin 2  highest filled 2.4530  lowest empty 4.3789
at an edge   k = 0.0000 0.0000 0.0000  spin 2  highest filled 2.2962  lowest empty 4.3072
```

The gap is 3.1709 − 2.4761 = 0.6948 eV.

### Under pressure

At each pressure the cell and the atoms relax to the least enthalpy, E + PV. The cell keeps its atoms and whatever symmetry it has, so a transition that needs a larger or less symmetric one would not show. Space groups are those found within 0.01 Å.

At a target of 2.00 GPa the points were:

```
point 1
DAV:  20    -0.343733970316E+03   -0.37278E-06   -0.22627E-06  5568   0.337E-02
   1 F= -.34373397E+03 E0= -.34373397E+03  d E =-.498819E-17  mag=     3.0000
  in kB      11.96698    11.96698    11.78957     0.00007     0.00000    -0.00000
  largest force 59.0 meV/Å
point 2
DAV:  12    -0.343766534488E+03    0.62527E-06   -0.83703E-06  7536   0.208E-02
   1 F= -.34376653E+03 E0= -.34376653E+03  d E =-.310910E-31  mag=     3.0000
  in kB      13.25432    13.25432    14.46813     0.00002    -0.00000     0.00000
  largest force 57.7 meV/Å
point 3
DAV:  10    -0.343760532990E+03    0.55685E-06   -0.79729E-06  6968   0.222E-02
   1 F= -.34376053E+03 E0= -.34376053E+03  d E =-.707354E-33  mag=     3.0000
  in kB      14.65657    14.65657    14.56397     0.00003     0.00000     0.00000
  largest force 9.5 meV/Å
```

The last point's cell, positions and forces are:

```
  volume of cell :      353.38
      direct lattice vectors                 reciprocal lattice vectors
     0.000000000  0.000000000  4.718539522     0.000000000 -0.000000000  0.211929983
     9.299297947  0.000000000  0.000000000     0.107534999  0.062085361 -0.000000000
    -4.649648973  8.053428259  0.000000000    -0.000000000  0.124170722  0.000000000

 POSITION                                       TOTAL-FORCE (eV/Angst)
 -----------------------------------------------------------------------------------
     -2.31405      6.98703      4.50726         0.003156     -0.001635      0.000065
      6.96370      1.06639      0.21128        -0.003156      0.001635     -0.000065
     -0.24428      2.55589      4.50726        -0.000163      0.003551      0.000065
      2.55832      6.56394      4.50726        -0.002994     -0.001916      0.000065
      2.09132      1.48949      0.21128         0.002994      0.001916     -0.000065
      4.89392      5.49754      0.21128         0.000163     -0.003551     -0.000065
      0.95215      7.95670      3.30930        -0.002113      0.000897     -0.001116
      1.76498      3.25049      3.30930         0.001834      0.001382     -0.001116
      2.88467      4.80293      1.40924        -0.001834     -0.001382      0.001116
      3.69750      0.09673      1.40924         0.002113     -0.000897      0.001116
     -2.71713      4.89966      3.30930         0.000280     -0.002279     -0.001116
      7.36678      3.15377      1.40924        -0.000280      0.002279      0.001116
     -1.12953      7.09396      0.56603         0.001870     -0.004123     -0.005993
      5.57878      4.52518      4.15251        -0.002636     -0.003681      0.005993
     -0.92914      3.52825      0.56603         0.002636      0.003681     -0.005993
      5.77917      0.95947      4.15251        -0.001870      0.004123      0.005993
      2.59099      2.56878      4.15251         0.004506     -0.000442      0.005993
      2.05866      5.48465      0.56603        -0.004506      0.000442     -0.005993
      2.96043      1.22367      1.30339        -0.005143      0.007098      0.003740
     -2.10971      6.10146      3.41515         0.003575      0.008003     -0.003740
      6.75935      1.95197      1.30339        -0.003575     -0.008003      0.003740
      1.68922      6.82976      3.41515         0.005143     -0.007098     -0.003740
      0.42048      3.17564      3.41515        -0.008718     -0.000905     -0.003740
      4.22917      4.87779      1.30339         0.008718      0.000905      0.003740
      1.81475      0.26104      4.03657        -0.003520      0.000453     -0.002669
      3.96834      6.35129      4.03657         0.002152      0.002822     -0.002669
      8.16585      1.44110      4.03657         0.001368     -0.003274     -0.002669
     -3.51620      6.61233      0.68197        -0.001368      0.003274      0.002669
      0.68131      1.70214      0.68197        -0.002152     -0.002822      0.002669
      2.83490      7.79239      0.68197         0.003520     -0.000453      0.002669
      4.64965      0.00000      2.35927        -0.000000      0.000000     -0.000000
     -2.32482      4.02671      2.35927        -0.000000      0.000000     -0.000000
      2.32482      4.02671      2.35927        -0.000000      0.000000     -0.000000
      0.00000      0.00000      0.00000        -0.000000      0.000000     -0.000000
      4.64965      2.68448      2.77350         0.000000      0.000000     -0.005015
      0.00000      5.36895      1.94504        -0.000000      0.000000      0.005015
 -----------------------------------------------------------------------------------
    total drift:                                0.000000     -0.000000      0.000000
```

The levels, in eV, are:

```
on the mesh  k = 0.2500 0.3333 0.3333  spin 1  highest filled 2.6825  lowest empty 3.5403
on the mesh  k = 0.0000 0.0000 0.0000  spin 1  highest filled 2.5364  lowest empty 3.4927
at an edge   k = 0.2000 0.3333 0.3333  spin 1  highest filled 2.6780  lowest empty 3.5407
at an edge   k = 0.0000 0.0000 0.0000  spin 1  highest filled 2.5362  lowest empty 3.4923
at an edge   k = 0.2000 0.3333 0.3333  spin 2  highest filled 2.6608  lowest empty 4.6007
at an edge   k = 0.0000 0.0000 0.0000  spin 2  highest filled 2.5195  lowest empty 4.5295
```

The gap is 3.4923 − 2.6825 = 0.8098 eV.

At a target of 7.00 GPa the points were:

```
point 1
DAV:  21    -0.343259666082E+03   -0.15081E-05   -0.19415E-06  5056   0.176E-02
   1 F= -.34325967E+03 E0= -.34325967E+03  d E =-.975786E-53  mag=     3.0000
  in kB      57.99510    57.99510    57.13398     0.00017     0.00000     0.00000
  largest force 102.7 meV/Å
point 2
DAV:  12    -0.343322671375E+03   -0.97208E-06   -0.10726E-05  6776   0.270E-02
   1 F= -.34332267E+03 E0= -.34332267E+03  d E =-.447427E-25  mag=     3.0000
  in kB      63.26861    63.26861    64.65851     0.00015    -0.00000    -0.00000
  largest force 44.3 meV/Å
point 3
DAV:   9    -0.343313956760E+03   -0.70847E-06   -0.39536E-06  6424   0.237E-02
   1 F= -.34331396E+03 E0= -.34331396E+03  d E =-.398137E-23  mag=     3.0000
  in kB      64.47240    64.47240    64.49798     0.00016     0.00000     0.00000
  largest force 22.7 meV/Å
point 4
DAV:   8    -0.343310936906E+03   -0.57975E-06   -0.47632E-06  6424   0.205E-02
   1 F= -.34331094E+03 E0= -.34331094E+03  d E =-.533352E-23  mag=     3.0000
  in kB      64.54549    64.54549    64.49005     0.00016    -0.00000    -0.00000
  largest force 8.1 meV/Å
```

The last point's cell, positions and forces are:

```
  volume of cell :      336.52
      direct lattice vectors                 reciprocal lattice vectors
     0.000000000  0.000000000  4.628142424    -0.000000000 -0.000000000  0.216069409
     9.163000018 -0.000000029  0.000000000     0.109134563  0.063008869 -0.000000000
    -4.581499984  7.935390805  0.000000000     0.000000000  0.126017738 -0.000000000

 POSITION                                       TOTAL-FORCE (eV/Angst)
 -----------------------------------------------------------------------------------
     -2.26297      6.93741      4.37315        -0.003049      0.001277      0.000643
      6.84447      0.99798      0.25499         0.003049     -0.001277     -0.000643
     -0.29499      2.50690      4.37315         0.000418     -0.003279      0.000643
      2.55796      6.42648      4.37315         0.002630      0.002002      0.000643
      2.02354      1.50891      0.25499        -0.002630     -0.002002     -0.000643
      4.87649      5.42849      0.25499        -0.000418      0.003279     -0.000643
      0.93427      7.82192      3.26052         0.000962      0.003217     -0.001509
      1.72535      3.21533      3.26052         0.002305     -0.002441     -0.001509
      2.85615      4.72006      1.36762        -0.002305      0.002441      0.001509
      3.64723      0.11347      1.36762        -0.000962     -0.003217      0.001509
     -2.65961      4.83353      3.26052        -0.003267     -0.000775     -0.001509
      7.24111      3.10186      1.36762         0.003267      0.000775      0.001509
     -1.05176      7.03834      0.46510         0.005703     -0.005379     -0.000697
      5.56950      4.43002      4.16304        -0.001807     -0.007628      0.000697
     -0.98800      3.50537      0.46510         0.001807      0.007628     -0.000697
      5.63326      0.89705      4.16304        -0.005703      0.005379      0.000697
      2.54174      2.60832      4.16304         0.007510      0.002249      0.000697
      2.03976      5.32707      0.46510        -0.007510     -0.002249     -0.000697
      2.86007      1.20436      1.34959        -0.000825      0.007879      0.001726
     -2.10846      6.06068      3.27855         0.006411      0.004654     -0.001726
      6.68996      1.87471      1.34959        -0.006411     -0.004654      0.001726
      1.72143      6.73103      3.27855         0.000825     -0.007879     -0.001726
      0.38702      3.07907      3.27855        -0.007236      0.003225     -0.001726
      4.19448      4.85632      1.34959         0.007236     -0.003225      0.001726
      1.77685      0.31986      3.92968         0.000204     -0.000338     -0.000046
      3.97008      6.23666      3.92968        -0.000394     -0.000008     -0.000046
      7.99757      1.37887      3.92968         0.000191      0.000345     -0.000046
     -3.41607      6.55652      0.69846        -0.000191     -0.000345      0.000046
      0.61142      1.69873      0.69846         0.000394      0.000008      0.000046
      2.80465      7.61554      0.69846        -0.000204      0.000338      0.000046
      4.58150     -0.00000      2.31407         0.000000     -0.000000     -0.000000
     -2.29075      3.96770      2.31407         0.000000     -0.000000     -0.000000
      2.29075      3.96770      2.31407         0.000000     -0.000000     -0.000000
      0.00000      0.00000      0.00000         0.000000     -0.000000     -0.000000
      4.58150      2.64513      2.77290        -0.000000      0.000000     -0.001573
      0.00000      5.29026      1.85524         0.000000     -0.000000      0.001573
 -----------------------------------------------------------------------------------
    total drift:                                0.000000     -0.000000      0.000000
```

The levels, in eV, are:

```
on the mesh  k = 0.2500 0.3333 0.3333  spin 1  highest filled 3.1239  lowest empty 4.2223
on the mesh  k = 0.0000 0.0000 0.0000  spin 1  highest filled 2.9926  lowest empty 4.1686
at an edge   k = 0.2000 0.3333 0.3333  spin 1  highest filled 3.1212  lowest empty 4.2216
at an edge   k = 0.0000 0.0000 0.0000  spin 1  highest filled 2.9926  lowest empty 4.1686
at an edge   k = 0.2000 0.3333 0.3333  spin 2  highest filled 3.1061  lowest empty 5.0801
at an edge   k = 0.0000 0.0000 0.0000  spin 2  highest filled 2.9803  lowest empty 5.0089
```

The gap is 4.1686 − 3.1239 = 1.0447 eV.

At a target of 10.00 GPa the points were:

```
point 1
DAV:  20    -0.342846361600E+03   -0.39533E-06   -0.82593E-06  7808   0.394E-02
   1 F= -.34284636E+03 E0= -.34284636E+03  d E =-.104129-104  mag=     3.0000
  in kB      86.21254    86.21254    85.11858     0.00018     0.00000     0.00000
  largest force 119.9 meV/Å
point 2
DAV:  13    -0.342904837610E+03   -0.74280E-06   -0.59358E-06  6104   0.236E-02
   1 F= -.34290484E+03 E0= -.34290484E+03  d E =-.187237E-65  mag=     3.0000
  in kB      93.24742    93.24742    94.54005     0.00018     0.00000     0.00000
  largest force 42.6 meV/Å
point 3
DAV:   9    -0.342891684915E+03    0.11002E-05   -0.85597E-06  6704   0.303E-02
   1 F= -.34289168E+03 E0= -.34289168E+03  d E =-.304064E-63  mag=     3.0000
  in kB      94.56641    94.56641    94.57694     0.00018    -0.00000     0.00000
  largest force 36.5 meV/Å
point 4
DAV:   9    -0.342891328062E+03   -0.58681E-08   -0.53600E-06  5552   0.173E-02
   1 F= -.34289133E+03 E0= -.34289133E+03  d E =-.691969E-63  mag=     3.0000
  in kB      94.37831    94.37831    94.35112     0.00018    -0.00000    -0.00000
  largest force 7.8 meV/Å
```

The last point's cell, positions and forces are:

```
  volume of cell :      328.48
      direct lattice vectors                 reciprocal lattice vectors
     0.000000000  0.000000000  4.580750207    -0.000000000 -0.000000000  0.218304853
     9.099533998 -0.000000029  0.000000000     0.109895738  0.063448333 -0.000000000
    -4.549766974  7.880427619  0.000000000     0.000000000  0.126896667 -0.000000000

 POSITION                                       TOTAL-FORCE (eV/Angst)
 -----------------------------------------------------------------------------------
     -2.24216      6.90995      4.30904        -0.002786      0.000790      0.000568
      6.79193      0.97047      0.27171         0.002786     -0.000790     -0.000568
     -0.31335      2.48368      4.30904         0.000709     -0.002808      0.000568
      2.55551      6.36722      4.30904         0.002077      0.002018      0.000568
      1.99426      1.51321      0.27171        -0.002077     -0.002018     -0.000568
      4.86311      5.39675      0.27171        -0.000709      0.002808     -0.000568
      0.92671      7.76149      3.23381         0.001697      0.003098     -0.000955
      1.70853      3.19713      3.23381         0.001835     -0.003019     -0.000955
      2.84124      4.68330      1.34694        -0.001835      0.003019      0.000955
      3.62306      0.11894      1.34694        -0.001697     -0.003098      0.000955
     -2.63523      4.80224      3.23381        -0.003532     -0.000079     -0.000955
      7.18500      3.07819      1.34694         0.003532      0.000079      0.000955
     -1.02200      7.00658      0.42515         0.004293     -0.003906      0.001269
      5.55688      4.38837      4.15560        -0.001237     -0.005671     -0.001269
     -1.00711      3.49206      0.42515         0.001237      0.005671      0.001269
      5.57177      0.87385      4.15560        -0.004293      0.003906     -0.001269
      2.52066      2.61821      4.15560         0.005530      0.001765     -0.001269
      2.02911      5.26222      0.42515        -0.005530     -0.001765      0.001269
      2.81806      1.19320      1.36470         0.000774      0.007733      0.000913
     -2.10740      6.03652      3.21605         0.007084      0.003196     -0.000913
      6.65716      1.84391      1.36470        -0.007084     -0.003196      0.000913
      1.73171      6.68723      3.21605        -0.000774     -0.007733     -0.000913
      0.37569      3.03711      3.21605        -0.006310      0.004537     -0.000913
      4.17408      4.84332      1.36470         0.006310     -0.004537      0.000913
      1.75931      0.34244      3.87535         0.000450     -0.000291      0.000045
      3.96668      6.18560      3.87535        -0.000477     -0.000245      0.000045
      7.92332      1.35238      3.87535         0.000027      0.000536      0.000045
     -3.37355      6.52804      0.70540        -0.000027     -0.000536     -0.000045
      0.58309      1.69482      0.70540         0.000477      0.000245     -0.000045
      2.79046      7.53799      0.70540        -0.000450      0.000291     -0.000045
      4.54977     -0.00000      2.29038        -0.000000     -0.000000      0.000000
     -2.27488      3.94021      2.29038        -0.000000     -0.000000      0.000000
      2.27488      3.94021      2.29038        -0.000000     -0.000000      0.000000
      0.00000      0.00000      0.00000        -0.000000     -0.000000      0.000000
      4.54977      2.62681      2.76488        -0.000000     -0.000000      0.007679
      0.00000      5.25362      1.81587        -0.000000     -0.000000     -0.007679
 -----------------------------------------------------------------------------------
    total drift:                               -0.000000     -0.000000     -0.000000
```

The levels, in eV, are:

```
on the mesh  k = 0.2500 0.3333 0.3333  spin 1  highest filled 3.3636  lowest empty 4.5666
on the mesh  k = 0.0000 0.0000 0.0000  spin 1  highest filled 3.2377  lowest empty 4.5099
at an edge   k = 0.2000 0.3333 0.3333  spin 1  highest filled 3.3618  lowest empty 4.5654
at an edge   k = 0.0000 0.0000 0.0000  spin 1  highest filled 3.2376  lowest empty 4.5102
at an edge   k = 0.2000 0.3333 0.3333  spin 2  highest filled 3.3471  lowest empty 5.3283
at an edge   k = 0.0000 0.0000 0.0000  spin 2  highest filled 3.2268  lowest empty 5.2570
```

The gap is 4.5099 − 3.3636 = 1.1463 eV.

Together, the points are:

| pressure (GPa) | volume (Å³/atom) | energy (meV/atom) | a, b, c (Å) | space group | gap (eV) | cell's moment (μB) | largest atom's moment (μB) | Ag–O (Å) | B–O (Å) | Mn–O (Å) |
| --- | --- | --- | --- | --- | --- | --- | --- | --- | --- | --- |
| 0.000 | 10.053 | 0.00 | 9.3724, 9.3724, 4.7575 | P-3 | 0.695 | 3.00 | 2.98 | 2.6307 | 1.4246 | 1.9665 |
| 2.013 | 9.816 | 1.28 | 9.2993, 9.2993, 4.7185 | P-3 | 0.810 | 3.00 | 2.94 | 2.6235 | 1.4214 | 1.9562 |
| 7.026 | 9.348 | 13.77 | 9.1630, 9.1630, 4.6281 | P-3 | 1.045 | 3.00 | 2.86 | 2.6038 | 1.4143 | 1.9358 |
| 10.022 | 9.124 | 25.42 | 9.0995, 9.0995, 4.5808 | P-3 | 1.146 | 3.00 | 2.83 | 2.5926 | 1.4104 | 1.9261 |

By 10.02 GPa the crystal's lengths have changed by -3.18% on average, and its mean bond lengths by -1.45% for Ag–O, -0.99% for B–O and -2.05% for Mn–O. The columns of bonds follow the same pairs of atoms at every pressure, those that at rest are within 1.2 times an atom's nearest distance and under 1 Å longer than the sum of the covalent radii, or else under 1.1 times that sum, counting only a cation's distances to anions. No kind of bond shortens nearly as much as the cell, so the volume is lost largely by bending or from the spaces between the polyhedra.

The Birch–Murnaghan equation of third order is P = (3K/2)(x⁷ − x⁵)[1 + (3/4)(K′ − 4)(x² − 1)], with x = (V₀/V)^(1/3). With V₀ held at 10.053 Å³/atom, a fit to 4 points gives K = 78.8 ± 0.1 GPa and K′ = 5.61 ± 0.03, where the error bars are the standard errors of the fit. It returns the pressures 0.000 2.011 7.027 10.021 GPa, and misses none by more than 0.002. A single crystal under pressure has the same stress everywhere, so K should equal Reuss's bound from the elastic tensor, which is 75.1 GPa.

The parabola through the three points nearest to zero pressure gives the gap a slope of +60.1 ± 0.7 meV/GPa. Against the logarithm of the volume the slope, which is the gap's deformation potential, is -4.82 ± 0.28 eV. The error bar is the largest change as further points join the fit.

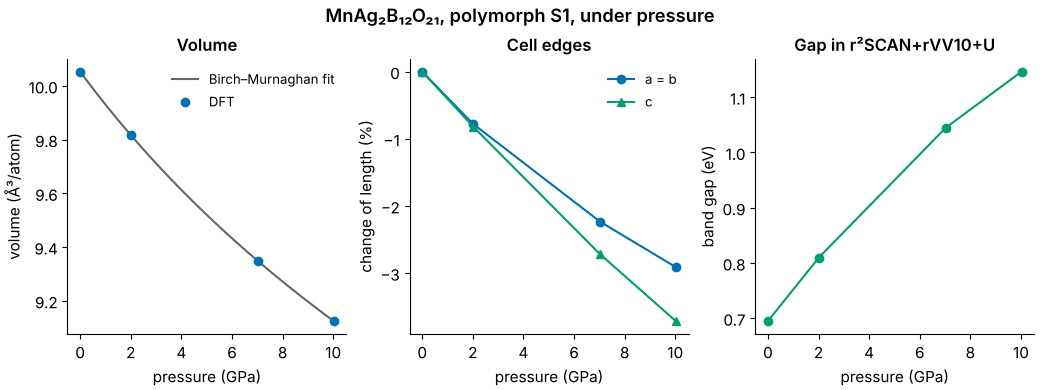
The volume of polymorph S1 against pressure (left), and the change in its cell's edges (middle) and its gap in DFT (right). That is the conventional P-3 cell of these runs, whose a, b and c at rest are 9.37, 9.37 and 4.76 Å. At 10.02 GPa the volume is 9.2% smaller than at rest.

### As a strained film

The (0 1 0) planes are the lattice's most widely spaced, with the normal (0.87, -0.50, 0.00), and are the one orientation tried for a film. That plane is stretched or squeezed equally in all directions, as a substrate would hold it, with a positive misfit for a stretch, while the atoms, the thickness and the tilt of the cell's third axis relax. The cell is bulk crystal, with no surface or interface.

At a misfit of -2.0% the points were:

```
point 1
DAV:  20    -0.343699470576E+03   -0.12889E-05   -0.37421E-06 10206   0.369E-02
   1 F= -.34369947E+03 E0= -.34369947E+03  d E =-.276357E-24  mag=     3.0001
  in kB      -2.67748     8.19831     9.63931    10.23605    -1.19821     0.37845
  largest force 53.8 meV/Å
point 2
DAV:  13    -0.343705428757E+03   -0.47312E-06   -0.46674E-06 10202   0.180E-02
   1 F= -.34370543E+03 E0= -.34370543E+03  d E =-.135366E-20  mag=     3.0000
  in kB       0.83787    14.83755    15.60249    11.75857    -1.29173    -0.64236
  largest force 45.1 meV/Å
point 3
DAV:  11    -0.343706771944E+03    0.32116E-06   -0.26189E-06  8678   0.195E-02
   1 F= -.34370677E+03 E0= -.34370677E+03  d E =-.114274E-10  mag=     3.0000
  in kB       1.05682    14.24173    14.41005    11.25080    -1.20183    -0.66706
  largest force 8.2 meV/Å
```

The last point's cell, positions and forces are:

```
  volume of cell :      355.03
      direct lattice vectors                 reciprocal lattice vectors
    -0.028327650  0.016387827  4.662244604     0.001266280 -0.000735331  0.214499239
     9.490849876 -0.160123482 -0.056577444     0.106449206  0.064135495  0.000421345
    -4.884262680  8.106307280  0.056623337     0.002100126  0.124629084 -0.000425312

 POSITION                                       TOTAL-FORCE (eV/Angst)
 -----------------------------------------------------------------------------------
     -2.56966      7.03618      4.47877         0.003223     -0.002230     -0.000285
      7.14792      0.92640      0.18353        -0.003223      0.002230      0.000285
     -0.26507      2.58206      4.54713         0.000161      0.003259     -0.001002
      2.47108      6.50330      4.41183        -0.003272     -0.002070      0.000290
      2.10718      1.45927      0.25046         0.003272      0.002070     -0.000290
      4.84333      5.38051      0.11516        -0.000161     -0.003259      0.001002
      0.84174      7.93320      3.27008        -0.001266      0.000559      0.001422
      1.73752      3.25573      3.32050        -0.000656      0.000474      0.001786
      2.84074      4.70684      1.34179         0.000656     -0.000474     -0.001786
      3.73652      0.02937      1.39221         0.001266     -0.000559     -0.001422
     -2.92792      4.96759      3.24452         0.003462      0.000466     -0.001462
      7.50618      2.99498      1.41777        -0.003462     -0.000466      0.001462
     -1.35741      7.09375      0.60287         0.001126     -0.002566     -0.003961
      5.50727      4.44593      3.97585         0.000952     -0.000732      0.003907
     -0.92901      3.51664      0.68644        -0.000952      0.000732     -0.003907
      5.93567      0.86882      4.05942        -0.001126      0.002566      0.003961
      2.57208      2.56582      4.15096        -0.001427     -0.000409      0.004016
      2.00618      5.39675      0.51133         0.001427      0.000409     -0.004016
      2.99977      1.16394      1.32150        -0.004029      0.004225      0.003951
     -2.34709      6.17971      3.36716        -0.001298      0.003421     -0.001844
      6.92535      1.78286      1.29513         0.001298     -0.003421      0.001844
      1.57849      6.79863      3.34079         0.004029     -0.004225     -0.003951
      0.39617      3.22829      3.47132        -0.001962     -0.000590     -0.002098
      4.18209      4.73428      1.19097         0.001962      0.000590      0.002098
      1.79488      0.27458      3.99240        -0.004100      0.000893     -0.000858
      3.88061      6.29156      3.92115         0.003344      0.003942     -0.000864
      8.33334      1.33226      3.97950         0.000541     -0.001257     -0.001111
     -3.75508      6.63031      0.68279        -0.000541      0.001257      0.001111
      0.69765      1.67102      0.74114        -0.003344     -0.003942      0.000864
      2.78338      7.68799      0.66989         0.004100     -0.000893      0.000858
      4.73126     -0.07187      2.30283         0.000000      0.000000     -0.000000
     -2.45630      4.06135      2.35943         0.000000      0.000000     -0.000000
      2.28913      3.98129      2.33115         0.000000      0.000000     -0.000000
      0.00000      0.00000      0.00000         0.000000      0.000000     -0.000000
      4.63613      2.57532      2.72698         0.003445     -0.000051     -0.007444
     -0.05787      5.38726      1.93531        -0.003445      0.000051      0.007444
 -----------------------------------------------------------------------------------
    total drift:                               -0.000000      0.000000      0.000000
```

The levels, in eV, are:

```
on the mesh  k = 0.2500 0.3333 0.3333  spin 1  highest filled 2.6461  lowest empty 3.4505
on the mesh  k = 0.0000 0.0000 0.0000  spin 1  highest filled 2.5464  lowest empty 3.4013
at an edge   k = 0.2000 0.3333 0.3333  spin 1  highest filled 2.6398  lowest empty 3.4508
at an edge   k = 0.0000 0.0000 0.0000  spin 1  highest filled 2.5463  lowest empty 3.4014
at an edge   k = 0.2000 0.3333 0.3333  spin 2  highest filled 2.6248  lowest empty 4.5537
at an edge   k = 0.0000 0.0000 0.0000  spin 2  highest filled 2.5276  lowest empty 4.4784
```

The gap is 3.4013 − 2.6461 = 0.7552 eV.

At a misfit of +2.0% the points were:

```
point 1
DAV:  21    -0.343408804261E+03   -0.10412E-05   -0.18374E-06  8714   0.184E-02
   1 F= -.34340880E+03 E0= -.34340880E+03  d E =-.176789E-23  mag=     3.0000
  in kB     -61.24065   -86.03488   -76.27526   -21.45162    -1.32040     3.91170
  largest force 808.8 meV/Å
point 2
DAV:  13    -0.343666534707E+03    0.18845E-06   -0.63116E-06 11514   0.217E-02
   1 F= -.34366653E+03 E0= -.34366653E+03  d E =-.134578E-32  mag=     3.0000
  in kB     -19.20028   -40.68528   -35.49724   -15.64447     0.00642     1.03563
  largest force 88.2 meV/Å
point 3
DAV:  13    -0.343667271284E+03    0.70272E-06   -0.16611E-05 12234   0.387E-02
   1 F= -.34366727E+03 E0= -.34366727E+03  d E =-.111869E-13  mag=     3.0000
  in kB     -15.80964   -25.80513   -27.04920   -10.77676     6.30580     3.09417
  largest force 534.0 meV/Å
point 4
DAV:  13    -0.343681876232E+03    0.14026E-05   -0.99881E-06 11690   0.306E-02
   1 F= -.34368188E+03 E0= -.34368188E+03  d E =-.803877E-11  mag=     3.0000
  in kB     -16.31894   -35.03825   -32.10375   -15.36579     0.09204     1.20165
  largest force 71.2 meV/Å
point 5
DAV:  12    -0.343692822338E+03    0.88566E-06   -0.47345E-06  9924   0.290E-02
   1 F= -.34369282E+03 E0= -.34369282E+03  d E =-.449362E-21  mag=     3.0000
  in kB     -12.61608   -28.05032   -28.10295   -12.37773     1.82546     0.72769
  largest force 66.2 meV/Å
point 6
DAV:  12    -0.343693444662E+03   -0.21341E-06   -0.56604E-06 10942   0.206E-02
   1 F= -.34369344E+03 E0= -.34369344E+03  d E =-.699541E-19  mag=     3.0000
  in kB     -12.22799   -25.11120   -24.78240   -10.49335     0.69872    -0.00872
  largest force 115.3 meV/Å
point 7
DAV:  10    -0.343695956194E+03   -0.10077E-07   -0.47150E-06  9888   0.220E-02
   1 F= -.34369596E+03 E0= -.34369596E+03  d E =-.534636E-19  mag=     3.0000
  in kB     -12.00566   -25.37954   -25.97174   -11.16024     1.28286     0.28096
  largest force 25.6 meV/Å
point 8
DAV:  11    -0.343695182463E+03   -0.77289E-07   -0.22150E-06  8140   0.148E-02
   1 F= -.34369518E+03 E0= -.34369518E+03  d E =-.505441E-17  mag=     3.0000
  in kB     -12.73853   -25.31035   -27.16116   -12.36285     1.39509     1.28629
  largest force 44.7 meV/Å
point 9
DAV:   9    -0.343696281635E+03    0.16376E-05   -0.72468E-06 10690   0.288E-02
   1 F= -.34369628E+03 E0= -.34369628E+03  d E =-.131687E-17  mag=     3.0000
  in kB     -11.94479   -25.38025   -26.16069   -11.49219     1.12775     0.49627
  largest force 14.5 meV/Å
```

The last point's cell, positions and forces are:

```
  volume of cell :      369.70
      direct lattice vectors                 reciprocal lattice vectors
     0.019428802 -0.011217224  4.852629900    -0.000840265  0.000485258  0.206078310
     9.292759951  0.155269660  0.037524722     0.106622337  0.059220213 -0.000289999
    -4.511893541  8.123201983 -0.037524722    -0.002039176  0.121972880  0.000290114

 POSITION                                       TOTAL-FORCE (eV/Angst)
 -----------------------------------------------------------------------------------
     -2.16145      6.96340      4.69535        -0.000583      0.000059     -0.000760
      6.96175      1.30385      0.15728         0.000583     -0.000059      0.000760
     -0.14467      2.59311      4.62885         0.000143      0.001913      0.001414
      2.63216      6.80039      4.74957        -0.000929      0.000220      0.000757
      2.16814      1.46687      0.10306         0.000929     -0.000220     -0.000757
      4.94496      5.67415      0.22378        -0.000143     -0.001913     -0.001414
      1.08266      8.14502      3.39113         0.001688     -0.000670      0.001947
      1.84445      3.28055      3.34109        -0.000592     -0.000354      0.001954
      2.95584      4.98670      1.51154         0.000592      0.000354     -0.001954
      3.71763      0.12224      1.46150        -0.001688      0.000670     -0.001947
     -2.61115      4.89818      3.41231        -0.000353      0.001325      0.000490
      7.41145      3.36907      1.44032         0.000353     -0.001325     -0.000490
     -1.04251      7.11484      0.69251        -0.001665      0.004964      0.002935
      5.62200      4.71542      4.23737        -0.001347      0.002000     -0.001278
     -0.82170      3.55184      0.61526         0.001347     -0.002000      0.001278
      5.84281      1.15241      4.16012         0.001665     -0.004964     -0.002935
      2.66685      2.48259      4.08110        -0.001727      0.001375     -0.000967
      2.13345      5.78467      0.77153         0.001727     -0.001375      0.000967
      3.06867      1.27915      1.19253         0.004015     -0.003874     -0.001314
     -1.90921      6.04028      3.63292        -0.000691      0.000540      0.001060
      6.70951      2.22697      1.21971         0.000691     -0.000540     -0.001060
      1.73163      6.98811      3.66010        -0.004015      0.003874      0.001314
      0.50168      3.26098      3.53819         0.002682      0.000003      0.001936
      4.29861      5.00627      1.31444        -0.002682     -0.000003     -0.001936
      1.86677      0.16039      4.18017         0.003350      0.002482      0.001518
      4.02880      6.54699      4.24337        -0.000942      0.001031      0.000015
      8.23466      1.63950      4.18212         0.002367     -0.002414      0.002047
     -3.43437      6.62776      0.67051        -0.002367      0.002414     -0.002047
      0.77149      1.72027      0.60926         0.000942     -0.001031     -0.000015
      2.93353      8.10687      0.67246        -0.003350     -0.002482     -0.001518
      4.65609      0.07203      2.44508        -0.000000      0.000000     -0.000000
     -2.24623      4.05599      2.40755        -0.000000      0.000000     -0.000000
      2.40015      4.13363      2.42631        -0.000000      0.000000     -0.000000
      0.00000      0.00000      0.00000        -0.000000      0.000000     -0.000000
      4.72996      2.82537      2.73405        -0.002703     -0.001881      0.014103
      0.07033      5.44188      2.11858         0.002703      0.001881     -0.014103
 -----------------------------------------------------------------------------------
    total drift:                                0.000000      0.000000      0.000000
```

The levels, in eV, are:

```
on the mesh  k = 0.2500 0.3333 0.3333  spin 1  highest filled 2.3554  lowest empty 2.9060
on the mesh  k = 0.0000 0.0000 0.0000  spin 1  highest filled 2.2189  lowest empty 2.8644
at an edge   k = 0.2000 0.3333 0.3333  spin 1  highest filled 2.3470  lowest empty 2.9090
at an edge   k = 0.0000 0.0000 0.0000  spin 1  highest filled 2.2192  lowest empty 2.8645
at an edge   k = 0.2000 0.3333 0.3333  spin 2  highest filled 2.3260  lowest empty 4.2028
at an edge   k = 0.0000 0.0000 0.0000  spin 2  highest filled 2.1924  lowest empty 4.1347
```

The gap is 2.8644 − 2.3554 = 0.5090 eV.

The stress that the unstrained cell keeps does work on any strain, which would favour one sign. So the strain energy is the energy less V₀ σ₀:ε, where ε is the whole strain of the relaxed cell. Together, the points are:

| misfit (%) | energy (meV/atom) | strain energy (meV/atom) | from the elastic tensor (meV/atom) | mean tension in the plane (GPa) | strain along the normal (%) | space group | gap (eV) | cell's moment (μB) | largest atom's moment (μB) |
| --- | --- | --- | --- | --- | --- | --- | --- | --- | --- |
| -2.0 | 2.77 | 2.86 | 2.88 | -2.300 | 2.14 | P-1 | 0.755 | 3.00 | 2.95 |
| 0.0 | 0.00 | 0.00 | 0.00 | 0.000 | 0.00 | P-3 | 0.695 | 3.00 | 2.98 |
| 2.0 | 3.06 | 2.95 | 2.88 | 2.380 | -1.81 | P-1 | 0.509 | 3.00 | 3.03 |

The elastic tensor gives this plane a biaxial modulus M of 114.7 GPa, an energy of M e² per volume, and a strain along the normal of -0.98 e. The strain energies depart from that as the response stops being linear.

A strain can split a band edge or change which band it is, so the gap's slope is given for each side, from the unstrained point and the nearest other. For each 1% by which the misfit rises it is -30 meV when squeezed and -93 meV when stretched.

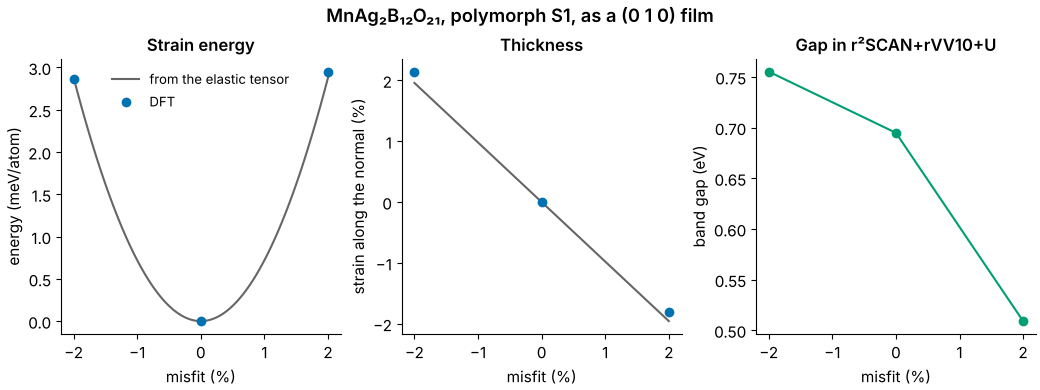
The strain energy of polymorph S1 when its (0 1 0) plane is stretched or squeezed equally in all directions (left), and its strain along the normal (middle) and its gap in DFT (right). The grey lines are what the elastic tensor predicts.

### How far to trust it

The error bars are those of the fits, and leave out the functional's error and the effect of temperature. These runs follow this polymorph alone, in its own cell and symmetry, so they would miss most transitions. These gaps are those of r²SCAN+rVV10+U, which are usually too small, so their changes mean more than their sizes.

## Ideal strength of MnAg2B12O21, polymorph S1

The ideal strength is the highest stress that a perfect crystal bears before it gives way. A real one fails at its flaws far sooner, but the ideal strength sets the limit, and shows which bonds go first and whether shear or tension is the easier way to fail.

The settings and the unstrained structure are those of the elastic constants: VASP with plane waves up to 600 eV and r²SCAN+rVV10 with a Hubbard U of 1.6 eV on Mn's d shell (fitted to HSE06's moment), in a cell of 36 atoms with a 4×3×3 k-mesh. There is no spin–orbit coupling. The spins are parallel, since no other order had been established for this structure in a cell of this size. A load is applied in steps, each to the last one's relaxed cell. One strain is imposed, and the other five and the atoms relax until those stresses match the unstrained cell's, to forces under 10 meV/Å, or 20 after eight points. A relaxation starts from a guess in the open learned potential PET-OMat, where that stays near the start. That guess could break a bond too soon, so where the stress falls by over 3% straight after its highest, the step is done again without it. A load ends once its stress has fallen by about 2% from its highest, or after twelve steps, or at a step that doesn't settle. So only the first peak is found, which may be a slip or a change of structure rather than a fracture. The first pull is across the most widely spaced planes. The shear slides the most widely spaced planes along their shortest repeat, in one sense only. The cell keeps whatever symmetry the load leaves it, so a weaker way of failing that breaks that symmetry, or needs a larger cell, would be missed. The numbers of k-points and of points in the Fourier grids stay as they were, so along a stretch the k-mesh gets finer and the grids coarser.

For each point the listings have VASP's last cycle, its energy in eV and its stress, and then the largest force. The stress is in kbar, in the order xx, yy, zz, xy, yz, zx, and is positive in compression. In the tables it is multiplied by −0.1 and resolved on the load. It is the true stress, and the strain is the engineering one. Normal stresses first have the finite basis's offset taken off, which is 0.448 GPa, with tension positive, times the unstrained volume over the cell's own. The unstrained cell keeps a stress of 0.096 0.096 0.080 0.000 0.000 0.000 GPa, with tension positive and in the order xx, yy, zz, yz, xz, xy. Indices are the conventional cell's, and Cartesian directions refer to the frame that has z along c and y in the plane of a and b. The unstrained cell's last point was:

```
DAV:  14    -0.343806526767E+03   -0.10077E-08   -0.19996E-08  3448   0.172E-03
   1 F= -.34380653E+03 E0= -.34380653E+03  d E =-.204655E-40  mag=     3.0000
  in kB      -5.44604    -5.44604    -5.28263    -0.00004    -0.00000    -0.00000
```

Gaps are followed on the k-mesh alone, whose points are in the calculated cell's reciprocal vectors, so the true one may be smaller.

The levels, in eV, are:

```
on the mesh  k = 0.2500 0.3333 0.3333  spin 1  highest filled 2.4761  lowest empty 3.2159
on the mesh  k = 0.0000 0.0000 0.0000  spin 1  highest filled 2.3147  lowest empty 3.1710
```

The gap is 3.1710 − 2.4761 = 0.6949 eV.

### The pull along [1 2 0]

In Cartesian axes the pull is along (0.87, -0.50, 0.00). Each step adds a strain of 4% to the last cell.

Step 1:

```
point 1
DAV:  21    -0.343155753461E+03   -0.85540E-06   -0.18434E-06  9012   0.222E-02
   1 F= -.34315575E+03 E0= -.34315575E+03  d E =-.979695E-27  mag=     3.0000
  in kB    -117.18357   -67.93234   -51.27417    42.69940     1.88668    -6.88191
  largest force 1428.1 meV/Å
point 2
DAV:  13    -0.343568869736E+03   -0.71222E-06   -0.20395E-06  8428   0.157E-02
   1 F= -.34356887E+03 E0= -.34356887E+03  d E =-.538770E-39  mag=     3.0000
  in kB     -54.74119   -26.59736   -20.59111    28.05585    -0.33460    -3.46958
  largest force 205.1 meV/Å
point 3
DAV:  14    -0.343599445584E+03   -0.25067E-06   -0.15090E-06  7984   0.174E-02
   1 F= -.34359945E+03 E0= -.34359945E+03  d E =-.569687E-06  mag=     3.0000
  in kB     -33.98780    -8.23832    -6.04047     9.11493    -1.06980     6.89542
  largest force 635.4 meV/Å
point 4
DAV:  15    -0.343591888830E+03    0.79737E-07   -0.42332E-06 10824   0.150E-02
   1 F= -.34359189E+03 E0= -.34359189E+03  d E =-.666123E-39  mag=     3.0000
  in kB     -14.22377   -12.19706    -1.68965     7.86732    -5.70015    -2.03526
  largest force 724.8 meV/Å
point 5
DAV:  14    -0.343656335503E+03    0.50812E-07   -0.26730E-06  8756   0.217E-02
   1 F= -.34365634E+03 E0= -.34365634E+03  d E =-.209589E-17  mag=     3.0000
  in kB     -33.39240   -10.99629    -6.89711    13.49417     0.09416    -0.14176
  largest force 268.0 meV/Å
point 6
DAV:  11    -0.343666959185E+03   -0.11238E-05   -0.15391E-05 16834   0.401E-02
   1 F= -.34366696E+03 E0= -.34366696E+03  d E =-.356636E-25  mag=     3.0000
  in kB     -24.90486   -10.53141    -4.84584    11.28465    -2.77249    -0.12698
  largest force 284.3 meV/Å
point 7
DAV:  11    -0.343671577146E+03   -0.85176E-06   -0.27011E-06  8954   0.210E-02
   1 F= -.34367158E+03 E0= -.34367158E+03  d E =-.290837E-26  mag=     3.0000
  in kB     -21.31815   -13.11111    -3.78321    12.97157     1.52725    -1.74546
  largest force 206.5 meV/Å
point 8
DAV:  10    -0.343676207134E+03    0.16811E-06   -0.84193E-06 11648   0.302E-02
   1 F= -.34367621E+03 E0= -.34367621E+03  d E =-.507713E-20  mag=     3.0000
  in kB     -28.88386   -12.37809    -5.72933    13.25342     0.00855     0.83526
  largest force 109.7 meV/Å
point 9
DAV:  10    -0.343678724593E+03    0.24655E-06   -0.56164E-06 10462   0.202E-02
   1 F= -.34367872E+03 E0= -.34367872E+03  d E =-.145283E-22  mag=     3.0000
  in kB     -26.87203   -12.57944    -5.37967    11.89250    -0.35605     0.19412
  largest force 18.1 meV/Å
```

The last point's cell, positions and forces are:

```
  volume of cell :      366.31
      direct lattice vectors                 reciprocal lattice vectors
    -0.023733021  0.007596958  4.645106889     0.001073417 -0.000344147  0.215286346
     9.656233954 -0.169232630 -0.048416493     0.104667835  0.063085952  0.000431599
    -4.975078365  8.254044837  0.038000280     0.002145016  0.122446490 -0.000189299

 POSITION                                       TOTAL-FORCE (eV/Angst)
 -----------------------------------------------------------------------------------
     -2.65439      7.09791      4.50126        -0.014968      0.007546      0.003464
      7.31182      0.99450      0.13343         0.014968     -0.007546     -0.003464
     -0.19215      2.61017      4.58355        -0.004175     -0.014531     -0.002399
      2.48234      6.66826      4.43007         0.008071      0.007186      0.002513
      2.17508      1.42415      0.20462        -0.008071     -0.007186     -0.002513
      4.84957      5.48224      0.05114         0.004175      0.014531      0.002399
      0.87079      8.09341      3.22205        -0.000542      0.001906     -0.000508
      1.79027      3.27519      3.28996        -0.001955     -0.001348     -0.002246
      2.86715      4.81722      1.34473         0.001955      0.001348      0.002246
      3.78663     -0.00100      1.41264         0.000542     -0.001906      0.000508
     -3.01124      5.05057      3.20216         0.000343      0.006419      0.001231
      7.66867      3.04184      1.43253        -0.000343     -0.006419     -0.001231
     -1.48157      7.16151      0.69777         0.000877      0.006714      0.005073
      5.50532      4.56974      3.84051         0.002773     -0.001326     -0.000514
     -0.84790      3.52267      0.79418        -0.002773      0.001326      0.000514
      6.13899      0.93090      3.93692        -0.000877     -0.006714     -0.005073
      2.62669      2.49604      4.03503         0.003967      0.003677     -0.000277
      2.03074      5.59637      0.59966        -0.003967     -0.003677      0.000277
      3.10660      1.16512      1.25960         0.000965     -0.006308     -0.000179
     -2.37630      6.22554      3.41068        -0.003705     -0.002259     -0.000595
      7.03373      1.86687      1.22401         0.003705      0.002259      0.000595
      1.55083      6.92729      3.37509        -0.000965      0.006308      0.000179
      0.45890      3.30989      3.53040         0.004476      0.002574     -0.000329
      4.19852      4.78252      1.10429        -0.004476     -0.002574      0.000329
      1.83205      0.19585      3.99317        -0.000824     -0.001752      0.003672
      3.88549      6.43220      3.90398        -0.002898     -0.004199     -0.002241
      8.55322      1.37362      3.98154        -0.010447      0.014395      0.003300
     -3.89579      6.71879      0.65315         0.010447     -0.014395     -0.003300
      0.77194      1.66021      0.73071         0.002898      0.004199      0.002241
      2.82537      7.89656      0.64152         0.000824      0.001752     -0.003672
      4.81625     -0.08082      2.29835         0.000000     -0.000000     -0.000000
     -2.49941      4.13082      2.34155         0.000000      0.000000     -0.000000
      2.32871      4.04620      2.31735         0.000000     -0.000000     -0.000000
      0.00000      0.00000      0.00000         0.000000      0.000000     -0.000000
      4.72491      2.61742      2.62531        -0.000377      0.004562     -0.000912
     -0.06749      5.47499      2.00938         0.000377     -0.004562      0.000912
 -----------------------------------------------------------------------------------
    total drift:                                0.000000      0.000000      0.000000
```

The levels, in eV, are:

```
on the mesh  k = 0.2500 0.3333 0.3333  spin 1  highest filled 2.3600  lowest empty 3.0131
on the mesh  k = 0.0000 0.0000 0.0000  spin 1  highest filled 2.2350  lowest empty 2.9624
```

The gap is 2.9624 − 2.3600 = 0.6024 eV.

Step 2:

```
point 1
DAV:  22    -0.342758852009E+03   -0.19456E-06   -0.14196E-06  8202   0.122E-02
   1 F= -.34275885E+03 E0= -.34275885E+03  d E =-.790797E-18  mag=     3.0000
  in kB    -138.75533   -74.49289   -49.49892    55.25377    -0.05554    -4.16511
  largest force 1514.5 meV/Å
point 2
DAV:  13    -0.343147114648E+03    0.11967E-06   -0.10249E-06  7872   0.147E-02
   1 F= -.34314711E+03 E0= -.34314711E+03  d E =-.170690E-12  mag=     3.0000
  in kB     -80.47933   -33.78282   -20.94188    41.46229     0.14659    -1.48314
  largest force 214.6 meV/Å
point 3
DAV:  14    -0.343025238258E+03    0.14313E-05   -0.22346E-06  8516   0.300E-02
   1 F= -.34302524E+03 E0= -.34302524E+03  d E =-.642202E-60  mag=     3.0000
  in kB     -47.43213   -21.22349    -4.95847    31.74055    -9.60955    -7.03546
  largest force 1444.3 meV/Å
point 4
DAV:  14    -0.343188094093E+03   -0.10231E-05   -0.31898E-06  9384   0.187E-02
   1 F= -.34318809E+03 E0= -.34318809E+03  d E =-.247475E-16  mag=     3.0000
  in kB     -75.95135   -30.18732   -16.72022    40.46905    -0.63498    -1.12799
  largest force 123.7 meV/Å
point 5
DAV:  10    -0.343234281673E+03    0.15650E-05   -0.10232E-05 12620   0.296E-02
   1 F= -.34323428E+03 E0= -.34323428E+03  d E =-.173847E-18  mag=     3.0000
  in kB     -67.25437   -26.58008   -12.18642    36.92392    -0.53578    -2.01412
  largest force 82.4 meV/Å
point 6
DAV:  12    -0.343263948557E+03   -0.14349E-05   -0.28177E-06  9144   0.198E-02
   1 F= -.34326395E+03 E0= -.34326395E+03  d E =-.280966E-22  mag=     3.0000
  in kB     -57.07764   -21.30136    -6.85432    28.38530    -1.21598     2.11893
  largest force 120.0 meV/Å
point 7
DAV:  11    -0.343266847660E+03   -0.39743E-06   -0.29487E-06  9100   0.172E-02
   1 F= -.34326685E+03 E0= -.34326685E+03  d E =-.869216E-24  mag=     3.0000
  in kB     -52.47091   -22.10012    -4.49117    27.94486     1.22041    -1.58543
  largest force 84.9 meV/Å
point 8
DAV:  10    -0.343268634465E+03    0.49429E-06   -0.31419E-06  8874   0.199E-02
   1 F= -.34326863E+03 E0= -.34326863E+03  d E =-.194360E-22  mag=     3.0000
  in kB     -54.25850   -21.37663    -5.31911    27.67326     0.17208    -0.26914
  largest force 15.9 meV/Å
point 9
DAV:  10    -0.343268731674E+03    0.10050E-06   -0.23243E-06  7736   0.205E-02
   1 F= -.34326873E+03 E0= -.34326873E+03  d E =-.196582E-20  mag=     3.0000
  in kB     -54.59719   -21.55492    -5.51562    27.60667    -0.05774     0.31999
  largest force 17.4 meV/Å
```

The last point's cell, positions and forces are:

```
  volume of cell :      368.85
      direct lattice vectors                 reciprocal lattice vectors
    -0.042467106  0.003872129  4.506136065     0.001888240 -0.000123473  0.221937521
     9.959757615 -0.336372557 -0.084924536     0.102587063  0.064407396  0.000911464
    -5.272492742  8.397240602  0.049529982     0.004108512  0.121666796 -0.000065829

 POSITION                                       TOTAL-FORCE (eV/Angst)
 -----------------------------------------------------------------------------------
     -2.96348      7.19059      4.38336         0.002467     -0.011128      0.005572
      7.60828      0.87416      0.08738        -0.002467      0.011128     -0.005572
     -0.14131      2.61964      0.04133         0.002178      0.003799     -0.003242
      2.43124      6.68467      4.23603        -0.000165     -0.005190     -0.003897
      2.21356      1.38007      0.23471         0.000165      0.005190      0.003897
      4.78611      5.44510      4.42941        -0.002178     -0.003799      0.003242
      0.78413      8.14248      3.07453        -0.000239      0.005391      0.001498
      1.79222      3.27442      3.22344        -0.006159      0.001189     -0.000322
      2.85258      4.79032      1.24731         0.006159     -0.001189      0.000322
      3.86066     -0.07773      1.39621         0.000239     -0.005391     -0.001498
     -3.25817      5.15560      3.05036        -0.006243      0.002038      0.007680
      7.90297      2.90914      1.42038         0.006243     -0.002038     -0.007680
     -1.78128      7.22791      0.73747         0.002374      0.010418      0.003056
      5.48779      4.55030      3.54894         0.009535      0.006327     -0.009116
     -0.84299      3.51444      0.92180        -0.009535     -0.006327      0.009116
      6.42608      0.83683      3.73327        -0.002374     -0.010418     -0.003056
      2.62898      2.45240      3.92371         0.002708     -0.003584     -0.001505
      2.01582      5.61234      0.54703        -0.002708      0.003584      0.001505
      3.19229      1.10465      1.25622         0.003416     -0.005179     -0.005000
     -2.64596      6.33209      3.29557        -0.006902      0.002550      0.001354
      7.29076      1.73265      1.17517         0.006902     -0.002550     -0.001354
      1.45251      6.96009      3.21452        -0.003416      0.005179      0.005000
      0.47912      3.36637      3.53647         0.002494     -0.005927      0.006134
      4.16568      4.69837      0.93427        -0.002494      0.005927     -0.006134
      1.83613      0.16168      3.88410        -0.017443      0.000107     -0.000131
      3.83831      6.43998      3.68397        -0.002341      0.002787      0.002031
      8.86385      1.25238      3.85218        -0.009786      0.009092      0.002823
     -4.21905      6.81236      0.61856         0.009786     -0.009092     -0.002823
      0.80649      1.62476      0.78677         0.002341     -0.002787     -0.002031
      2.80866      7.90306      0.58664         0.017443     -0.000107      0.000131
      4.95865     -0.16625      2.21061        -0.000000     -0.000000      0.000000
     -2.65748      4.20056      2.27783        -0.000000     -0.000000      0.000000
      2.32240      4.03237      2.23537        -0.000000     -0.000000      0.000000
      0.00000      0.00000      0.00000        -0.000000     -0.000000      0.000000
      4.76524      2.52651      2.57783         0.000814      0.003512      0.009026
     -0.12045      5.53823      1.89291        -0.000814     -0.003512     -0.009026
 -----------------------------------------------------------------------------------
    total drift:                               -0.000000     -0.000000     -0.000000
```

The levels, in eV, are:

```
on the mesh  k = 0.5000 0.3333 0.3333  spin 1  highest filled 2.3074  lowest empty 2.8485
on the mesh  k = 0.0000 0.0000 0.0000  spin 1  highest filled 2.1875  lowest empty 2.7993
```

The gap is 2.7993 − 2.3074 = 0.4919 eV.

Step 3:

```
point 1
DAV:  22    -0.342000449116E+03   -0.16306E-05   -0.82214E-06 12634   0.228E-02
   1 F= -.34200045E+03 E0= -.34200045E+03  d E =-.253556E-11  mag=     2.9999
  in kB    -166.50992   -82.90627   -47.02581    71.43743    -1.20052    -2.03670
  largest force 1555.9 meV/Å
point 2
DAV:  13    -0.342352260679E+03   -0.82474E-06   -0.12508E-05 14170   0.235E-02
   1 F= -.34235226E+03 E0= -.34235224E+03  d E =-.416556E-04  mag=     3.0000
  in kB    -110.42293   -42.85854   -20.24968    57.98085     0.34437    -0.72791
  largest force 281.1 meV/Å
point 3
DAV:  14    -0.342093695227E+03    0.13756E-06   -0.50012E-06 10288   0.233E-02
   1 F= -.34209370E+03 E0= -.34209370E+03  d E =-.199470E-20  mag=     3.0000
  in kB     -74.99936   -25.36332     0.10654    50.82106   -10.52757    -9.62942
  largest force 1773.7 meV/Å
point 4
DAV:  14    -0.342397110781E+03   -0.17586E-05   -0.30556E-06  9594   0.166E-02
   1 F= -.34239711E+03 E0= -.34239711E+03  d E =-.527210E-06  mag=     3.0000
  in kB    -107.27773   -39.98593   -16.20376    58.30341    -0.35768    -0.83835
  largest force 156.6 meV/Å
point 5
DAV:  10    -0.342440077592E+03   -0.23999E-06   -0.13625E-05 15096   0.315E-02
   1 F= -.34244008E+03 E0= -.34244008E+03  d E =-.244244E-11  mag=     3.0000
  in kB    -100.32940   -36.57563   -11.63615    56.13028    -0.94346    -1.54058
  largest force 87.8 meV/Å
point 6
DAV:  10    -0.342466684960E+03    0.87840E-06   -0.17317E-05 14782   0.378E-02
   1 F= -.34246668E+03 E0= -.34246668E+03  d E =-.268837E-15  mag=     3.0000
  in kB     -93.31294   -33.70072    -6.99333    51.01649    -0.88822     0.06158
  largest force 46.3 meV/Å
point 7
DAV:  10    -0.342470524147E+03   -0.12667E-05   -0.74535E-06 11844   0.260E-02
   1 F= -.34247052E+03 E0= -.34247052E+03  d E =-.373543E-20  mag=     3.0000
  in kB     -90.01130   -34.14270    -4.99364    48.97044     0.51878    -1.47714
  largest force 60.0 meV/Å
point 8
DAV:   9    -0.342471524041E+03    0.92874E-07   -0.13132E-05 14928   0.299E-02
   1 F= -.34247152E+03 E0= -.34247152E+03  d E =-.199289E-20  mag=     3.0000
  in kB     -90.30451   -33.12290    -4.78500    48.38981    -0.25560     0.33723
  largest force 26.5 meV/Å
point 9
DAV:  10    -0.342471630758E+03    0.77943E-06   -0.10419E-06  7542   0.131E-02
   1 F= -.34247163E+03 E0= -.34247163E+03  d E =-.561013E-18  mag=     3.0000
  in kB     -90.54384   -33.38659    -5.31250    48.88611     0.01277     0.27815
  largest force 20.0 meV/Å
```

The last point's cell, positions and forces are:

```
  volume of cell :      370.73
      direct lattice vectors                 reciprocal lattice vectors
    -0.059255050 -0.011903486  4.356213018     0.002616757  0.000751964  0.229594835
    10.268643153 -0.509980102 -0.115364362     0.100655618  0.065528082  0.001548218
    -5.577127297  8.566010269  0.035508904     0.005996200  0.120642742  0.000411223

 POSITION                                       TOTAL-FORCE (eV/Angst)
 -----------------------------------------------------------------------------------
     -3.27148      7.29507      4.23253         0.005405     -0.014551      0.005505
      7.90374      0.74906      0.04383        -0.005405      0.014551     -0.005505
     -0.12902      2.64077      0.12085        -0.005479      0.002602      0.001897
      2.37983      6.70912      4.02335        -0.004892     -0.009619     -0.005542
      2.25243      1.33501      0.25301         0.004892      0.009619      0.005542
      4.76128      5.40336      4.15551         0.005479     -0.002602     -0.001897
      0.68309      8.19693      2.90809        -0.006416      0.002385     -0.002028
      1.79269      3.26058      3.13145        -0.003710      0.000694     -0.003887
      2.83957      4.78355      1.14491         0.003710     -0.000694      0.003887
      3.94917     -0.15280      1.36827         0.006416     -0.002385      0.002028
      6.76900      4.74487      2.77430        -0.004390     -0.004629      0.003545
     -2.13674      3.29925      1.50206         0.004390      0.004629     -0.003545
     -2.07376      7.32830      0.74170        -0.008065     -0.002982     -0.003332
      5.49846      4.51501      3.27030        -0.001686      0.004822      0.002080
     -0.86620      3.52912      1.00606         0.001686     -0.004822     -0.002080
      6.70602      0.71583      3.53466         0.008065      0.002982      0.003332
      2.62564      2.39371      3.78285        -0.005579     -0.006909      0.002052
      2.00663      5.65042      0.49351         0.005579      0.006909     -0.002052
      3.28959      1.04638      1.23415        -0.005221      0.002363     -0.002468
     -2.92364      6.44078      3.15476         0.001614      0.006638      0.001982
      7.55590      1.60335      1.12160        -0.001614     -0.006638     -0.001982
      1.34267      6.99775      3.04221         0.005221     -0.002363      0.002468
      0.50182      3.40192      3.51369         0.004130     -0.005582      0.000296
      4.13044      4.64220      0.76266        -0.004130      0.005582     -0.000296
      1.84113      0.11012      3.76287        -0.019509      0.004265     -0.000035
      3.79763      6.44955      3.44565        -0.003671      0.003875      0.004294
     -1.09431      1.61983      3.82360        -0.002974      0.000835      0.002129
      5.72657      6.42429      0.45275         0.002974     -0.000835     -0.002129
      0.83464      1.59457      0.83071         0.003671     -0.003875     -0.004294
      2.79113      7.93400      0.51349         0.019509     -0.004265      0.000035
      5.10469     -0.26094      2.12042         0.000000      0.000000     -0.000000
     -2.81819      4.27705      2.19586         0.000000      0.000000     -0.000000
      2.31613      4.02206      2.13818         0.000000      0.000000     -0.000000
      0.00000      0.00000      0.00000         0.000000      0.000000     -0.000000
      4.79328      2.44766      2.53528         0.003504     -0.001763     -0.011664
     -0.16102      5.59646      1.74108        -0.003504      0.001763      0.011664
 -----------------------------------------------------------------------------------
    total drift:                                0.000000     -0.000000      0.000000
```

The levels, in eV, are:

```
on the mesh  k = 0.5000 0.3333 0.3333  spin 1  highest filled 2.2708  lowest empty 2.6983
on the mesh  k = 0.0000 0.0000 0.0000  spin 1  highest filled 2.1290  lowest empty 2.6429
```

The gap is 2.6429 − 2.2708 = 0.3721 eV.

Step 4:

```
point 1
DAV:  21    -0.340757684855E+03   -0.13475E-05   -0.22611E-06  9118   0.250E-02
   1 F= -.34075768E+03 E0= -.34075768E+03  d E =-.700284E-08  mag=     3.0000
  in kB    -200.13612   -93.38536   -44.25066    91.83822    -2.14419    -0.52056
  largest force 1551.2 meV/Å
point 2
DAV:  15    -0.341077879531E+03   -0.11598E-05   -0.24938E-06  8330   0.169E-02
   1 F= -.34107788E+03 E0= -.34107726E+03  d E =-.124432E-02  mag=     3.0000
  in kB    -145.15991   -54.54462   -20.21850    77.29689    -0.71880     0.62722
  largest force 354.3 meV/Å
point 3
DAV:  13    -0.341061273157E+03    0.64418E-06   -0.74385E-06 11882   0.250E-02
   1 F= -.34106127E+03 E0= -.34106127E+03  d E =-.212676E-16  mag=     3.0000
  in kB    -122.52177   -42.43479    -4.98907    75.44962    -6.57985    -4.73237
  largest force 1075.9 meV/Å
point 4
DAV:  15    -0.341121324065E+03   -0.43422E-06   -0.15206E-06  7844   0.133E-02
   1 F= -.34112132E+03 E0= -.34112092E+03  d E =-.801160E-03  mag=     3.0000
  in kB    -143.35380   -51.97870   -16.65698    78.50813    -0.98007    -0.46367
  largest force 129.2 meV/Å
point 5
DAV:  13    -0.341156157671E+03   -0.40073E-06   -0.15024E-06  7226   0.155E-02
   1 F= -.34115616E+03 E0= -.34115593E+03  d E =-.447709E-03  mag=     3.0000
  in kB    -137.26067   -48.86495   -12.45907    77.14979    -1.14236    -1.04806
  largest force 85.9 meV/Å
point 6
DAV:  14    -0.341186308574E+03   -0.83118E-06   -0.12804E-06  7266   0.135E-02
   1 F= -.34118631E+03 E0= -.34118611E+03  d E =-.401702E-03  mag=     3.0000
  in kB    -130.93930   -46.34070    -8.21146    73.80374    -0.91894    -0.44143
  largest force 51.9 meV/Å
point 7
DAV:  16    -0.341201378061E+03   -0.58081E-06   -0.14835E-06  7124   0.157E-02
   1 F= -.34120138E+03 E0= -.34120113E+03  d E =-.494510E-03  mag=     3.0000
  in kB    -126.46068   -45.14828    -4.88358    69.43429    -0.25668    -0.53176
  largest force 75.9 meV/Å
point 8
DAV:  12    -0.341204861553E+03   -0.10527E-05   -0.29354E-06  8130   0.190E-02
   1 F= -.34120486E+03 E0= -.34120445E+03  d E =-.827290E-03  mag=     3.0000
  in kB    -125.67534   -45.74738    -4.45527    68.47292    -0.05279     0.06028
  largest force 57.2 meV/Å
point 9
DAV:  13    -0.341209430102E+03   -0.20764E-06   -0.49938E-06  9310   0.214E-02
   1 F= -.34120943E+03 E0= -.34120863E+03  d E =-.160423E-02  mag=     3.0000
  in kB    -124.17500   -46.67964    -4.88126    66.49044     0.10618     0.22827
  largest force 60.9 meV/Å
point 10
DAV:  14    -0.341213380473E+03   -0.43099E-06   -0.10654E-05 12294   0.217E-02
   1 F= -.34121338E+03 E0= -.34121216E+03  d E =-.244281E-02  mag=     3.0000
  in kB    -123.09826   -47.95429    -5.56298    64.13863     0.25280    -0.27805
  largest force 94.4 meV/Å
point 11
DAV:  12    -0.341217524669E+03    0.10161E-06   -0.41017E-06  9740   0.263E-02
   1 F= -.34121752E+03 E0= -.34121617E+03  d E =-.270645E-02  mag=     3.0000
  in kB    -120.41364   -44.47821    -5.74501    64.53795     0.47460    -0.34216
  largest force 77.2 meV/Å
point 12
DAV:  12    -0.341220299150E+03    0.15092E-05   -0.11627E-05 12298   0.319E-02
   1 F= -.34122030E+03 E0= -.34121886E+03  d E =-.288044E-02  mag=     3.0000
  in kB    -119.00504   -42.07907    -5.51727    64.26079     0.30380    -1.18641
  largest force 56.3 meV/Å
point 13
DAV:  12    -0.341221175164E+03    0.13622E-05   -0.97114E-06 12138   0.343E-02
   1 F= -.34122118E+03 E0= -.34121979E+03  d E =-.277126E-02  mag=     3.0000
  in kB    -115.83844   -39.54917    -5.04032    63.80111    -0.34536    -0.82034
  largest force 94.4 meV/Å
point 14
DAV:  13    -0.341223432042E+03    0.16044E-05   -0.12700E-05 12414   0.366E-02
   1 F= -.34122343E+03 E0= -.34122197E+03  d E =-.292651E-02  mag=     3.0000
  in kB    -115.98719   -39.21929    -4.88710    66.23332     1.14225    -0.98500
  largest force 108.3 meV/Å
point 15
DAV:  13    -0.341228363524E+03    0.67104E-06   -0.69595E-06 10882   0.247E-02
   1 F= -.34122836E+03 E0= -.34122688E+03  d E =-.295908E-02  mag=     3.0000
  in kB    -116.03512   -40.67499    -4.73114    64.95405     0.40618    -0.95146
  largest force 69.3 meV/Å
point 16
DAV:  13    -0.341236525450E+03    0.43211E-06   -0.30530E-06  9216   0.254E-02
   1 F= -.34123653E+03 E0= -.34123521E+03  d E =-.262530E-02  mag=     3.0000
  in kB    -113.61124   -41.57356    -3.79625    63.04946     0.00590    -0.70416
  largest force 82.4 meV/Å
point 17
DAV:  12    -0.341247505021E+03   -0.15220E-05   -0.60244E-06 11294   0.267E-02
   1 F= -.34124751E+03 E0= -.34124674E+03  d E =-.152293E-02  mag=     3.0000
  in kB    -110.55127   -42.72845    -3.11324    60.65052    -0.06545    -0.16821
  largest force 92.4 meV/Å
point 18
DAV:  13    -0.341255247439E+03   -0.84731E-06   -0.17172E-06  7914   0.190E-02
   1 F= -.34125525E+03 E0= -.34125463E+03  d E =-.123791E-02  mag=     3.0000
  in kB    -109.42184   -41.72083    -3.76487    59.70233     0.57200     1.70875
  largest force 173.4 meV/Å
```

The last point's cell, positions and forces are:

```
  volume of cell :      375.77
      direct lattice vectors                 reciprocal lattice vectors
    -0.089853799 -0.026291126  4.268835285     0.004164334  0.001644851  0.234353719
    10.534194594 -0.740426691 -0.181989891     0.099684144  0.067035908  0.002511094
    -5.901886975  8.774638347  0.043286913     0.008424083  0.119626403  0.000914078

 POSITION                                       TOTAL-FORCE (eV/Angst)
 -----------------------------------------------------------------------------------
     -3.55756      7.32084      0.01271         0.129165     -0.083728      0.022052
      8.10001      0.68708      4.11742        -0.129165      0.083728     -0.022052
     -0.15913      2.72394      0.17479         0.042243      0.137210     -0.010349
      2.30533      6.78588      3.92469        -0.150266     -0.086542      0.000995
      2.23712      1.22205      0.20544         0.150266      0.086542     -0.000995
      4.70158      5.28398      3.95535        -0.042243     -0.137210      0.010349
      0.51575      8.27465      2.76933        -0.038055      0.015353     -0.025083
      1.78082      3.22027      3.07236        -0.085523     -0.045670      0.041971
      2.76164      4.78765      1.05778         0.085523      0.045670     -0.041971
      4.02671     -0.26673      1.36081         0.038055     -0.015353      0.025083
      6.78976      4.59000      2.63191         0.005715      0.024182      0.010263
     -2.24731      3.41792      1.49822        -0.005715     -0.024182     -0.010263
     -2.43731      7.41818      0.89984        -0.076338     -0.055902     -0.085462
      5.43917      4.37242      2.98824        -0.023962      0.092863      0.032161
     -0.89672      3.63550      1.14190         0.023962     -0.092863     -0.032161
      6.97977      0.58974      3.23029         0.076338      0.055902      0.085462
      2.55990      2.22513      3.55992        -0.009663     -0.078406      0.047250
      1.98256      5.78279      0.57021         0.009663      0.078406     -0.047250
      3.40648      0.97855      1.13879        -0.012289      0.066059      0.040125
     -3.17876      6.47241      3.20920        -0.072190     -0.031849      0.012645
      7.72122      1.53551      0.92093         0.072190      0.031849     -0.012645
      1.13597      7.02937      2.99134         0.012289     -0.066059     -0.040125
      0.57265      3.54140      3.60808        -0.000217     -0.029122      0.027596
      3.96980      4.46652      0.52205         0.000217      0.029122     -0.027596
      1.80283     -0.06261      3.78121        -0.045748     -0.045685     -0.045225
      3.69944      6.40048      3.31662         0.041186      0.097012      0.014031
     -1.18326      1.92197      3.69488        -0.038186     -0.077566      0.003955
      5.72571      6.08595      0.43525         0.038186      0.077566     -0.003955
      0.84301      1.60744      0.81352        -0.041186     -0.097012     -0.014031
      2.73963      8.07053      0.34893         0.045748      0.045685      0.045225
      5.22217     -0.38336      2.04342        -0.000000     -0.000000      0.000000
     -2.99587      4.37417      2.15606        -0.000000     -0.000000      0.000000
      2.27123      4.00396      2.06507        -0.000000     -0.000000      0.000000
      0.00000      0.00000      0.00000        -0.000000      0.000000      0.000000
      4.57199      2.61044      2.04346         0.026942     -0.089092      0.037019
     -0.02954      5.39748      2.08667        -0.026942      0.089092     -0.037019
 -----------------------------------------------------------------------------------
    total drift:                               -0.000000      0.000000      0.000000
```

Its bands cross the Fermi level, so it has no gap.

The table follows the longest of each kind of bond that the unstrained crystal has, which are the contacts within 1.2 times an atom's nearest distance and under 1 Å longer than the sum of the covalent radii, or else under 1.1 times that sum, counting only a cation's distances to anions. Together, the steps are:

| strain (%) | stress (GPa) | energy (meV/atom) | volume (Å³/atom) | space group | gap on the mesh (eV) | cell's moment (μB) | largest atom's moment (μB) | longest Ag–O (Å) | longest B–O (Å) | longest Mn–O (Å) |
| --- | --- | --- | --- | --- | --- | --- | --- | --- | --- | --- |
| 0.00 | 0.096 | 0.00 | 10.053 | P-3 | 0.695 | 3.00 | 2.98 | 2.729 | 1.543 | 1.967 |
| 4.00 | 2.917 | 3.55 | 10.175 | P-1 | 0.602 | 3.00 | 3.01 | 2.807 | 1.549 | 1.976 |
| 8.16 | 6.585 | 14.94 | 10.246 | P-1 | 0.492 | 3.00 | 3.04 | 2.996 | 1.563 | 1.986 |
| 12.49 | 11.421 | 37.08 | 10.298 | P-1 | 0.372 | 3.00 | 3.08 | 3.216 | 1.590 | 2.004 |
| 16.99 | 13.988 | 70.89 | 10.438 | P-1 | none | 3.00 | 3.43 | 3.512 | 1.631 | 2.307 |

At step 4 the atoms were still moving when the relaxation stopped, with a force of 173 meV/Å, so that row is no relaxed state. In the relaxed steps the other five stresses stay within 0.057 GPa of the unstrained cell's. The first step's rise in stress over its strain is 70.5 GPa, where the elastic tensor, calculated separately, gives 73.5 for a very small one. The work of a step is the mean of stress times volume at its two ends, times its logarithmic strain, summed over the components. Up to step 3 that comes to 37.7 meV per atom, against a rise in energy of 37.1.

The stress was at its highest in the last relaxed step, and the next step did not settle, so that stress, 11.42 GPa at a strain of 12.5%, is only a lower bound on this path's strength.

### The shear on (0 1 0) along [0 0 −1]

In Cartesian axes the plane's normal is (0.87, -0.50, 0.00), and the side that it faces slides along (0.00, 0.00, 1.00). Each step adds a strain of 5.3% to the last cell.

Step 1:

```
point 1
DAV:  21    -0.343299786753E+03   -0.12978E-05   -0.20290E-06  8638   0.188E-02
   1 F= -.34329979E+03 E0= -.34329979E+03  d E =-.184056E-28  mag=     3.0000
  in kB      -7.40451     5.64288    -5.43958     7.55125    42.19772   -72.73421
  largest force 945.3 meV/Å
point 2
DAV:  15    -0.343420965951E+03    0.34222E-06   -0.11909E-06  8366   0.144E-02
   1 F= -.34342097E+03 E0= -.34342097E+03  d E =-.436099E-58  mag=     3.0000
  in kB      -2.38036     7.58169    -1.19629    -5.57037    12.18620   -32.03564
  largest force 1580.1 meV/Å
point 3
DAV:  14    -0.343356850838E+03   -0.12834E-05   -0.22828E-06  9118   0.150E-02
   1 F= -.34335685E+03 E0= -.34335685E+03  d E =-.279698E-07  mag=     3.0000
  in kB      -4.86868   -13.58206    -5.35762     4.26124    12.19566    -7.94906
  largest force 1255.5 meV/Å
point 4
DAV:  13    -0.343545415844E+03    0.15994E-05   -0.91372E-06 13318   0.328E-02
   1 F= -.34354542E+03 E0= -.34354542E+03  d E =-.266547E-38  mag=     3.0000
  in kB      -6.35320     2.56164    -8.36214    -2.64706    17.13648   -34.51918
  largest force 612.6 meV/Å
point 5
DAV:  13    -0.343606339748E+03   -0.66524E-06   -0.16762E-05 17224   0.241E-02
   1 F= -.34360634E+03 E0= -.34360634E+03  d E =-.373388E-35  mag=     3.0000
  in kB      -7.93407    -3.87333    -6.36842     1.48256    17.21501   -28.44961
  largest force 96.9 meV/Å
point 6
DAV:  13    -0.343620491469E+03   -0.57505E-06   -0.27748E-06  9212   0.209E-02
   1 F= -.34362049E+03 E0= -.34362049E+03  d E =-.202719E-34  mag=     3.0000
  in kB      -6.86961    -6.65947    -6.58124     0.03334    14.67288   -24.66812
  largest force 96.0 meV/Å
point 7
DAV:  11    -0.343622589003E+03   -0.18878E-06   -0.45008E-06 10140   0.193E-02
   1 F= -.34362259E+03 E0= -.34362259E+03  d E =-.201289E-39  mag=     3.0000
  in kB      -5.65239    -4.37976    -4.89003    -0.26644    14.64274   -24.79752
  largest force 30.1 meV/Å
point 8
DAV:   8    -0.343623069834E+03    0.35405E-06   -0.90666E-06 10994   0.229E-02
   1 F= -.34362307E+03 E0= -.34362307E+03  d E =-.774793E-38  mag=     3.0000
  in kB      -5.28031    -5.38347    -5.25672     0.03718    14.40245   -24.92015
  largest force 15.7 meV/Å
point 9
DAV:  10    -0.343622941756E+03   -0.16604E-06   -0.27317E-06  7682   0.188E-02
   1 F= -.34362294E+03 E0= -.34362294E+03  d E =-.341604E-37  mag=     3.0000
  in kB      -5.25626    -5.90001    -5.34547     0.11122    14.39808   -25.13405
  largest force 17.5 meV/Å
```

The last point's cell, positions and forces are:

```
  volume of cell :      360.22
      direct lattice vectors                 reciprocal lattice vectors
     0.004786671  0.008290757  4.718770555    -0.010069848  0.005323451  0.211920468
     9.306461044  0.136072406  0.438798000     0.106593495  0.059417263 -0.000212522
    -4.536259455  8.136465388 -0.419938283    -0.001772385  0.121904386 -0.000212385

 POSITION                                       TOTAL-FORCE (eV/Angst)
 -----------------------------------------------------------------------------------
     -2.18192      7.05208      4.29338        -0.007078      0.004985     -0.001166
      6.95690      1.22875      0.44425         0.007078     -0.004985      0.001166
     -0.18517      2.54551      4.36745        -0.001044     -0.004455     -0.008415
      2.62899      6.78732      4.52346        -0.005548      0.006231     -0.000439
      2.14600      1.49351      0.21417         0.005548     -0.006231      0.000439
      4.96016      5.73532      0.37018         0.001044      0.004455      0.008415
      1.07153      8.12901      3.13503         0.006921     -0.003126      0.005493
      1.83837      3.26572      3.24630         0.003668     -0.004704      0.004046
      2.93662      5.01511      1.49133        -0.003668      0.004704     -0.004046
      3.70346      0.15182      1.60260        -0.006921      0.003126     -0.005493
     -2.61521      4.94104      3.11695         0.001964      0.000062     -0.007361
      7.39020      3.33978      1.62068        -0.001964     -0.000062      0.007361
     -1.05540      7.16863      0.42754         0.010918      0.012363      0.004581
      5.65485      4.73887      4.36387        -0.006540      0.011203     -0.007150
     -0.87986      3.54195      0.37376         0.006540     -0.011203      0.007150
      5.83039      1.11220      4.31009        -0.010918     -0.012363     -0.004581
      2.64330      2.56983      4.11003         0.001966      0.001846      0.001275
      2.13169      5.71099      0.62761        -0.001966     -0.001846     -0.001275
      3.01041      1.29367      1.34285         0.002947     -0.008460      0.002351
     -1.93238      6.10031      3.26101        -0.002882     -0.002378     -0.005565
      6.70737      2.18052      1.47662         0.002882      0.002378      0.005565
      1.76458      6.98716      3.39479        -0.002947      0.008460     -0.002351
      0.49766      3.12769      3.27428        -0.014981     -0.007323      0.005231
      4.27733      5.15314      1.46335         0.014981      0.007323     -0.005231
      1.89418      0.21699      4.12193         0.008308     -0.004941     -0.000011
      4.06804      6.55939      4.12573         0.013513      0.008824      0.002762
      8.23601      1.55199      4.34945        -0.006310     -0.000540      0.004044
     -3.46102      6.72884      0.38818         0.006310      0.000540     -0.004044
      0.70694      1.72143      0.61190        -0.013513     -0.008824     -0.002762
      2.88081      8.06384      0.61570        -0.008308      0.004941      0.000011
      4.65562      0.07218      2.57878        -0.000000      0.000000     -0.000000
     -2.26574      4.07238      2.14942        -0.000000      0.000000     -0.000000
      2.38749      4.14041      2.36882        -0.000000      0.000000     -0.000000
      0.00000      0.00000      0.00000        -0.000000      0.000000     -0.000000
      4.73402      2.85413      2.92772        -0.001056     -0.007125      0.009345
      0.04096      5.42669      1.80991         0.001056      0.007125     -0.009345
 -----------------------------------------------------------------------------------
    total drift:                               -0.000000      0.000000     -0.000000
```

The levels, in eV, are:

```
on the mesh  k = 0.2500 0.3333 0.3333  spin 1  highest filled 2.5288  lowest empty 3.1503
on the mesh  k = 0.0000 0.0000 0.0000  spin 1  highest filled 2.4368  lowest empty 3.1080
```

The gap is 3.1080 − 2.5288 = 0.5792 eV.

Step 2:

```
point 1
DAV:  21    -0.342772739662E+03   -0.13695E-05   -0.21211E-06  8520   0.184E-02
   1 F= -.34277274E+03 E0= -.34277274E+03  d E =-.125173E-31  mag=     3.0001
  in kB      -7.90294     5.51171   -10.49821     7.33796    56.46771   -97.50413
  largest force 945.3 meV/Å
point 2
DAV:  14    -0.342941427401E+03   -0.12672E-05   -0.36529E-06 10318   0.202E-02
   1 F= -.34294143E+03 E0= -.34294143E+03  d E =-.187810E-31  mag=     3.0000
  in kB      -4.55820     7.32957    -2.95662    -6.09940    25.18939   -52.26812
  largest force 1537.6 meV/Å
point 3
DAV:  13    -0.342872819537E+03   -0.17665E-05   -0.13929E-05 16076   0.231E-02
   1 F= -.34287282E+03 E0= -.34287281E+03  d E =-.213841E-04  mag=     3.0000
  in kB      -4.60364   -10.46245    -8.09082     6.08795    26.37246   -27.33247
  largest force 1298.5 meV/Å
point 4
DAV:  13    -0.343048935889E+03   -0.46424E-06   -0.13569E-05 16650   0.229E-02
   1 F= -.34304894E+03 E0= -.34304894E+03  d E =-.246582E-11  mag=     3.0000
  in kB      -7.88229     2.44442   -10.32670    -2.85070    30.77105   -54.94775
  largest force 547.5 meV/Å
point 5
DAV:  13    -0.343119499557E+03    0.82749E-07   -0.39574E-06  9466   0.174E-02
   1 F= -.34311950E+03 E0= -.34311950E+03  d E =-.212066E-12  mag=     3.0000
  in kB      -7.65628    -2.72552    -7.78288     1.44362    29.06775   -47.86678
  largest force 150.4 meV/Å
point 6
DAV:  14    -0.343152030444E+03   -0.92688E-06   -0.13249E-05 15840   0.240E-02
   1 F= -.34315203E+03 E0= -.34315203E+03  d E =-.686960E-17  mag=     3.0000
  in kB      -7.53334    -5.45623    -6.58677     0.75083    26.76495   -43.77495
  largest force 104.8 meV/Å
point 7
DAV:  13    -0.343158524889E+03    0.22921E-06   -0.23533E-06  8498   0.218E-02
   1 F= -.34315852E+03 E0= -.34315852E+03  d E =-.824832E-15  mag=     3.0000
  in kB      -6.44256    -4.08903    -5.13278    -0.12019    22.21546   -39.18576
  largest force 94.0 meV/Å
point 8
DAV:  12    -0.343161103160E+03   -0.79433E-06   -0.23111E-06  8178   0.155E-02
   1 F= -.34316110E+03 E0= -.34316110E+03  d E =-.348874E-24  mag=     3.0000
  in kB      -5.53762    -6.65379    -5.70078     0.03511    23.29998   -40.48661
  largest force 65.4 meV/Å
point 9
DAV:  11    -0.343164240223E+03    0.12552E-05   -0.81666E-06 12604   0.223E-02
   1 F= -.34316424E+03 E0= -.34316424E+03  d E =-.409586E-17  mag=     3.0000
  in kB      -4.09128    -5.51069    -4.77351    -0.14439    23.68991   -41.21371
  largest force 48.9 meV/Å
point 10
DAV:  10    -0.343164919010E+03    0.12809E-05   -0.34039E-06  8482   0.215E-02
   1 F= -.34316492E+03 E0= -.34316492E+03  d E =-.100705E-15  mag=     3.0000
  in kB      -6.48502    -5.11815    -5.58506     0.02108    23.31851   -40.47124
  largest force 26.3 meV/Å
point 11
DAV:  10    -0.343165152858E+03    0.22363E-07   -0.23499E-06  7646   0.185E-02
   1 F= -.34316515E+03 E0= -.34316515E+03  d E =-.551094E-18  mag=     3.0000
  in kB      -5.89146    -5.47215    -5.41147    -0.06963    23.27867   -40.26398
  largest force 10.6 meV/Å
```

The last point's cell, positions and forces are:

```
  volume of cell :      355.30
      direct lattice vectors                 reciprocal lattice vectors
     0.020173010  0.034939873  4.623122228    -0.020870955  0.009993067  0.216319583
     9.250768257  0.306962130  0.878352641     0.106300407  0.056762018 -0.000892829
    -4.365784810  8.163415283 -0.798335742    -0.003907797  0.120320604 -0.000892288

 POSITION                                       TOTAL-FORCE (eV/Angst)
 -----------------------------------------------------------------------------------
     -1.99066      7.13182      3.98417         0.002716      0.001011      0.002578
      6.89582      1.37350      0.71897        -0.002716     -0.001011     -0.002578
     -0.14983      2.51376      4.09101         0.000862      0.000930      0.001822
      2.76482      6.99111      4.44120         0.001312     -0.002415      0.002464
      2.14034      1.51420      0.26194        -0.001312      0.002415     -0.002464
      5.05498      5.99155      0.61213        -0.000862     -0.000930     -0.001822
      1.22765      8.26846      2.93558         0.000279      0.001709      0.001894
      1.90463      3.28533      3.12933         0.002290      0.003938     -0.000787
      3.00053      5.21999      1.57381        -0.002290     -0.003938      0.000787
      3.67751      0.23686      1.76756        -0.000279     -0.001709     -0.001894
     -2.44435      4.97452      2.89516         0.000637     -0.004718     -0.004234
      7.34951      3.53080      1.80797        -0.000637      0.004718      0.004234
     -0.90346      7.25444      0.23987        -0.006581     -0.008231     -0.000519
      5.78327      4.97068      4.60754        -0.002829     -0.000363     -0.006505
     -0.87811      3.53464      0.09560         0.002829      0.000363      0.006505
      5.80862      1.25088      4.46327         0.006581      0.008231      0.000519
      2.66298      2.63170      4.07354         0.002659     -0.000078     -0.000660
      2.24218      5.87362      0.62960        -0.002659      0.000078      0.000660
      2.96389      1.35412      1.43386         0.003024      0.001418     -0.001708
     -1.72952      6.11541      3.01318        -0.001712     -0.000018      0.000634
      6.63468      2.38991      1.68996         0.001712      0.000018     -0.000634
      1.94127      7.15120      3.26928        -0.003024     -0.001418      0.001708
      0.58864      3.02565      3.01001         0.003031      0.003119      0.000891
      4.31651      5.47967      1.69313        -0.003031     -0.003119     -0.000891
      1.95550      0.23274      4.10495        -0.001117      0.001810      0.000793
      4.23557      6.77214      4.15890        -0.004698     -0.004966     -0.001379
      8.22471      1.67294      4.55411         0.003104      0.000655     -0.000374
     -3.31955      6.83237      0.14903        -0.003104     -0.000655      0.000374
      0.66958      1.73318      0.54424         0.004698      0.004966      0.001379
      2.94966      8.27257      0.59819         0.001117     -0.001810     -0.000793
      4.63547      0.17095      2.75074         0.000000     -0.000000     -0.000000
     -2.17281      4.09918      1.91239         0.000000     -0.000000     -0.000000
      2.45258      4.25266      2.35157         0.000000     -0.000000     -0.000000
      0.00000      0.00000      0.00000         0.000000     -0.000000     -0.000000
      4.80619      3.08720      3.27496        -0.002023      0.000982      0.002494
      0.09896      5.41812      1.42818         0.002023     -0.000982     -0.002494
 -----------------------------------------------------------------------------------
    total drift:                                0.000000     -0.000000      0.000000
```

The levels, in eV, are:

```
on the mesh  k = 0.5000 -0.3333 0.3333  spin 1  highest filled 2.6981  lowest empty 3.2211
on the mesh  k = 0.0000 0.0000 0.0000  spin 1  highest filled 2.6546  lowest empty 3.1826
```

The gap is 3.1826 − 2.6981 = 0.4845 eV.

Step 3:

```
point 1
DAV:  25    -0.342353213487E+03   -0.10206E-06   -0.12738E-06  7714   0.165E-02
   1 F= -.34235321E+03 E0= -.34235058E+03  d E =-.526418E-02  mag=     3.0001
  in kB     -11.29163    -3.35374    -3.93902     1.13426    30.00466   -49.55559
  largest force 395.5 meV/Å
point 2
DAV:  15    -0.342442339963E+03   -0.50285E-06   -0.27722E-06  8290   0.165E-02
   1 F= -.34244234E+03 E0= -.34244106E+03  d E =-.255816E-02  mag=     3.0000
  in kB     -12.59307    -9.95598    -7.29757    -1.55072    29.70272   -52.38909
  largest force 225.3 meV/Å
point 3
DAV:  14    -0.342493648023E+03   -0.55843E-06   -0.51877E-06 10274   0.275E-02
   1 F= -.34249365E+03 E0= -.34249365E+03  d E =-.203379E-06  mag=     2.9999
  in kB     -17.70429   -18.47834   -15.48217    -5.56012    29.51573   -50.03243
  largest force 576.8 meV/Å
point 4
DAV:  13    -0.342421465027E+03   -0.10316E-05   -0.84546E-06 12954   0.329E-02
   1 F= -.34242147E+03 E0= -.34242147E+03  d E =-.509544E-14  mag=     2.9996
  in kB       1.64209   -15.55273    -9.39851    -2.66320    31.79401   -59.58130
  largest force 1061.7 meV/Å
point 5
DAV:  13    -0.342537210016E+03   -0.15039E-05   -0.12384E-05 11142   0.258E-02
   1 F= -.34253721E+03 E0= -.34253721E+03  d E =-.169224E-11  mag=     3.0000
  in kB      -1.07724     1.44596    -3.25693     0.86676    29.48647   -52.76954
  largest force 304.1 meV/Å
point 6
DAV:  12    -0.342558940647E+03    0.12294E-05   -0.10584E-05 12160   0.242E-02
   1 F= -.34255894E+03 E0= -.34255894E+03  d E =-.526297E-22  mag=     3.0000
  in kB      -4.76285    -4.15594    -5.21342     0.30378    30.89305   -50.80440
  largest force 94.2 meV/Å
point 7
DAV:  12    -0.342564775623E+03    0.22015E-06   -0.12973E-05 11260   0.232E-02
   1 F= -.34256478E+03 E0= -.34256478E+03  d E =-.279980E-11  mag=     3.0000
  in kB      -7.27827    -7.23447    -6.48648     0.14368    30.07221   -50.48807
  largest force 64.6 meV/Å
point 8
DAV:  13    -0.342569236571E+03   -0.55420E-06   -0.16801E-05 13704   0.349E-02
   1 F= -.34256924E+03 E0= -.34256924E+03  d E =-.434521E-19  mag=     3.0002
  in kB      -7.68555    -6.59945    -6.25560    -0.96343    28.67986   -48.12813
  largest force 99.9 meV/Å
point 9
DAV:  12    -0.342572515972E+03    0.14964E-05   -0.41554E-06  9784   0.167E-02
   1 F= -.34257252E+03 E0= -.34257252E+03  d E =-.231112E-21  mag=     3.0000
  in kB      -6.61921    -6.63210    -5.53509    -0.47969    27.37023   -47.60227
  largest force 56.7 meV/Å
point 10
DAV:  10    -0.342573663242E+03   -0.23152E-07   -0.22422E-06  8046   0.149E-02
   1 F= -.34257366E+03 E0= -.34257366E+03  d E =-.196206E-21  mag=     3.0000
  in kB      -5.40555    -5.08482    -5.19651     0.23970    27.60941   -46.96563
  largest force 28.7 meV/Å
point 11
DAV:   9    -0.342573791751E+03    0.15744E-05   -0.18084E-06  8302   0.201E-02
   1 F= -.34257379E+03 E0= -.34257379E+03  d E =-.403453E-22  mag=     3.0000
  in kB      -5.37339    -5.15145    -5.17028     0.02831    27.64497   -46.90502
  largest force 16.3 meV/Å
```

The last point's cell, positions and forces are:

```
  volume of cell :      349.29
      direct lattice vectors                 reciprocal lattice vectors
     0.044404320  0.078689881  4.501571580    -0.032624929  0.013929681  0.222222960
     9.157339364  0.471312385  1.314861067     0.106711806  0.053951213 -0.001995721
    -4.197474462  8.260368073 -1.134025940    -0.005777871  0.117848986 -0.002003069

 POSITION                                       TOTAL-FORCE (eV/Angst)
 -----------------------------------------------------------------------------------
     -1.80627      7.28076      3.66842        -0.003199     -0.005665      0.000286
      6.81054      1.52962      1.01399         0.003199      0.005665     -0.000286
     -0.08945      2.50052      3.81712         0.002107     -0.000686     -0.000617
      2.87093      7.29072      4.38837         0.000152      0.002665      0.000186
      2.13334      1.51965      0.29404        -0.000152     -0.002665     -0.000186
      5.09372      6.30985      0.86528        -0.002107      0.000686      0.000617
      1.36147      8.50870      2.76533         0.001587     -0.004248     -0.003124
      1.98493      3.33715      2.99898        -0.000543      0.002295     -0.001887
      3.01934      5.47322      1.68343         0.000543     -0.002295      0.001887
      3.64280      0.30167      1.91708        -0.001587      0.004248      0.003124
     -2.25481      5.08871      2.64352        -0.001046      0.002314     -0.002276
      7.25908      3.72166      2.03889         0.001046     -0.002314      0.002276
     -0.77856      7.39254      0.08493         0.003904     -0.015648     -0.002604
      5.88013      5.30068      4.82642        -0.005206     -0.000910      0.004425
     -0.87586      3.50969     -0.14401         0.005206      0.000910     -0.004425
      5.78283      1.41783      4.59748        -0.003904      0.015648      0.002604
      2.69694      2.68562      3.98873         0.006388      0.001677      0.002607
      2.30733      6.12475      0.69368        -0.006388     -0.001677     -0.002607
      2.93058      1.39992      1.48866        -0.004017      0.009374      0.001081
     -1.52155      6.21350      2.75617         0.007887      0.005262     -0.000757
      6.52582      2.59687      1.92623        -0.007887     -0.005262      0.000757
      2.07369      7.41045      3.19375         0.004017     -0.009374     -0.001081
      0.70696      2.97832      2.77387        -0.004429     -0.000840     -0.000597
      4.29731      5.83205      1.90854         0.004429      0.000840      0.000597
      2.00136      0.25138      4.05325        -0.002392      0.006833      0.000617
      4.35918      7.07072      4.20178        -0.001122     -0.000463      0.000276
      8.20085      1.81765      4.74748         0.000428     -0.001926     -0.000908
     -3.19658      6.99272     -0.06507        -0.000428      0.001926      0.000908
      0.64509      1.73965      0.48063         0.001122      0.000463     -0.000276
      3.00291      8.55899      0.62915         0.002392     -0.006833     -0.000617
      4.60087      0.27500      2.90822        -0.000000     -0.000000     -0.000000
     -2.07654      4.16953      1.68377        -0.000000     -0.000000      0.000000
      2.50213      4.40519      2.34120        -0.000000     -0.000000     -0.000000
      0.00000      0.00000      0.00000        -0.000000     -0.000000      0.000000
      4.77963      3.46893      4.09688        -0.004340     -0.005511     -0.008163
      0.22464      5.34144      0.58553         0.004340      0.005511      0.008163
 -----------------------------------------------------------------------------------
    total drift:                                0.000000      0.000000     -0.000000
```

The levels, in eV, are:

```
on the mesh  k = 0.5000 0.0000 0.0000  spin 1  highest filled 2.7535  lowest empty 3.4515
on the mesh  k = 0.0000 0.0000 0.0000  spin 1  highest filled 2.6892  lowest empty 3.3405
```

The gap is 3.3405 − 2.7535 = 0.5870 eV.

Step 4:

```
point 1
DAV:  22    -0.341574153101E+03   -0.46631E-06   -0.23522E-06  7936   0.190E-02
   1 F= -.34157415E+03 E0= -.34157059E+03  d E =-.712115E-02  mag=     3.0000
  in kB     -11.90908    -1.77193    -1.24059     1.16411    37.82742   -63.34403
  largest force 527.1 meV/Å
point 2
DAV:  14    -0.341700325951E+03   -0.10324E-05   -0.14240E-05 15512   0.245E-02
   1 F= -.34170033E+03 E0= -.34169926E+03  d E =-.213090E-02  mag=     3.0000
  in kB     -15.41597    -7.30349    -6.23501    -1.26891    38.35593   -64.72872
  largest force 365.8 meV/Å
point 3
DAV:  13    -0.341793214129E+03    0.83014E-06   -0.46030E-06  9908   0.259E-02
   1 F= -.34179321E+03 E0= -.34179321E+03  d E =-.126505E-19  mag=     3.0000
  in kB     -16.07264   -13.67013   -10.24893    -3.27609    38.82805   -67.11382
  largest force 355.0 meV/Å
point 4
DAV:  13    -0.341825349877E+03   -0.17465E-05   -0.10545E-05 12942   0.328E-02
   1 F= -.34182535E+03 E0= -.34182535E+03  d E =-.153521E-39  mag=     2.9998
  in kB     -10.63359   -12.23808    -9.21778    -3.45412    37.63284   -65.12272
  largest force 293.7 meV/Å
point 5
DAV:  11    -0.341821299630E+03   -0.13783E-05   -0.17107E-05 17680   0.322E-02
   1 F= -.34182130E+03 E0= -.34182130E+03  d E =-.283989E-21  mag=     3.0000
  in kB       0.42332    -0.53269    -0.75481     2.54054    37.65725   -67.12013
  largest force 382.0 meV/Å
point 6
DAV:  12    -0.341835237992E+03    0.83245E-06   -0.15922E-06  7866   0.189E-02
   1 F= -.34183524E+03 E0= -.34183524E+03  d E =-.448614E-26  mag=     3.0000
  in kB      -6.03479    -5.96342    -6.09544    -0.91166    38.04153   -63.97159
  largest force 112.5 meV/Å
point 7
DAV:  10    -0.341835606615E+03    0.72505E-06   -0.67564E-06 11298   0.292E-02
   1 F= -.34183561E+03 E0= -.34183561E+03  d E =-.186120E-36  mag=     3.0000
  in kB      -2.90153    -4.40938    -3.64325     1.02737    38.20199   -66.66471
  largest force 124.6 meV/Å
point 8
DAV:   8    -0.341837061595E+03   -0.10004E-05   -0.16981E-05 11226   0.294E-02
   1 F= -.34183706E+03 E0= -.34183706E+03  d E =-.683421E-35  mag=     3.0000
  in kB      -6.05774    -6.44037    -5.46044    -0.06407    38.28850   -65.57103
  largest force 25.7 meV/Å
point 9
DAV:   8    -0.341837243600E+03    0.22166E-06   -0.62164E-06 10170   0.253E-02
   1 F= -.34183724E+03 E0= -.34183724E+03  d E =-.118938E-32  mag=     3.0000
  in kB      -5.81601    -5.66508    -5.87880    -0.12024    38.36646   -65.43389
  largest force 22.8 meV/Å
point 10
DAV:   7    -0.341837248427E+03    0.50186E-06   -0.13438E-05 12606   0.310E-02
   1 F= -.34183725E+03 E0= -.34183725E+03  d E =-.342275E-31  mag=     3.0000
  in kB      -5.62209    -5.69082    -5.57850     0.05023    38.36449   -65.59048
  largest force 14.1 meV/Å
```

The last point's cell, positions and forces are:

```
  volume of cell :      343.92
      direct lattice vectors                 reciprocal lattice vectors
     0.057889040  0.103353703  4.435446901    -0.044085032  0.018822510  0.225593201
     9.087587182  0.549615419  1.730023014     0.107351673  0.052731381 -0.002629829
    -4.108207133  8.289045922 -1.494420436    -0.006568402  0.116910034 -0.002638482

 POSITION                                       TOTAL-FORCE (eV/Angst)
 -----------------------------------------------------------------------------------
     -1.72133      7.33418      3.40726         0.003877     -0.004171     -0.001542
      6.75860      1.60784      1.26379        -0.003877      0.004171      0.001542
     -0.02445      2.48223      3.64521         0.002264      0.004738     -0.000144
      2.89026      7.41995      4.32412        -0.001682     -0.004968      0.000725
      2.14701      1.52206      0.34693         0.001682      0.004968     -0.000725
      5.06172      6.45979      1.02584        -0.002264     -0.004738      0.000144
      1.42542      8.61397      2.59302         0.000241     -0.001275     -0.003448
      2.05902      3.34966      2.95062         0.000848      0.003182     -0.001929
      2.97825      5.59235      1.72043        -0.000848     -0.003182      0.001929
      3.61185      0.32804      2.07803        -0.000241      0.001275      0.003448
     -2.17547      5.12301      2.42133         0.001091     -0.007478     -0.002857
      7.21274      3.81901      2.24971        -0.001091      0.007478      0.002857
     -0.74799      7.42537     -0.06560        -0.000056     -0.001331     -0.002435
      5.87379      5.44324      5.00869         0.002107      0.001173     -0.008506
     -0.83652      3.49878     -0.33764        -0.002107     -0.001173      0.008506
      5.78526      1.51665      4.73665         0.000056      0.001331      0.002435
      2.73974      2.72526      3.98577        -0.002271     -0.004496      0.002250
      2.29753      6.21675      0.68527         0.002271      0.004496     -0.002250
      2.93747      1.42469      1.55828        -0.001571     -0.001658      0.000105
     -1.41765      6.23094      2.54272        -0.003136      0.004395      0.003649
      6.45492      2.71108      2.12833         0.003136     -0.004395     -0.003649
      2.09980      7.51732      3.11277         0.001571      0.001658     -0.000105
      0.82627      2.91455      2.63941        -0.001031     -0.002611      0.001217
      4.21100      6.02746      2.03164         0.001031      0.002611     -0.001217
      2.05042      0.25385      4.08368        -0.000061      0.001180     -0.002115
      4.39894      7.20203      4.22883         0.002795      0.002758     -0.001096
      8.20403      1.87209      4.99636         0.002170     -0.004955      0.004268
     -3.16676      7.06992     -0.32531        -0.002170      0.004955     -0.004268
      0.63833      1.73999      0.44222        -0.002795     -0.002758      0.001096
      2.98684      8.68816      0.58737         0.000061     -0.001180      0.002115
      4.57274      0.32648      3.08273         0.000000     -0.000000      0.000000
     -2.02516      4.19620      1.47051         0.000000     -0.000000      0.000000
      2.51863      4.47101      2.33552         0.000000     -0.000000      0.000000
      0.00000      0.00000      0.00000         0.000000     -0.000000      0.000000
      4.72748      3.60767      4.40548         0.000816      0.000546      0.014051
      0.30979      5.33435      0.26556        -0.000816     -0.000546     -0.014051
 -----------------------------------------------------------------------------------
    total drift:                               -0.000000      0.000000     -0.000000
```

The levels, in eV, are:

```
on the mesh  k = 0.2500 0.0000 0.3333  spin 1  highest filled 2.8784  lowest empty 3.4879
on the mesh  k = 0.0000 0.0000 0.0000  spin 1  highest filled 2.8070  lowest empty 3.4180
```

The gap is 3.4180 − 2.8784 = 0.5396 eV.

Step 5:

```
point 1
DAV:  20    -0.340490661285E+03   -0.17648E-05   -0.20696E-06  9046   0.232E-02
   1 F= -.34049066E+03 E0= -.34049066E+03  d E =-.675049E-33  mag=     3.0001
  in kB      -9.22859     0.98577   -24.94025     1.42125    78.45944  -137.87434
  largest force 1339.7 meV/Å
point 2
DAV:  13    -0.340746916980E+03   -0.19740E-07   -0.63636E-06 10842   0.303E-02
   1 F= -.34074692E+03 E0= -.34074691E+03  d E =-.148912E-04  mag=     3.0000
  in kB     -10.90877     1.90675    -1.19069    -4.52849    47.21451   -85.23917
  largest force 436.5 meV/Å
point 3
DAV:  14    -0.340718133027E+03   -0.45708E-07   -0.24962E-06  8872   0.184E-02
   1 F= -.34071813E+03 E0= -.34071813E+03  d E =-.632223E-31  mag=     3.0000
  in kB       2.26161    -8.86301    -1.27988    -0.25867    46.69499   -81.72762
  largest force 854.3 meV/Å
point 4
DAV:  13    -0.340799283259E+03    0.51211E-06   -0.94101E-06 13836   0.265E-02
   1 F= -.34079928E+03 E0= -.34079928E+03  d E =-.109252E-06  mag=     3.0000
  in kB     -13.10532    -0.97901   -10.47006    -1.17906    53.65009   -88.05072
  largest force 305.6 meV/Å
point 5
DAV:  12    -0.340822595084E+03   -0.54566E-06   -0.42346E-06 10036   0.214E-02
   1 F= -.34082260E+03 E0= -.34082260E+03  d E =-.165410E-14  mag=     3.0000
  in kB      -7.14842    -4.28856    -8.74932    -1.75147    51.80552   -90.75357
  largest force 310.9 meV/Å
point 6
DAV:  13    -0.340832020042E+03   -0.61896E-06   -0.11062E-05 14178   0.205E-02
   1 F= -.34083202E+03 E0= -.34083202E+03  d E =-.306044E-13  mag=     3.0000
  in kB      -3.68910    -6.73599    -3.30767     1.74957    50.49427   -87.20868
  largest force 137.2 meV/Å
point 7
DAV:  11    -0.340837780503E+03   -0.15489E-05   -0.94472E-06 13472   0.255E-02
   1 F= -.34083778E+03 E0= -.34083778E+03  d E =-.430850E-14  mag=     3.0000
  in kB      -5.97768    -5.23694    -5.49570    -0.11408    51.28942   -88.06717
  largest force 29.3 meV/Å
point 8
DAV:   8    -0.340838025756E+03    0.21080E-06   -0.13475E-05 12170   0.265E-02
   1 F= -.34083803E+03 E0= -.34083803E+03  d E =-.615457E-13  mag=     3.0000
  in kB      -5.99804    -5.54967    -5.74344    -0.23339    51.27240   -88.39873
  largest force 9.1 meV/Å
```

The last point's cell, positions and forces are:

```
  volume of cell :      339.79
      direct lattice vectors                 reciprocal lattice vectors
     0.068337398  0.122593461  4.355895042    -0.055247029  0.023733966  0.229772710
     9.065025036  0.573450440  2.120379932     0.107758338  0.052070782 -0.003156059
    -4.090894882  8.354018107 -1.846536807    -0.006586189  0.115780256 -0.003155223

 POSITION                                       TOTAL-FORCE (eV/Angst)
 -----------------------------------------------------------------------------------
     -1.71123      7.41639      3.12163        -0.002638      0.006169     -0.000799
      6.75370      1.63367      1.50811         0.002638     -0.006169      0.000799
      0.03599      2.46949      3.49339        -0.006007     -0.005188      0.003832
      2.87310      7.52591      4.22641         0.004419      0.004858      0.002497
      2.16937      1.52415      0.40333        -0.004419     -0.004858     -0.002497
      5.00648      6.58057      1.13635         0.006007      0.005188     -0.003832
      1.44514      8.71397      2.40829         0.000399      0.000691     -0.002685
      2.12020      3.36920      2.91283         0.003859     -0.007398      0.003537
      2.92227      5.68086      1.71691        -0.003859      0.007398     -0.003537
      3.59732      0.33609      2.22145        -0.000399     -0.000691      0.002685
     -2.16388      5.18716      2.17749        -0.003023      0.000528      0.000413
      7.20635      3.86290      2.45225         0.003023     -0.000528     -0.000413
     -0.78535      7.48530     -0.23291        -0.000946      0.000953     -0.001446
      5.83796      5.56003      5.12405         0.005090     -0.005927     -0.000699
     -0.79549      3.49003     -0.49431        -0.005090      0.005927      0.000699
      5.82782      1.56476      4.86265         0.000946     -0.000953      0.001446
      2.77619      2.76716      3.98082        -0.000625      0.004652     -0.007373
      2.26628      6.28290      0.64892         0.000625     -0.004652      0.007373
      2.97492      1.43171      1.61698        -0.000081      0.000197     -0.001285
     -1.38873      6.28285      2.30133        -0.000272     -0.002427     -0.000823
      6.43120      2.76721      2.32841         0.000272      0.002427      0.000823
      2.06755      7.61836      3.01275         0.000081     -0.000197      0.001285
      0.93630      2.86896      2.53061         0.007929      0.001535     -0.003409
      4.10617      6.18110      2.09913        -0.007929     -0.001535      0.003409
      2.09312      0.25492      4.09643         0.005748     -0.005307      0.004665
      4.40505      7.31394      4.21226        -0.000899      0.001634      0.000996
      8.24651      1.87876      5.23195        -0.000810      0.003895     -0.003794
     -3.20404      7.17130     -0.60221         0.000810     -0.003895      0.003794
      0.63741      1.73612      0.41748         0.000899     -0.001634     -0.000996
      2.94935      8.79514      0.53331        -0.005748      0.005307     -0.004665
      4.56668      0.34802      3.23814        -0.000000     -0.000000     -0.000000
     -2.01128      4.23831      1.25468        -0.000000     -0.000000     -0.000000
      2.52123      4.52503      2.31487        -0.000000     -0.000000     -0.000000
      0.00000      0.00000      0.00000        -0.000000     -0.000000     -0.000000
      4.72795      3.65887      4.58149         0.002753     -0.001237     -0.008414
      0.31452      5.39119      0.04824        -0.002753      0.001237      0.008414
 -----------------------------------------------------------------------------------
    total drift:                                0.000000     -0.000000     -0.000000
```

The levels, in eV, are:

```
on the mesh  k = -0.2500 0.0000 0.3333  spin 1  highest filled 2.9647  lowest empty 3.5508
on the mesh  k = 0.0000 0.0000 0.0000  spin 1  highest filled 2.8948  lowest empty 3.4570
```

The gap is 3.4570 − 2.9647 = 0.4923 eV.

Step 6:

```
point 1
DAV:  20    -0.339212554221E+03   -0.12640E-05   -0.15968E-06  8796   0.246E-02
   1 F= -.33921255E+03 E0= -.33921255E+03  d E =-.436962E-23  mag=     3.0001
  in kB      -3.34018     0.41627   -29.34780    -1.51558    91.11502  -160.33288
  largest force 1449.4 meV/Å
point 2
DAV:  14    -0.339525378783E+03   -0.61298E-06   -0.20540E-06  8820   0.101E-02
   1 F= -.33952538E+03 E0= -.33952538E+03  d E =-.514316E-11  mag=     3.0000
  in kB      -6.14191    -1.54983    -6.33328    -3.35446    65.89114  -114.75773
  largest force 373.9 meV/Å
point 3
DAV:  13    -0.339530730359E+03   -0.10788E-05   -0.12570E-05 15792   0.246E-02
   1 F= -.33953073E+03 E0= -.33953073E+03  d E =-.705673E-11  mag=     3.0000
  in kB      -7.04728    -5.14195    -7.14812     1.96165    65.89186  -107.03182
  largest force 465.6 meV/Å
point 4
DAV:  15    -0.339380186331E+03   -0.63291E-06   -0.81946E-06 12024   0.179E-02
   1 F= -.33938019E+03 E0= -.33938019E+03  d E =-.684704E-67  mag=     3.0000
  in kB       2.33780    -8.64360    -1.57429     0.76296    58.91927  -110.56284
  largest force 1152.4 meV/Å
point 5
DAV:  13    -0.339560855435E+03   -0.15647E-05   -0.10329E-05 13354   0.253E-02
   1 F= -.33956086E+03 E0= -.33956086E+03  d E =-.436475E-12  mag=     3.0000
  in kB      -5.91837    -5.71081    -5.15836     0.22028    63.93987  -112.35071
  largest force 104.8 meV/Å
point 6
DAV:  11    -0.339563683116E+03    0.51066E-06   -0.47585E-06 10292   0.232E-02
   1 F= -.33956368E+03 E0= -.33956368E+03  d E =-.424440E-16  mag=     3.0000
  in kB      -5.80631    -5.73781    -5.97900    -0.36713    64.34191  -110.44933
  largest force 40.9 meV/Å
point 7
DAV:   8    -0.339564148640E+03    0.87961E-06   -0.13640E-05 11396   0.316E-02
   1 F= -.33956415E+03 E0= -.33956415E+03  d E =-.488416E-17  mag=     3.0000
  in kB      -5.92487    -5.51627    -5.89820    -0.33292    64.36547  -110.22987
  largest force 16.3 meV/Å
point 8
DAV:   9    -0.339563755786E+03    0.90107E-06   -0.17255E-05 12482   0.317E-02
   1 F= -.33956376E+03 E0= -.33956376E+03  d E =-.169022E-15  mag=     3.0000
  in kB      -5.89621    -5.21917    -5.46498    -0.14370    64.16792  -110.05850
  largest force 29.3 meV/Å
point 9
DAV:  10    -0.339564342326E+03    0.11067E-07   -0.19960E-06  7564   0.188E-02
   1 F= -.33956434E+03 E0= -.33956434E+03  d E =-.421294E-17  mag=     3.0000
  in kB      -5.89199    -5.37909    -5.57741    -0.12210    64.41187  -110.52130
  largest force 9.3 meV/Å
```

The last point's cell, positions and forces are:

```
  volume of cell :      336.83
      direct lattice vectors                 reciprocal lattice vectors
     0.078860613  0.143095037  4.250590197    -0.066173003  0.028068626  0.235544222
     9.086215266  0.542845936  2.487962559     0.107984693  0.051868510 -0.003749565
    -4.150562656  8.483652918 -2.176999589    -0.005793498  0.114081389 -0.003733035

 POSITION                                       TOTAL-FORCE (eV/Angst)
 -----------------------------------------------------------------------------------
     -1.77270      7.55408      2.80672        -0.002341      0.001747     -0.002121
      6.78721      1.61551      1.75483         0.002341     -0.001747      0.002121
      0.09434      2.46671      3.34810         0.002836     -0.006775      0.000364
      2.81301      7.65053      4.10220         0.001270      0.004393      0.001666
      2.20150      1.51906      0.45935        -0.001270     -0.004393     -0.001666
      4.92018      6.70289      1.21345        -0.002836      0.006775     -0.000364
      1.41702      8.84697      2.21764         0.000904      0.001979     -0.000920
      2.16981      3.40148      2.87149         0.001533     -0.003248      0.000439
      2.84470      5.76811      1.69007        -0.001533      0.003248     -0.000439
      3.59749      0.32262      2.34391        -0.000904     -0.001979      0.000920
     -2.22668      5.30457      1.90382        -0.003069      0.008664      0.001362
      7.24119      3.86503      2.65774         0.003069     -0.008664     -0.001362
     -0.88275      7.59621     -0.41687         0.003834     -0.000412      0.003316
      5.75753      5.68190      5.16248         0.003420      0.002512      0.004128
     -0.74301      3.48769     -0.60093        -0.003420     -0.002512     -0.004128
      5.89726      1.57338      4.97843        -0.003834      0.000412     -0.003316
      2.81159      2.81166      3.95654        -0.005527      0.001877     -0.003132
      2.20292      6.35794      0.60501         0.005527     -0.001877      0.003132
      3.03272      1.41680      1.66465         0.001127     -0.001544      0.002095
     -1.43795      6.39075      2.02917        -0.000132     -0.000617      0.001238
      6.45246      2.77884      2.53239         0.000132      0.000617     -0.001238
      1.98179      7.75280      2.89690        -0.001127      0.001544     -0.002095
      1.03913      2.84070      2.42695         0.000403      0.005705      0.006112
      3.97538      6.32889      2.13460        -0.000403     -0.005705     -0.006112
      2.13743      0.25443      4.07322         0.005415      0.000980     -0.002329
      4.37043      7.44659      4.16115        -0.001660     -0.004109     -0.000216
      8.32041      1.84872      5.44209        -0.001159      0.004342      0.000692
     -3.30590      7.32088     -0.88054         0.001159     -0.004342     -0.000692
      0.64408      1.72301      0.40040         0.001660      0.004109      0.000216
      2.87708      8.91516      0.48833        -0.005415     -0.000980      0.002329
      4.58254      0.34297      3.36928         0.000000     -0.000000     -0.000000
     -2.03585      4.31337      1.03680         0.000000     -0.000000     -0.000000
      2.50726      4.58480      2.28078         0.000000      0.000000     -0.000000
      0.00000      0.00000      0.00000         0.000000      0.000000     -0.000000
      4.75834      3.65652      4.71669        -0.002529     -0.003182      0.006575
      0.25617      5.51307     -0.15513         0.002529      0.003182     -0.006575
 -----------------------------------------------------------------------------------
    total drift:                               -0.000000      0.000000     -0.000000
```

The levels, in eV, are:

```
on the mesh  k = -0.2500 0.0000 0.3333  spin 1  highest filled 3.0024  lowest empty 3.5511
on the mesh  k = 0.0000 0.0000 0.0000  spin 1  highest filled 2.9564  lowest empty 3.4191
```

The gap is 3.4191 − 3.0024 = 0.4167 eV.

Step 7:

```
point 1
DAV:  21    -0.337668559968E+03   -0.41601E-06   -0.11468E-06  8052   0.144E-02
   1 F= -.33766856E+03 E0= -.33766856E+03  d E =-.123099E-17  mag=     3.0000
  in kB       3.13400     0.75801   -33.26128    -4.49814   104.52086  -181.22609
  largest force 1503.4 meV/Å
point 2
DAV:  14    -0.337994175971E+03   -0.42708E-06   -0.17587E-06  8306   0.987E-03
   1 F= -.33799418E+03 E0= -.33799418E+03  d E =-.284096E-13  mag=     3.0000
  in kB      -3.80723    -1.01071   -11.49086    -2.93471    81.44608  -138.04909
  largest force 184.2 meV/Å
point 3
DAV:  12    -0.338032355396E+03   -0.11463E-05   -0.81732E-06 11146   0.247E-02
   1 F= -.33803236E+03 E0= -.33803236E+03  d E =-.216437E-10  mag=     3.0000
  in kB      -5.68294    -3.70891    -7.94708    -0.92416    77.61970  -130.24262
  largest force 219.3 meV/Å
point 4
DAV:  13    -0.337969262423E+03    0.14395E-06   -0.10065E-05 14328   0.297E-02
   1 F= -.33796926E+03 E0= -.33796926E+03  d E =-.447682E-34  mag=     3.0000
  in kB      -3.40248    -4.53022    -1.68835    -1.75017    69.53639  -127.22602
  largest force 688.4 meV/Å
point 5
DAV:  13    -0.338045440631E+03   -0.77242E-06   -0.49036E-06 10450   0.220E-02
   1 F= -.33804544E+03 E0= -.33804544E+03  d E =-.348952E-07  mag=     3.0000
  in kB      -3.52234    -4.83740    -5.66370    -1.57098    75.62653  -129.51600
  largest force 113.0 meV/Å
point 6
DAV:  12    -0.338056331344E+03    0.99652E-06   -0.16588E-06  8100   0.188E-02
   1 F= -.33805633E+03 E0= -.33805633E+03  d E =-.216921E-06  mag=     3.0000
  in kB      -4.45533    -5.66431    -6.48753    -1.03450    74.93242  -128.07686
  largest force 108.7 meV/Å
point 7
DAV:  12    -0.338071572611E+03    0.13704E-05   -0.24084E-06  8762   0.227E-02
   1 F= -.33807157E+03 E0= -.33807143E+03  d E =-.278532E-03  mag=     3.0004
  in kB      -6.40317    -6.44215    -8.01125    -0.85325    74.04210  -125.44728
  largest force 184.7 meV/Å
point 8
DAV:  14    -0.338111318033E+03   -0.46302E-06   -0.20593E-06  8260   0.179E-02
   1 F= -.33811132E+03 E0= -.33811003E+03  d E =-.258249E-02  mag=     3.0000
  in kB      -9.52877    -7.49058   -10.77488    -1.46145    72.36087  -119.77157
  largest force 411.2 meV/Å
point 9
DAV:  14    -0.338296095898E+03   -0.12664E-05   -0.45500E-06  9718   0.223E-02
   1 F= -.33829610E+03 E0= -.33829402E+03  d E =-.415973E-02  mag=     3.0000
  in kB      -9.69130    -8.50121   -14.37454    -2.28168    67.36250  -106.02731
  largest force 893.0 meV/Å
point 10
DAV:  13    -0.338658074977E+03   -0.16826E-05   -0.88793E-06 12492   0.204E-02
   1 F= -.33865807E+03 E0= -.33865786E+03  d E =-.427861E-03  mag=     3.0001
  in kB       6.64416     0.47361    -7.70766    -4.17657    62.05486   -93.00233
  largest force 1088.4 meV/Å
point 11
DAV:  12    -0.338370059004E+03   -0.12947E-05   -0.10224E-05 13784   0.375E-02
   1 F= -.33837006E+03 E0= -.33837006E+03  d E =-.577149E-47  mag=     3.0000
  in kB      25.43681     2.83954    16.42051    -5.74875    58.02074   -99.98652
  largest force 3451.2 meV/Å
point 12
DAV:  13    -0.338821897321E+03   -0.44890E-06   -0.41222E-06 10532   0.186E-02
   1 F= -.33882190E+03 E0= -.33882190E+03  d E =-.301482E-19  mag=     3.0000
  in kB       6.10368     0.89444    -5.67995    -0.67884    60.99924   -88.03278
  largest force 476.3 meV/Å
point 13
DAV:  11    -0.338921528265E+03   -0.61789E-06   -0.90195E-06 12886   0.226E-02
   1 F= -.33892153E+03 E0= -.33892153E+03  d E =-.335842E-22  mag=     3.0000
  in kB      -0.62062    -0.74477    -4.21377    -2.88446    55.98551   -87.58717
  largest force 434.9 meV/Å
point 14
DAV:  11    -0.338979229131E+03    0.62936E-06   -0.34283E-06  9310   0.179E-02
   1 F= -.33897923E+03 E0= -.33897923E+03  d E =-.113468E-27  mag=     3.0000
  in kB       1.66802    -5.05113    -4.14578    -2.06158    50.75117   -88.24297
  largest force 296.2 meV/Å
point 15
DAV:  13    -0.338988794915E+03   -0.95867E-06   -0.12837E-05 15728   0.248E-02
   1 F= -.33898879E+03 E0= -.33898879E+03  d E =-.650721E-19  mag=     3.0000
  in kB     -23.31473   -16.36426   -10.23276    -0.47731    48.76440   -80.90090
  largest force 974.7 meV/Å
point 16
DAV:  13    -0.338885895840E+03   -0.26988E-06   -0.30835E-06  9156   0.186E-02
   1 F= -.33888590E+03 E0= -.33888590E+03  d E =-.828047E-29  mag=     3.0000
  in kB     -18.67509     1.53178    -9.65052   -12.29682    55.11364   -78.90326
  largest force 1266.5 meV/Å
point 17
DAV:  12    -0.339007027723E+03   -0.73944E-06   -0.91887E-06 12124   0.254E-02
   1 F= -.33900703E+03 E0= -.33900703E+03  d E =-.209844E-31  mag=     3.0000
  in kB       5.22054    -1.51168    -3.70334     2.12618    45.44612   -83.53158
  largest force 691.7 meV/Å
point 18
DAV:  11    -0.339048012855E+03    0.14963E-05   -0.83753E-06 13310   0.284E-02
   1 F= -.33904801E+03 E0= -.33904801E+03  d E =-.535482E-29  mag=     3.0000
  in kB      -9.21385    -3.23745    -6.28984    -0.42282    45.19289   -79.01369
  largest force 218.0 meV/Å
```

The last point's cell, positions and forces are:

```
  volume of cell :      349.66
      direct lattice vectors                 reciprocal lattice vectors
     0.122682832  0.225665600  4.044201975    -0.075032243  0.025459664  0.248123067
     9.535757362  0.241515143  2.858824770     0.105362965  0.053928970 -0.006205462
    -4.734095810  8.978436049 -2.352855794    -0.000948334  0.109287404 -0.006069445

 POSITION                                       TOTAL-FORCE (eV/Angst)
 -----------------------------------------------------------------------------------
     -2.16485      7.95708      2.38778        -0.015135      0.061065     -0.001735
      7.08920      1.48854      2.16239         0.015135     -0.061065      0.001735
      0.17836      2.55586      3.45908         0.025478     -0.008658     -0.002163
      2.41618      7.73825      0.03059         0.035132      0.014640      0.004658
      2.50817      1.70737      4.51958        -0.035132     -0.014640     -0.004658
      4.74598      6.88976      1.09109        -0.025478      0.008658      0.002163
      1.50537      9.24427      2.06643        -0.000094      0.004716     -0.068667
      2.18023      3.52551      2.83511        -0.055028     -0.050744     -0.016142
      2.74411      5.92011      1.71506         0.055028      0.050744      0.016142
      3.41897      0.20134      2.48374         0.000094     -0.004716      0.068667
     -2.70924      5.73770      1.43377        -0.190267     -0.029762      0.004419
      7.63359      3.70791      3.11640         0.190267      0.029762     -0.004419
     -1.42763      7.96037     -0.56092         0.027078      0.002745      0.050858
      5.50373      6.01567      4.53473         0.169055     -0.053837     -0.126664
     -0.57939      3.42995      0.01544        -0.169055      0.053837      0.126664
      6.35197      1.48525      5.11109        -0.027078     -0.002745     -0.050858
      2.95611      2.89925      3.80602         0.069255     -0.041306      0.091408
      1.96824      6.54637      0.74415        -0.069255      0.041306     -0.091408
      3.13683      1.33152      1.66818        -0.002303      0.027777     -0.058265
     -1.81818      6.70606      1.77941         0.047649      0.008860     -0.001312
      6.74253      2.73956      2.77076        -0.047649     -0.008860      0.001312
      1.78752      8.11409      2.88199         0.002303     -0.027777      0.058265
      1.01526      2.97674      2.44906        -0.027534      0.025493     -0.010695
      3.90908      6.46887      2.10111         0.027534     -0.025493      0.010695
     -2.11359      9.20860      1.39820         0.029935      0.021962     -0.007269
      4.04340      7.91054      4.07171        -0.110773     -0.000338     -0.009959
      8.70927      1.73115      5.86914         0.000973      0.032421     -0.034693
     -3.78493      7.71446     -1.31897        -0.000973     -0.032421      0.034693
      0.88094      1.53507      0.47846         0.110773      0.000338      0.009959
      7.03794      0.23702      3.15197        -0.029935     -0.021962      0.007269
      4.82922      0.23359      3.45151        -0.000000      0.000000      0.000000
     -2.30571      4.60205      0.84567        -0.000000      0.000000      0.000000
      2.46217      4.72281      2.27509        -0.000000      0.000000      0.000000
      0.00000      0.00000      0.00000        -0.000000      0.000000      0.000000
      5.00246      3.48098      4.81367        -0.031793     -0.027778     -0.021777
     -0.07811      5.96464     -0.26350         0.031793      0.027778      0.021777
 -----------------------------------------------------------------------------------
    total drift:                                0.000000     -0.000000      0.000000
```

The levels, in eV, are:

```
on the mesh  k = -0.2500 0.3333 0.3333  spin 1  highest filled 2.4915  lowest empty 4.1209
on the mesh  k = 0.0000 0.0000 0.3333  spin 1  highest filled 2.4407  lowest empty 4.0247
```

The gap is 4.0247 − 2.4915 = 1.5332 eV.

The table follows the longest of each kind of bond that the unstrained crystal has, which are the contacts within 1.2 times an atom's nearest distance and under 1 Å longer than the sum of the covalent radii, or else under 1.1 times that sum, counting only a cation's distances to anions. Together, the steps are:

| strain (%) | stress (GPa) | energy (meV/atom) | volume (Å³/atom) | space group | gap on the mesh (eV) | cell's moment (μB) | largest atom's moment (μB) | longest Ag–O (Å) | longest B–O (Å) | longest Mn–O (Å) |
| --- | --- | --- | --- | --- | --- | --- | --- | --- | --- | --- |
| 0.00 | 0.000 | 0.00 | 10.053 | P-3 | 0.695 | 3.00 | 2.98 | 2.729 | 1.543 | 1.967 |
| 5.29 | 2.897 | 5.10 | 10.006 | P-1 | 0.579 | 3.00 | 2.97 | 2.814 | 1.548 | 1.992 |
| 10.33 | 4.651 | 17.82 | 9.869 | P-1 | 0.484 | 3.00 | 2.95 | 3.128 | 1.555 | 2.013 |
| 15.09 | 5.444 | 34.24 | 9.703 | P-1 | 0.587 | 3.00 | 2.90 | 3.808 | 1.564 | 2.015 |
| 19.86 | 7.599 | 54.70 | 9.553 | P-1 | 0.540 | 3.00 | 2.89 | 4.010 | 1.564 | 2.029 |
| 24.44 | 10.219 | 82.46 | 9.439 | P-1 | 0.492 | 3.00 | 2.89 | 4.101 | 1.568 | 2.046 |
| 28.74 | 12.792 | 117.84 | 9.356 | P-1 | 0.417 | 3.00 | 2.89 | 4.160 | 1.572 | 2.069 |
| 32.10 | 9.102 | 132.18 | 9.713 | P-1 | 1.533 | 3.00 | 3.20 | 4.242 | 1.711 | 2.515 |

At step 7 the atoms were still moving when the relaxation stopped, with a force of 218 meV/Å, so that row is no relaxed state. In the relaxed steps the other five stresses stay within 0.046 GPa of the unstrained cell's. The first step's rise in stress over its strain is 54.8 GPa, where the elastic tensor, calculated separately, gives 61.8 for a very small one. The work of a step is the mean of stress times volume at its two ends, times its logarithmic strain, summed over the components. Up to step 6 that comes to 117.2 meV per atom, against a rise in energy of 117.8.

The stress was at its highest in the last relaxed step, and the next step did not settle, so that stress, 12.79 GPa at a strain of 28.7%, is only a lower bound on this path's strength. By the last relaxed step a new bond has formed, Ag–O, from 3.97 Å at rest to 2.82, so the structure is rearranging and not only stretching. A contact that was no bond at rest counts as a new one once it comes from beyond 1.25 to within 1.15 times its atom's nearest distance at rest, or from beyond 1.5 to within 1.2, if it is then under 1 Å longer than the sum of the covalent radii.

### All the loads

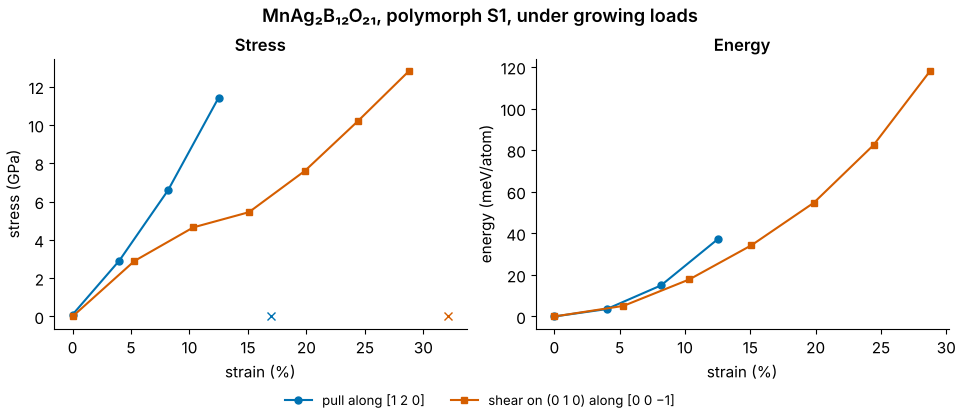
The stress (left) and the energy (right) of polymorph S1 along each load, with the other strains and the atoms relaxed at every step. A curve that ends without a peak gives only a lower bound on its strength. A cross at zero stress marks the strain of a further step, which isn't drawn since its atoms didn't settle.

In the pull along [1 2 0], the atoms were still moving when the last step stopped, with a force of 173 meV/Å. In the shear on (0 1 0) along [0 0 −1], the atoms were still moving when the last step stopped, with a force of 218 meV/Å. By then the volume had changed by +3.8% in that step and one Ag–O contact had come from 3.97 Å at rest to a bond's 2.75, so the structure may have been changing into another. These strengths are for a perfect crystal at 0 K, with its symmetry kept, and along these loads alone. The weakest direction may be another, and vibrations and flaws would lower them all. Their ranges come from the steps' size alone, and leave out the k-mesh and the functional's error.

## Vibrations at the zone centre, in DFT: polymorph S1 of MnAg2B12O21

### The relaxed cell

A calculation with spin can converge on a state that isn't the lowest. With a U, here 8.32 eV on Ag and 6.8 eV on Mn, several fillings of a partly filled shell can each be self-consistent too. So a single point in r²SCAN+rVV10+U came before the relaxation, on a coarse k-mesh and with scf.lower_state_search set to standard. At that setting our DFT code can try other magnetic orders of the same cell and keep a lower one. It doesn't always try any, and no setting proves that a state is the lowest.

That run ended at an energy of -32942.2998 eV, with a net moment of 3.00 μB in its cell. The relaxed cell has a net moment of 3.00 μB, with only one atom with 0.3 μB or more (3.76 μB on Mn). The sizes of its atoms' moments differ from the single point's by up to 0.26 μB. The table has each atom that was given a starting moment or ended either run with at least 0.3 μB. These moments needn't add up to the cell's.

| Atom | Start (μB) | After the single point (μB) | Relaxed (μB) |
|---|---:|---:|---:|
| Mn1 | 3.07 | 3.50 | 3.76 |

Frequencies are curvatures of the energy at its minimum, and a low one moves a lot with a small error in the structure. So the cell and the atoms were relaxed again with the settings that give the forces: r²SCAN+rVV10 with a Hubbard U of 8.32 eV on Ag and 6.8 eV on Mn in our DFT code, with projector-augmented waves up to 500 eV and a mesh of 6×4×4 k-points through Γ. All the runs here are without spin–orbit coupling. Our DFT code's steps follow, between which the energy can also shift slightly as the basis follows the cell. The aim was forces under 0.004 eV/Å and stresses under 0.01 GPa.

| Step | Energy above the lowest (meV/atom) | Largest force component (eV/Å) | Pressure (GPa) |
| --- | --- | --- | --- |
| 1 | 5.441 | 0.8510 | 1.908 |
| 2 | 2.000 | 0.3102 | 1.286 |
| 3 | 0.477 | 0.1688 | 0.539 |
| 4 | 0.091 | 0.1321 | 0.134 |
| 5 | 0.020 | 0.0336 | -0.012 |
| 6 | 0.001 | 0.0053 | 0.054 |
| 7 | 0.000 | 0.0011 | 0.006 |

The volume went from 10.024 to 10.267 Å³ per atom. The total energy at rest is -915.0695 eV per atom, which compares only with runs of the same build and settings and the same U. The space group is P-3 and the point group -3. The gap on this mesh is 0.87 eV. The primitive cell that it returned, averaged over that symmetry, has these vectors, as rows in Å. They fix the Cartesian axes x, y and z of every tensor below:

```
 0.0000   0.0000   4.7665
 9.4627   0.0000   0.0000
-4.7313   8.1949   0.0000
```

The conventional cell, to whose axes a, b and c the modes' labels refer, is:

```
 9.4627   0.0000   0.0000
-4.7313   8.1949   0.0000
 0.0000   0.0000   4.7665
```

| Atom | Fractional coordinates in the primitive cell | Moment (μB) |
| --- | --- | --- |
| B1 | 0.97101 0.17694 0.85621 | 0.01 |
| B2 | 0.02899 0.82306 0.14379 | 0.01 |
| B3 | 0.97101 0.14379 0.32073 | 0.01 |
| B4 | 0.97101 0.67927 0.82306 | 0.01 |
| B5 | 0.02899 0.32073 0.17694 | 0.01 |
| B6 | 0.02899 0.85621 0.67927 | 0.01 |
| B7 | 0.69738 0.59959 0.99281 | 0.00 |
| B8 | 0.69738 0.39322 0.40041 | 0.00 |
| B9 | 0.30262 0.60678 0.59959 | 0.00 |
| B10 | 0.30262 0.40041 0.00719 | 0.00 |
| B11 | 0.69738 0.00719 0.60678 | 0.00 |
| B12 | 0.30262 0.99281 0.39322 | 0.00 |
| O1 | 0.15109 0.30338 0.86986 | -0.01 |
| O2 | 0.84891 0.86986 0.56649 | -0.01 |
| O3 | 0.15109 0.13014 0.43351 | -0.01 |
| O4 | 0.84891 0.69662 0.13014 | -0.01 |
| O5 | 0.84891 0.43351 0.30338 | -0.01 |
| O6 | 0.15109 0.56649 0.69662 | -0.01 |
| O7 | 0.25523 0.40332 0.15010 | -0.01 |
| O8 | 0.74477 0.15010 0.74679 | -0.01 |
| O9 | 0.25523 0.84990 0.25321 | -0.01 |
| O10 | 0.74477 0.59668 0.84990 | -0.01 |
| O11 | 0.74477 0.25321 0.40332 | -0.01 |
| O12 | 0.25523 0.74679 0.59668 | -0.01 |
| O13 | 0.86232 0.21252 0.02103 | -0.15 |
| O14 | 0.86232 0.80851 0.78748 | -0.15 |
| O15 | 0.86232 0.97897 0.19149 | -0.15 |
| O16 | 0.13768 0.02103 0.80851 | -0.15 |
| O17 | 0.13768 0.19149 0.21252 | -0.15 |
| O18 | 0.13768 0.78748 0.97897 | -0.15 |
| O19 | 0.50000 0.50000 0.00000 | 0.00 |
| O20 | 0.50000 0.00000 0.50000 | 0.00 |
| O21 | 0.50000 0.50000 0.50000 | 0.00 |
| Mn1 | 0.00000 0.00000 0.00000 | 3.76 |
| Ag1 | 0.54817 0.66667 0.33333 | 0.00 |
| Ag2 | 0.45183 0.33333 0.66667 | 0.00 |

The spins are collinear and parallel, with 3.0 μB in the cell: only one atom with 0.3 μB or more (3.76 μB on Mn), sizes up to 0.69 μB from the start's; started from the lowest order of the magnetic calculations.

The U is the same as in the magnetic calculations, where it is calculated by linear response but marked as unsettled. A U belongs to its program's projectors, so this one is our DFT code's alone.

### Displaced cells and force constants

Each atom that symmetry doesn't relate to an earlier one was moved by 0.015 Å, in as many directions as its site's symmetry needs, and in both senses unless symmetry turns one into the other. That takes 36 cells, where there would be 216 without symmetry. Our DFT code returned these energies in eV (at zero smearing) and forces along x, y and z in eV/Å, with the shifts in Å:

```
at rest; energy -32942.500265
B1 -0.00031 -0.00001 -0.00032
B2 0.00031 0.00001 0.00032
B3 0.00017 -0.00026 -0.00032
B4 0.00014 0.00027 -0.00032
B5 -0.00014 -0.00027 0.00032
B6 -0.00017 0.00026 0.00032
B7 -0.00056 0.00031 -0.00050
B8 0.00055 0.00033 -0.00050
B9 -0.00055 -0.00033 0.00050
B10 0.00056 -0.00031 0.00050
B11 0.00001 -0.00064 -0.00050
B12 -0.00001 0.00064 0.00050
O1 0.00068 -0.00083 -0.00020
O2 -0.00038 -0.00100 0.00020
O3 0.00038 0.00100 -0.00020
O4 -0.00068 0.00083 0.00020
O5 0.00106 0.00017 0.00020
O6 -0.00106 -0.00017 -0.00020
O7 -0.00038 0.00046 0.00013
O8 0.00021 0.00056 -0.00013
O9 -0.00021 -0.00056 0.00013
O10 0.00038 -0.00046 -0.00013
O11 -0.00059 -0.00010 -0.00013
O12 0.00059 0.00010 0.00013
O13 -0.00001 -0.00051 -0.00029
O14 -0.00043 0.00026 -0.00029
O15 0.00045 0.00024 -0.00029
O16 -0.00045 -0.00024 0.00029
O17 0.00043 -0.00026 0.00029
O18 0.00001 0.00051 0.00029
O19 0.00000 0.00000 0.00000
O20 0.00000 0.00000 0.00000
O21 0.00000 0.00000 0.00000
Mn1 0.00000 0.00000 0.00000
Ag1 0.00000 0.00000 0.00080
Ag2 0.00000 0.00000 -0.00080

B1 moved by 0.00000 0.00000 0.01500; energy -32942.496706
B1 -0.09872 -0.13808 -0.47331
B2 -0.00482 -0.00654 0.00957
B3 0.00092 0.01023 -0.00041
B4 0.00702 0.00093 -0.00034
B5 -0.00853 -0.00228 -0.02313
B6 -0.00219 -0.01963 -0.02289
B7 0.00558 -0.00327 0.00077
B8 0.00243 0.00118 0.00033
B9 -0.00019 0.00183 -0.00016
B10 0.02706 0.03661 0.04894
B11 0.02891 0.05949 0.02082
B12 -0.00810 0.01016 0.01039
O1 0.10193 0.01409 0.12700
O2 -0.02207 -0.00837 0.01499
O3 0.00635 -0.00350 -0.00446
O4 -0.00190 0.00117 -0.00130
O5 0.00220 0.00294 0.00087
O6 -0.00341 -0.00158 0.00158
O7 0.00568 -0.01634 0.00360
O8 -0.02580 0.08292 0.16586
O9 0.00076 -0.00496 -0.00374
O10 -0.00380 0.00283 -0.00156
O11 -0.00160 -0.00343 0.00145
O12 0.00248 0.00449 -0.00006
O13 0.01279 -0.00984 0.07658
O14 0.00031 -0.00150 0.00431
O15 0.00559 -0.00346 -0.00189
O16 -0.01305 0.00487 0.07840
O17 -0.00493 0.00016 0.00535
O18 -0.00321 0.00487 -0.00118
O19 -0.00861 -0.00001 -0.01767
O20 0.00258 -0.02272 -0.02210
O21 -0.00077 -0.00177 -0.00008
Mn1 0.00080 0.00804 -0.00883
Ag1 0.00231 0.00394 0.00224
Ag2 -0.00403 -0.00345 0.01007

B1 moved by 0.00000 0.00000 -0.01500; energy -32942.496689
B1 0.08805 0.15007 0.47804
B2 0.00562 0.00642 -0.00896
B3 -0.00060 -0.01099 -0.00027
B4 -0.00655 -0.00027 -0.00020
B5 0.00803 0.00197 0.02349
B6 0.00150 0.02031 0.02373
B7 -0.00651 0.00394 -0.00162
B8 -0.00130 -0.00052 -0.00131
B9 -0.00093 -0.00248 0.00115
B10 -0.02499 -0.03661 -0.04753
B11 -0.02901 -0.06193 -0.02241
B12 0.00810 -0.00910 -0.00950
O1 -0.09109 -0.01474 -0.12182
O2 0.02174 0.00662 -0.01472
O3 -0.00563 0.00561 0.00413
O4 0.00042 0.00049 0.00161
O5 0.00001 -0.00252 -0.00047
O6 0.00126 0.00119 -0.00194
O7 -0.00633 0.01702 -0.00329
O8 0.02942 -0.09442 -0.17880
O9 -0.00119 0.00396 0.00406
O10 0.00445 -0.00375 0.00123
O11 0.00043 0.00329 -0.00175
O12 -0.00134 -0.00445 0.00032
O13 -0.01338 0.01001 -0.07787
O14 -0.00093 0.00170 -0.00481
O15 -0.00479 0.00413 0.00131
O16 0.00873 -0.00644 -0.07524
O17 0.00609 -0.00065 -0.00477
O18 0.00305 -0.00383 0.00175
O19 0.00847 0.00008 0.01771
O20 -0.00267 0.02274 0.02220
O21 0.00076 0.00176 0.00009
Mn1 -0.00075 -0.00806 0.00878
Ag1 -0.00232 -0.00395 -0.00063
Ag2 0.00419 0.00337 -0.01170

B1 moved by 0.01500 0.00000 0.00000; energy -32942.496836
B1 -0.45757 0.01390 -0.10529
B2 0.02399 -0.00032 -0.00484
B3 -0.00746 -0.02036 -0.00428
B4 0.01287 0.00881 0.00863
B5 -0.02985 -0.00204 -0.01622
B6 0.02429 0.03328 0.00642
B7 0.02442 0.00778 0.01284
B8 -0.00387 0.00043 0.00047
B9 0.00454 -0.00041 0.00010
B10 0.01991 0.06790 0.04077
B11 -0.01958 -0.01471 0.00859
B12 0.00239 -0.00832 -0.00502
O1 0.19494 -0.00210 0.09298
O2 0.01184 -0.00463 -0.01013
O3 -0.00227 0.01084 0.00555
O4 -0.01609 -0.00800 -0.00863
O5 0.00699 0.00183 0.00097
O6 -0.00708 -0.00177 0.00014
O7 0.01962 -0.03119 0.00567
O8 0.08592 -0.01337 -0.03015
O9 -0.00408 0.00426 0.00429
O10 -0.01172 0.00032 -0.00561
O11 0.00446 0.00594 -0.00253
O12 -0.00643 -0.00819 0.00202
O13 0.06412 -0.01858 0.02129
O14 -0.00558 0.00115 -0.00132
O15 -0.00573 0.01052 0.00232
O16 0.04986 0.01405 -0.01106
O17 0.01031 0.00237 0.00151
O18 -0.00922 -0.00550 -0.00100
O19 -0.02801 -0.01219 -0.02068
O20 -0.00190 0.01381 0.00536
O21 -0.00088 0.00013 0.00021
Mn1 0.04549 -0.03620 0.00077
Ag1 0.00156 0.00411 0.00171
Ag2 0.00986 -0.01352 0.00415

B1 moved by -0.01500 0.00000 0.00000; energy -32942.496862
B1 0.45361 -0.01445 0.08165
B2 -0.02282 0.00010 0.00559
B3 0.00760 0.01953 0.00355
B4 -0.01216 -0.00792 -0.00898
B5 0.02883 0.00153 0.01653
B6 -0.02562 -0.03299 -0.00553
B7 -0.02500 -0.00709 -0.01361
B8 0.00492 0.00026 -0.00146
B9 -0.00556 -0.00022 0.00085
B10 -0.01813 -0.06716 -0.03840
B11 0.01980 0.01317 -0.00951
B12 -0.00246 0.00950 0.00601
O1 -0.17821 0.00217 -0.08005
O2 -0.01255 0.00270 0.01051
O3 0.00304 -0.00865 -0.00584
O4 0.01441 0.00959 0.00881
O5 -0.00473 -0.00157 -0.00051
O6 0.00484 0.00132 -0.00050
O7 -0.02004 0.03149 -0.00536
O8 -0.08649 0.01596 0.03159
O9 0.00358 -0.00528 -0.00398
O10 0.01214 -0.00121 0.00519
O11 -0.00554 -0.00604 0.00219
O12 0.00756 0.00823 -0.00169
O13 -0.06309 0.01750 -0.02171
O14 0.00492 -0.00090 0.00072
O15 0.00633 -0.00943 -0.00291
O16 -0.06094 -0.01838 0.01784
O17 -0.00925 -0.00277 -0.00084
O18 0.00863 0.00649 0.00157
O19 0.02762 0.01217 0.02048
O20 0.00191 -0.01389 -0.00545
O21 0.00085 -0.00016 -0.00018
Mn1 -0.04675 0.03714 -0.00077
Ag1 -0.00151 -0.00401 -0.00008
Ag2 -0.00973 0.01328 -0.00571

B1 moved by -0.00750 0.01299 0.00000; energy -32942.496876
B1 0.24178 -0.38490 -0.06981
B2 -0.01142 0.02206 -0.00274
B3 0.00112 0.01452 0.00644
B4 -0.01328 -0.01614 -0.00982
B5 0.00924 0.04236 0.01844
B6 0.01938 -0.02200 -0.00790
B7 -0.01505 -0.00283 -0.00762
B8 -0.00295 0.00317 -0.00210
B9 0.00323 -0.00391 0.00338
B10 0.01279 -0.03507 -0.00441
B11 0.03621 0.07210 0.02050
B12 -0.00089 0.02199 0.01097
O1 -0.09266 0.06691 -0.03681
O2 -0.03065 -0.00714 0.01342
O3 0.00466 -0.00912 -0.00449
O4 0.00702 0.00053 0.00719
O5 -0.00216 -0.00762 0.00178
O6 0.00155 0.00793 -0.00391
O7 -0.01636 0.01261 -0.00810
O8 -0.06079 0.11020 0.07954
O9 -0.00088 -0.01612 -0.00608
O10 0.01092 0.00052 0.00522
O11 0.00128 -0.00554 0.00037
O12 -0.00185 0.00531 0.00010
O13 -0.02362 0.08888 -0.02654
O14 -0.00325 0.01007 0.00040
O15 -0.00188 -0.01098 -0.00088
O16 -0.04301 0.05011 0.01761
O17 0.00552 -0.00323 -0.00149
O18 0.01294 -0.00188 0.00312
O19 0.01512 0.00829 0.01161
O20 0.00391 -0.02823 -0.01530
O21 0.00117 0.00031 -0.00029
Mn1 -0.05423 0.00914 0.00557
Ag1 0.00277 0.00258 0.00136
Ag2 -0.01570 0.00512 0.00126

B1 moved by 0.00750 -0.01299 0.00000; energy -32942.496932
B1 -0.23833 0.37310 0.08607
B2 0.01235 -0.02222 0.00327
B3 -0.00077 -0.01547 -0.00713
B4 0.01363 0.01691 0.00931
B5 -0.01014 -0.04155 -0.01799
B6 -0.01992 0.02307 0.00866
B7 0.01403 0.00349 0.00672
B8 0.00404 -0.00253 0.00112
B9 -0.00434 0.00323 -0.00236
B10 -0.01137 0.03427 0.00551
B11 -0.03673 -0.07426 -0.02242
B12 0.00093 -0.02095 -0.01005
O1 0.09412 -0.06733 0.03652
O2 0.03009 0.00515 -0.01318
O3 -0.00401 0.01136 0.00420
O4 -0.00852 0.00113 -0.00687
O5 0.00444 0.00795 -0.00141
O6 -0.00373 -0.00834 0.00354
O7 0.01556 -0.01189 0.00824
O8 0.06288 -0.11570 -0.08981
O9 0.00041 0.01513 0.00643
O10 -0.01027 -0.00149 -0.00556
O11 -0.00243 0.00544 -0.00069
O12 0.00304 -0.00521 0.00016
O13 0.01927 -0.07315 0.02001
O14 0.00238 -0.00980 -0.00103
O15 0.00259 0.01175 0.00031
O16 0.04310 -0.05062 -0.01738
O17 -0.00429 0.00272 0.00215
O18 -0.01357 0.00280 -0.00252
O19 -0.01518 -0.00825 -0.01154
O20 -0.00396 0.02822 0.01539
O21 -0.00117 -0.00029 0.00029
Mn1 0.05281 -0.00892 -0.00541
Ag1 -0.00277 -0.00260 0.00025
Ag2 0.01584 -0.00516 -0.00284

B7 moved by 0.00000 0.00000 0.01500; energy -32942.496335
B1 0.01275 -0.00068 0.00082
B2 0.04043 0.01754 0.04854
B3 0.00082 0.00122 0.00049
B4 0.02182 -0.02276 0.02106
B5 0.01028 0.00005 0.01020
B6 -0.00266 -0.00156 -0.00034
B7 -0.29334 -0.09919 -0.52168
B8 0.00217 -0.00186 -0.00048
B9 -0.00182 -0.00105 -0.00028
B10 0.04641 -0.00077 0.07424
B11 0.00357 0.00429 -0.00045
B12 0.00147 0.00185 -0.00028
O1 -0.01224 -0.01342 -0.02502
O2 -0.00191 -0.00258 0.00146
O3 0.00037 0.00002 -0.00063
O4 0.03903 0.14130 0.15451
O5 -0.00054 0.00240 -0.00226
O6 0.00186 -0.00151 0.00088
O7 -0.02069 0.01613 -0.01995
O8 -0.00473 -0.00352 -0.00027
O9 -0.00005 -0.00013 -0.00574
O10 0.03159 -0.03038 0.08111
O11 -0.00199 -0.00086 0.00051
O12 0.00193 0.00095 -0.00041
O13 -0.00683 -0.00121 -0.00087
O14 -0.00260 -0.00045 -0.00151
O15 -0.01124 -0.00070 -0.00208
O16 -0.00373 0.00286 0.00040
O17 -0.00221 -0.00114 -0.00092
O18 -0.00783 0.00422 -0.00810
O19 0.16194 -0.01233 0.20586
O20 -0.00101 -0.00248 -0.00009
O21 0.00008 0.00222 0.00029
Mn1 0.00460 -0.00054 -0.00117
Ag1 -0.00438 -0.00723 -0.00614
Ag2 -0.00133 0.01131 -0.00167

B7 moved by 0.00000 0.00000 -0.01500; energy -32942.496297
B1 -0.01370 0.00061 -0.00157
B2 -0.03874 -0.01672 -0.04791
B3 -0.00047 -0.00175 -0.00115
B4 -0.02110 0.02292 -0.02216
B5 -0.01074 -0.00056 -0.00968
B6 0.00234 0.00219 0.00097
B7 0.30910 0.08555 0.53142
B8 -0.00111 0.00259 -0.00054
B9 0.00070 0.00039 0.00131
B10 -0.04666 0.00020 -0.07361
B11 -0.00360 -0.00558 -0.00051
B12 -0.00141 -0.00046 0.00130
O1 0.01392 0.01183 0.02469
O2 0.00120 0.00052 -0.00113
O3 0.00031 0.00199 0.00029
O4 -0.03762 -0.12914 -0.15040
O5 0.00270 -0.00209 0.00267
O6 -0.00400 0.00117 -0.00116
O7 0.02008 -0.01524 0.02028
O8 0.00520 0.00467 0.00001
O9 -0.00046 -0.00114 0.00617
O10 -0.03235 0.03165 -0.08258
O11 0.00086 0.00067 -0.00079
O12 -0.00078 -0.00078 0.00070
O13 0.00700 0.00018 0.00029
O14 0.00184 0.00090 0.00099
O15 0.01187 0.00120 0.00150
O16 0.00299 -0.00343 0.00017
O17 0.00312 0.00067 0.00148
O18 0.00753 -0.00302 0.00883
O19 -0.18012 0.01343 -0.21879
O20 0.00101 0.00245 0.00006
O21 -0.00007 -0.00227 -0.00029
Mn1 -0.00454 0.00051 0.00119
Ag1 0.00436 0.00728 0.00779
Ag2 0.00135 -0.01137 0.00015

B7 moved by 0.01500 0.00000 0.00000; energy -32942.496168
B1 0.02423 -0.00255 0.00569
B2 0.01916 0.02515 0.02655
B3 -0.00122 0.00139 -0.00198
B4 0.04523 -0.02367 0.03802
B5 0.01881 -0.00093 0.01266
B6 0.00108 -0.00186 -0.00173
B7 -0.54323 0.12162 -0.29261
B8 0.00293 -0.00564 0.00197
B9 0.00427 -0.00726 0.00078
B10 0.06705 -0.00588 0.04645
B11 0.00361 0.00602 0.00060
B12 0.00053 0.00507 0.00175
O1 -0.02421 -0.01684 -0.02044
O2 -0.00294 -0.00191 0.00214
O3 0.00089 -0.00102 -0.00053
O4 0.09373 0.03737 0.03366
O5 -0.00340 0.00410 -0.00265
O6 -0.00598 0.00832 -0.01124
O7 -0.02605 0.01818 -0.01673
O8 -0.00588 -0.00518 -0.00164
O9 0.00040 -0.00444 -0.00173
O10 0.15210 -0.14398 0.03511
O11 -0.00126 0.00079 -0.00030
O12 -0.00217 0.00235 0.00006
O13 -0.01264 0.00055 -0.00173
O14 -0.00705 -0.00044 -0.00246
O15 -0.00020 0.00061 -0.00175
O16 -0.00606 0.00236 0.00025
O17 -0.00446 -0.00207 -0.00093
O18 -0.01370 -0.00390 -0.00483
O19 0.22708 -0.00897 0.16494
O20 0.00027 -0.00374 -0.00198
O21 -0.00063 0.00657 -0.00209
Mn1 0.01324 0.00116 0.00095
Ag1 -0.00454 -0.01173 -0.00155
Ag2 -0.00899 0.01039 -0.00273

B7 moved by -0.01500 0.00000 0.00000; energy -32942.496109
B1 -0.02520 0.00250 -0.00639
B2 -0.01889 -0.02472 -0.02550
B3 0.00159 -0.00189 0.00136
B4 -0.04507 0.02333 -0.03817
B5 -0.01929 0.00044 -0.01211
B6 -0.00140 0.00235 0.00237
B7 0.55717 -0.11205 0.30986
B8 -0.00184 0.00637 -0.00300
B9 -0.00541 0.00661 0.00022
B10 -0.06637 0.00553 -0.04662
B11 -0.00365 -0.00742 -0.00161
B12 -0.00057 -0.00385 -0.00076
O1 0.02566 0.01513 0.02009
O2 0.00222 -0.00007 -0.00178
O3 -0.00013 0.00304 0.00014
O4 -0.09646 -0.03704 -0.03439
O5 0.00556 -0.00381 0.00308
O6 0.00393 -0.00872 0.01106
O7 0.02534 -0.01733 0.01715
O8 0.00637 0.00640 0.00140
O9 -0.00068 0.00339 0.00218
O10 -0.14943 0.13449 -0.03365
O11 0.00010 -0.00100 0.00002
O12 0.00334 -0.00214 0.00020
O13 0.01295 -0.00160 0.00113
O14 0.00605 0.00101 0.00181
O15 0.00104 -0.00016 0.00117
O16 0.00527 -0.00286 0.00030
O17 0.00540 0.00160 0.00150
O18 0.01364 0.00488 0.00558
O19 -0.24216 0.01023 -0.18416
O20 -0.00027 0.00380 0.00200
O21 0.00063 -0.00663 0.00211
Mn1 -0.01317 -0.00114 -0.00091
Ag1 0.00465 0.01174 0.00317
Ag2 0.00908 -0.01041 0.00114

B7 moved by -0.00750 0.01299 0.00000; energy -32942.494224
B1 -0.00629 0.00185 -0.00646
B2 0.04950 -0.01320 0.01911
B3 0.00809 -0.00083 0.00159
B4 -0.08073 0.02150 -0.06684
B5 -0.01840 0.00262 -0.00397
B6 -0.00890 0.00101 0.00068
B7 0.36193 -0.71372 0.06181
B8 -0.00291 0.01107 -0.00653
B9 -0.01641 0.01357 -0.00121
B10 -0.03783 0.00892 -0.02333
B11 0.00104 0.00276 0.00118
B12 0.01115 0.01270 -0.00077
O1 0.01289 0.01257 0.01711
O2 0.00237 -0.00551 -0.00173
O3 -0.00814 -0.00205 0.00229
O4 -0.00393 0.26645 0.11616
O5 0.00878 -0.00523 0.00195
O6 0.01328 -0.01654 0.01631
O7 0.01334 -0.00526 0.00577
O8 -0.00144 0.00158 0.00121
O9 -0.01366 -0.01142 -0.00501
O10 -0.19237 0.35573 -0.05062
O11 -0.00190 -0.00501 0.00199
O12 0.01077 -0.00388 -0.00003
O13 0.00676 -0.00282 0.00059
O14 0.02641 -0.00150 0.00745
O15 -0.02020 -0.00048 -0.00037
O16 0.00067 0.00102 0.00101
O17 0.00585 0.00241 0.00042
O18 0.00778 0.02494 0.00812
O19 -0.12682 0.03811 -0.10269
O20 -0.00272 -0.00537 -0.00160
O21 0.00314 -0.01152 0.00437
Mn1 -0.00874 -0.00686 -0.00139
Ag1 -0.00949 0.02404 -0.00498
Ag2 0.01713 0.00837 0.00843

B7 moved by 0.00750 -0.01299 0.00000; energy -32942.493989
B1 0.00554 -0.00179 0.00583
B2 -0.04846 0.01354 -0.01827
B3 -0.00769 0.00022 -0.00214
B4 0.08249 -0.02211 0.06727
B5 0.01789 -0.00331 0.00460
B6 0.00877 -0.00044 -0.00006
B7 -0.39095 0.74860 -0.07953
B8 0.00394 -0.01051 0.00560
B9 0.01552 -0.01442 0.00223
B10 0.03876 -0.00981 0.02404
B11 -0.00103 -0.00395 -0.00210
B12 -0.01109 -0.01132 0.00175
O1 -0.01150 -0.01432 -0.01752
O2 -0.00311 0.00337 0.00205
O3 0.00884 0.00411 -0.00262
O4 0.00866 -0.25377 -0.10610
O5 -0.00656 0.00566 -0.00163
O6 -0.01560 0.01637 -0.01669
O7 -0.01406 0.00634 -0.00548
O8 0.00187 -0.00056 -0.00152
O9 0.01318 0.01027 0.00538
O10 0.21723 -0.39906 0.06072
O11 0.00082 0.00490 -0.00233
O12 -0.00975 0.00404 0.00036
O13 -0.00655 0.00183 -0.00117
O14 -0.02779 0.00209 -0.00817
O15 0.02070 0.00094 -0.00021
O16 -0.00163 -0.00174 -0.00049
O17 -0.00494 -0.00267 0.00012
O18 -0.00860 -0.02409 -0.00801
O19 0.12449 -0.04021 0.09923
O20 0.00271 0.00531 0.00157
O21 -0.00312 0.01164 -0.00443
Mn1 0.00905 0.00694 0.00143
Ag1 0.00935 -0.02363 0.00641
Ag2 -0.01737 -0.00845 -0.01013

O1 moved by 0.00000 0.00000 0.01500; energy -32942.497293
B1 0.08085 0.00661 0.12154
B2 -0.00838 0.00306 -0.00112
B3 0.00356 0.00205 0.00144
B4 -0.00417 -0.00376 -0.00460
B5 0.01305 0.00402 0.01506
B6 -0.00249 -0.00025 0.00097
B7 -0.02083 0.00862 -0.02539
B8 0.00300 -0.00068 -0.00096
B9 -0.00244 -0.00150 0.00179
B10 0.03619 0.15306 0.15485
B11 -0.00532 -0.01655 0.00052
B12 0.00104 -0.00205 -0.00195
O1 -0.25347 -0.23709 -0.39576
O2 0.00372 0.00197 -0.00281
O3 -0.00111 0.00046 -0.00111
O4 0.00850 0.00530 0.01033
O5 -0.00244 0.00173 -0.00281
O6 0.00139 0.00123 -0.00110
O7 -0.00746 0.02996 -0.02116
O8 0.03699 0.04314 0.06352
O9 0.00234 0.00065 0.00061
O10 0.00661 -0.00547 0.00665
O11 -0.00303 -0.00068 0.00037
O12 0.00283 0.00171 -0.00087
O13 0.04033 -0.03003 0.01432
O14 -0.00006 0.00069 0.00020
O15 0.00091 -0.00253 -0.00046
O16 0.00654 -0.00235 -0.00710
O17 -0.00371 0.00028 -0.00171
O18 0.00474 0.00112 0.00092
O19 0.06415 0.03655 0.06745
O20 -0.00222 0.00641 0.00469
O21 0.00035 0.00109 -0.00056
Mn1 -0.00484 0.00100 0.00224
Ag1 -0.00168 -0.00475 -0.00043
Ag2 0.00656 -0.00301 0.00240

O1 moved by 0.00000 0.00000 -0.01500; energy -32942.497287
B1 -0.09196 -0.00837 -0.12731
B2 0.00906 -0.00310 0.00179
B3 -0.00325 -0.00261 -0.00208
B4 0.00452 0.00438 0.00399
B5 -0.01356 -0.00446 -0.01465
B6 0.00218 0.00074 -0.00037
B7 0.01970 -0.00797 0.02432
B8 -0.00191 0.00138 -0.00003
B9 0.00135 0.00085 -0.00079
B10 -0.03193 -0.14284 -0.15008
B11 0.00538 0.01537 -0.00152
B12 -0.00111 0.00332 0.00298
O1 0.26192 0.22655 0.39763
O2 -0.00454 -0.00402 0.00324
O3 0.00190 0.00157 0.00072
O4 -0.00989 -0.00360 -0.00990
O5 0.00458 -0.00140 0.00323
O6 -0.00354 -0.00160 0.00072
O7 0.00694 -0.02973 0.02091
O8 -0.03782 -0.04321 -0.06522
O9 -0.00276 -0.00175 -0.00035
O10 -0.00586 0.00453 -0.00692
O11 0.00189 0.00048 -0.00065
O12 -0.00169 -0.00152 0.00115
O13 -0.04076 0.02946 -0.01479
O14 -0.00080 -0.00022 -0.00078
O15 0.00000 0.00302 -0.00011
O16 -0.00707 0.00205 0.00783
O17 0.00466 -0.00078 0.00228
O18 -0.00483 -0.00009 -0.00035
O19 -0.06291 -0.03532 -0.06670
O20 0.00225 -0.00650 -0.00475
O21 -0.00036 -0.00112 0.00057
Mn1 0.00480 -0.00099 -0.00224
Ag1 0.00173 0.00477 0.00206
Ag2 -0.00633 0.00271 -0.00382

O1 moved by 0.01500 0.00000 0.00000; energy -32942.497400
B1 0.17891 -0.00120 0.08904
B2 -0.01482 0.00018 -0.00086
B3 0.00417 0.00699 0.00204
B4 -0.01088 -0.00459 -0.00720
B5 0.00945 0.00476 0.00456
B6 -0.00417 -0.00713 -0.00255
B7 -0.02539 -0.00002 -0.01342
B8 0.00209 0.00177 -0.00136
B9 -0.00574 0.00212 -0.00008
B10 0.09522 0.04663 0.03858
B11 -0.00213 -0.00755 -0.00080
B12 0.00029 -0.00057 -0.00064
O1 -0.37972 -0.07465 -0.25019
O2 0.00089 0.00130 0.00057
O3 -0.00037 -0.00251 -0.00263
O4 0.01287 0.00930 0.00933
O5 -0.00113 -0.00015 0.00077
O6 0.00528 -0.00072 0.00006
O7 -0.02775 -0.01165 -0.00212
O8 0.00113 0.01708 0.02432
O9 0.00265 0.00031 0.00018
O10 0.01140 -0.00326 0.00419
O11 -0.00295 -0.00296 0.00094
O12 0.00567 0.00236 -0.00130
O13 0.03239 -0.02903 0.02601
O14 0.00363 0.00083 0.00205
O15 0.00376 -0.00474 -0.00102
O16 0.06996 0.01585 0.01066
O17 -0.00403 -0.00106 -0.00138
O18 0.00629 0.00310 0.00136
O19 0.03738 0.03582 0.06433
O20 -0.00147 0.00263 0.00224
O21 0.00084 -0.00135 0.00033
Mn1 -0.00840 0.00513 0.00100
Ag1 0.00003 -0.00423 0.00110
Ag2 0.00466 0.00123 0.00187

O1 moved by -0.01500 0.00000 0.00000; energy -32942.497289
B1 -0.19425 -0.00081 -0.10422
B2 0.01569 -0.00016 0.00146
B3 -0.00393 -0.00767 -0.00270
B4 0.01120 0.00522 0.00668
B5 -0.01028 -0.00527 -0.00436
B6 0.00380 0.00763 0.00327
B7 0.02449 0.00062 0.01274
B8 -0.00106 -0.00106 0.00037
B9 0.00469 -0.00277 0.00105
B10 -0.09497 -0.04839 -0.03800
B11 0.00214 0.00622 -0.00018
B12 -0.00030 0.00182 0.00163
O1 0.39929 0.07694 0.26535
O2 -0.00164 -0.00333 -0.00023
O3 0.00113 0.00458 0.00229
O4 -0.01435 -0.00764 -0.00906
O5 0.00334 0.00044 -0.00029
O6 -0.00738 0.00036 -0.00047
O7 0.02741 0.01160 0.00230
O8 -0.00052 -0.01607 -0.02504
O9 -0.00312 -0.00142 0.00011
O10 -0.01069 0.00237 -0.00457
O11 0.00185 0.00280 -0.00125
O12 -0.00459 -0.00223 0.00161
O13 -0.03261 0.02869 -0.02726
O14 -0.00445 -0.00037 -0.00264
O15 -0.00296 0.00534 0.00047
O16 -0.07339 -0.01699 -0.01038
O17 0.00510 0.00061 0.00201
O18 -0.00640 -0.00212 -0.00079
O19 -0.03777 -0.03521 -0.06358
O20 0.00148 -0.00263 -0.00225
O21 -0.00085 0.00132 -0.00031
Mn1 0.00841 -0.00518 -0.00103
Ag1 0.00003 0.00431 0.00054
Ag2 -0.00456 -0.00155 -0.00326

O1 moved by -0.00750 0.01299 0.00000; energy -32942.497092
B1 -0.09582 0.06491 -0.03647
B2 0.00034 -0.00478 0.00121
B3 0.00349 -0.00523 -0.00265
B4 0.00687 0.00461 0.00065
B5 0.02039 -0.00863 0.01783
B6 -0.00277 0.00552 0.00141
B7 -0.00185 0.00590 -0.00484
B8 0.00749 -0.00540 0.00032
B9 0.00191 -0.00419 0.00264
B10 -0.01149 0.25979 0.10327
B11 -0.00952 -0.01193 0.00241
B12 -0.00318 -0.00638 -0.00113
O1 0.12673 -0.41547 -0.07673
O2 0.00579 -0.00002 -0.00333
O3 0.00020 0.00819 0.00227
O4 -0.00018 -0.00004 -0.00057
O5 -0.00286 0.00548 -0.00447
O6 -0.00720 -0.00058 0.00102
O7 -0.00914 0.08855 0.01781
O8 0.02888 0.00914 0.02308
O9 0.00226 0.00382 0.00120
O10 -0.00295 -0.00383 0.00057
O11 -0.00449 0.00296 -0.00013
O12 -0.00015 0.00084 -0.00030
O13 -0.04677 0.02012 -0.03560
O14 -0.00235 -0.00172 -0.00066
O15 0.00183 0.00246 -0.00002
O16 -0.00790 -0.01360 -0.00306
O17 -0.00762 0.00089 -0.00123
O18 -0.00283 0.00075 -0.00032
O19 0.01237 -0.01858 0.00507
O20 0.00240 0.00673 0.00136
O21 -0.00216 0.00416 -0.00110
Mn1 0.00701 0.00237 -0.00177
Ag1 -0.00452 -0.00318 -0.00130
Ag2 -0.00224 0.00641 -0.00645

O1 moved by 0.00750 -0.01299 0.00000; energy -32942.497156
B1 0.09432 -0.06737 0.03497
B2 0.00033 0.00478 -0.00054
B3 -0.00314 0.00470 0.00203
B4 -0.00654 -0.00407 -0.00124
B5 -0.02062 0.00829 -0.01705
B6 0.00236 -0.00506 -0.00079
B7 0.00091 -0.00532 0.00394
B8 -0.00634 0.00605 -0.00135
B9 -0.00304 0.00349 -0.00161
B10 0.01897 -0.25013 -0.09268
B11 0.00945 0.01047 -0.00344
B12 0.00319 0.00765 0.00210
O1 -0.13116 0.40294 0.06724
O2 -0.00649 -0.00195 0.00369
O3 0.00053 -0.00623 -0.00267
O4 -0.00124 0.00169 0.00091
O5 0.00496 -0.00513 0.00485
O6 0.00513 0.00027 -0.00145
O7 0.00832 -0.08468 -0.01679
O8 -0.02841 -0.00759 -0.02340
O9 -0.00269 -0.00494 -0.00094
O10 0.00367 0.00294 -0.00087
O11 0.00329 -0.00315 -0.00015
O12 0.00135 -0.00060 0.00056
O13 0.04605 -0.02069 0.03398
O14 0.00151 0.00218 0.00011
O15 -0.00095 -0.00198 -0.00055
O16 0.00762 0.01313 0.00366
O17 0.00848 -0.00139 0.00180
O18 0.00279 0.00029 0.00090
O19 -0.01252 0.01844 -0.00520
O20 -0.00242 -0.00669 -0.00130
O21 0.00215 -0.00412 0.00110
Mn1 -0.00709 -0.00227 0.00172
Ag1 0.00447 0.00318 0.00287
Ag2 0.00281 -0.00713 0.00560

O7 moved by 0.00000 0.00000 0.01500; energy -32942.497619
B1 0.00495 -0.00626 0.00296
B2 -0.00503 0.00308 -0.00105
B3 -0.00163 0.00085 -0.00052
B4 -0.00604 -0.00089 -0.00419
B5 0.07808 -0.01153 0.16669
B6 0.00162 -0.00138 0.00189
B7 -0.01734 -0.00298 -0.02053
B8 -0.00458 0.00558 -0.00640
B9 0.00080 0.00061 0.00038
B10 0.03451 -0.04364 0.08195
B11 0.00025 -0.00060 -0.00104
B12 -0.00201 -0.00070 0.00113
O1 -0.00150 0.01827 -0.02100
O2 -0.00145 -0.00038 0.00068
O3 0.00224 0.00043 -0.00119
O4 0.00365 0.00417 0.00694
O5 0.02388 -0.04102 0.06380
O6 -0.00001 -0.00081 0.00028
O7 -0.23493 0.09614 -0.35051
O8 -0.00194 0.00094 -0.00013
O9 0.00244 -0.00055 -0.00054
O10 0.00917 -0.00554 0.00663
O11 0.00326 -0.00170 -0.00016
O12 -0.00019 0.00127 -0.00054
O13 0.03571 0.02761 0.03817
O14 0.00044 0.00171 -0.00027
O15 0.00161 -0.00031 -0.00010
O16 -0.00204 -0.00043 -0.00064
O17 0.01580 -0.00114 -0.00365
O18 0.00379 -0.00035 0.00081
O19 0.05942 -0.03757 0.03268
O20 0.00069 0.00042 -0.00003
O21 -0.00213 -0.00323 0.00494
Mn1 -0.00496 -0.00163 0.00280
Ag1 0.00326 -0.00148 -0.00001
Ag2 0.00020 0.00304 -0.00024

O7 moved by 0.00000 0.00000 -0.01500; energy -32942.497541
B1 -0.00607 0.00625 -0.00393
B2 0.00576 -0.00313 0.00174
B3 0.00201 -0.00133 -0.00014
B4 0.00648 0.00143 0.00362
B5 -0.09140 0.01488 -0.17798
B6 -0.00204 0.00195 -0.00131
B7 0.01653 0.00360 0.01970
B8 0.00582 -0.00494 0.00551
B9 -0.00194 -0.00132 0.00066
B10 -0.03421 0.04475 -0.08174
B11 -0.00028 -0.00074 0.00006
B12 0.00201 0.00198 -0.00016
O1 0.00292 -0.01911 0.02107
O2 0.00076 -0.00164 -0.00033
O3 -0.00153 0.00161 0.00083
O4 -0.00510 -0.00254 -0.00662
O5 -0.02263 0.04283 -0.06494
O6 -0.00215 0.00050 -0.00068
O7 0.24941 -0.10173 0.36561
O8 0.00246 0.00022 -0.00008
O9 -0.00288 -0.00056 0.00081
O10 -0.00854 0.00468 -0.00696
O11 -0.00455 0.00151 -0.00011
O12 0.00139 -0.00106 0.00081
O13 -0.03673 -0.02962 -0.03949
O14 -0.00135 -0.00126 -0.00031
O15 -0.00071 0.00079 -0.00045
O16 0.00127 -0.00003 0.00121
O17 -0.01513 0.00048 0.00442
O18 -0.00387 0.00141 -0.00024
O19 -0.05887 0.03701 -0.03314
O20 -0.00069 -0.00040 0.00003
O21 0.00213 0.00332 -0.00506
Mn1 0.00501 0.00167 -0.00283
Ag1 -0.00314 0.00169 0.00175
Ag2 -0.00014 -0.00313 -0.00134

O7 moved by 0.01500 0.00000 0.00000; energy -32942.497367
B1 0.01930 -0.00700 0.00559
B2 -0.01161 0.00534 -0.00379
B3 -0.00713 0.00781 -0.00510
B4 -0.01300 0.00091 -0.00467
B5 0.12555 -0.00884 0.08537
B6 0.00366 -0.00634 0.00371
B7 -0.02624 0.00127 -0.02086
B8 -0.00214 0.00613 -0.00018
B9 0.00121 0.00092 -0.00056
B10 0.15248 -0.15386 0.03361
B11 0.00225 -0.00002 -0.00192
B12 -0.00453 -0.00249 0.00185
O1 -0.02715 -0.02638 -0.00722
O2 -0.00335 0.00152 0.00191
O3 0.00515 -0.00144 -0.00270
O4 0.01037 0.00339 0.00640
O5 -0.00585 -0.01191 0.01889
O6 0.00147 -0.00085 -0.00042
O7 -0.38513 0.24846 -0.23771
O8 -0.00396 0.00021 -0.00068
O9 0.00516 0.00013 -0.00049
O10 0.01430 -0.00958 0.00871
O11 0.00079 -0.00293 0.00126
O12 -0.00050 0.00312 -0.00118
O13 0.01576 0.02121 0.02953
O14 0.00338 0.00416 -0.00074
O15 0.00570 0.00051 0.00151
O16 -0.00658 0.00122 0.00005
O17 0.07090 -0.01936 0.02965
O18 0.00662 -0.00267 0.00131
O19 0.05937 -0.04478 0.05623
O20 0.00064 0.00059 0.00017
O21 -0.00174 -0.00391 0.00171
Mn1 -0.00911 -0.00703 -0.00017
Ag1 0.00526 -0.00304 0.00182
Ag2 -0.00134 0.00558 -0.00091

O7 moved by -0.01500 0.00000 0.00000; energy -32942.497351
B1 -0.02036 0.00695 -0.00642
B2 0.01225 -0.00535 0.00447
B3 0.00742 -0.00829 0.00454
B4 0.01342 -0.00039 0.00403
B5 -0.13195 0.01094 -0.09570
B6 -0.00406 0.00696 -0.00312
B7 0.02515 -0.00069 0.01991
B8 0.00322 -0.00542 -0.00086
B9 -0.00230 -0.00157 0.00157
B10 -0.14906 0.14422 -0.03037
B11 -0.00228 -0.00132 0.00093
B12 0.00454 0.00375 -0.00090
O1 0.02802 0.02563 0.00719
O2 0.00264 -0.00355 -0.00156
O3 -0.00445 0.00353 0.00235
O4 -0.01171 -0.00171 -0.00607
O5 0.00831 0.01210 -0.01847
O6 -0.00363 0.00050 0.00005
O7 0.38983 -0.24133 0.24654
O8 0.00446 0.00096 0.00046
O9 -0.00557 -0.00126 0.00074
O10 -0.01357 0.00865 -0.00900
O11 -0.00192 0.00274 -0.00156
O12 0.00165 -0.00293 0.00147
O13 -0.01552 -0.02247 -0.03056
O14 -0.00433 -0.00374 0.00018
O15 -0.00477 -0.00003 -0.00209
O16 0.00582 -0.00173 0.00051
O17 -0.07230 0.01956 -0.02997
O18 -0.00668 0.00373 -0.00074
O19 -0.05881 0.04350 -0.05521
O20 -0.00064 -0.00056 -0.00015
O21 0.00174 0.00390 -0.00170
Mn1 0.00912 0.00707 0.00017
Ag1 -0.00507 0.00327 -0.00002
Ag2 0.00138 -0.00563 -0.00066

O7 moved by -0.00750 0.01299 0.00000; energy -32942.494903
B1 -0.03722 -0.00010 -0.01767
B2 0.00694 -0.00127 0.00522
B3 0.00948 -0.00278 0.00157
B4 0.01401 -0.00519 0.00302
B5 -0.06895 0.07334 -0.06538
B6 -0.00703 0.00211 -0.00071
B7 0.02752 0.00283 0.02313
B8 0.01658 -0.01245 -0.00114
B9 -0.00065 -0.00957 0.00653
B10 -0.18417 0.36114 -0.03756
B11 -0.00748 -0.00813 0.00086
B12 0.00206 0.00106 -0.00094
O1 0.00434 0.09161 0.02883
O2 0.00590 -0.00017 -0.00228
O3 -0.00401 0.00439 0.00208
O4 -0.00863 -0.00516 -0.00720
O5 -0.02041 0.02957 -0.05631
O6 -0.00608 0.00525 -0.00250
O7 0.39524 -0.58884 0.20466
O8 0.00824 0.00678 0.00375
O9 -0.00130 -0.00242 -0.00065
O10 -0.01442 0.00854 -0.00895
O11 -0.00995 0.00249 0.00066
O12 0.00271 0.00262 -0.00118
O13 0.01123 -0.01038 0.00675
O14 -0.00534 -0.00184 -0.00033
O15 -0.00347 -0.00223 -0.00208
O16 0.01201 -0.00039 0.00060
O17 -0.06442 0.00607 -0.02264
O18 -0.00440 0.00380 -0.00029
O19 -0.06965 0.02873 -0.06076
O20 0.00108 0.00245 0.00070
O21 -0.00152 0.01357 -0.00391
Mn1 0.00168 0.00759 0.00101
Ag1 -0.00480 0.00640 0.00165
Ag2 0.00489 -0.00943 0.00147

O7 moved by 0.00750 -0.01299 0.00000; energy -32942.494637
B1 0.03690 -0.00023 0.01723
B2 -0.00632 0.00130 -0.00460
B3 -0.00940 0.00246 -0.00225
B4 -0.01371 0.00570 -0.00373
B5 0.06481 -0.07402 0.06038
B6 0.00669 -0.00152 0.00132
B7 -0.02893 -0.00234 -0.02443
B8 -0.01562 0.01334 -0.00005
B9 -0.00046 0.00898 -0.00554
B10 0.20845 -0.40348 0.04855
B11 0.00753 0.00690 -0.00185
B12 -0.00202 0.00028 0.00191
O1 -0.00310 -0.09598 -0.03009
O2 -0.00667 -0.00189 0.00264
O3 0.00475 -0.00240 -0.00244
O4 0.00729 0.00697 0.00770
O5 0.02273 -0.02944 0.05587
O6 0.00398 -0.00562 0.00213
O7 -0.41702 0.63505 -0.20908
O8 -0.00789 -0.00566 -0.00407
O9 0.00084 0.00130 0.00093
O10 0.01531 -0.00954 0.00876
O11 0.00889 -0.00277 -0.00091
O12 -0.00157 -0.00249 0.00149
O13 -0.01056 0.00992 -0.00664
O14 0.00443 0.00222 -0.00023
O15 0.00447 0.00282 0.00156
O16 -0.01285 -0.00010 -0.00001
O17 0.06473 -0.00683 0.02305
O18 0.00442 -0.00275 0.00088
O19 0.07144 -0.02955 0.06232
O20 -0.00110 -0.00249 -0.00070
O21 0.00151 -0.01353 0.00404
Mn1 -0.00196 -0.00771 -0.00105
Ag1 0.00495 -0.00639 0.00000
Ag2 -0.00492 0.00949 -0.00310

O13 moved by 0.00000 0.00000 0.01500; energy -32942.498428
B1 0.02149 -0.01532 0.07684
B2 -0.00096 0.00244 -0.00112
B3 0.00045 -0.00127 0.00422
B4 -0.00042 -0.00234 -0.00188
B5 0.01780 0.00842 0.07792
B6 0.00043 0.00200 0.00536
B7 -0.00194 0.00050 -0.00105
B8 0.00048 0.00209 -0.00230
B9 0.00019 -0.00073 0.00061
B10 -0.00457 0.00605 -0.00787
B11 -0.00570 -0.00644 -0.00176
B12 0.00104 -0.00018 -0.00070
O1 0.02755 -0.02577 0.01430
O2 0.00286 -0.00110 -0.00181
O3 -0.00156 0.00258 0.00030
O4 0.00037 0.00076 0.00081
O5 -0.00229 -0.01013 -0.00727
O6 -0.00080 0.00051 -0.00037
O7 0.03016 0.02589 0.03925
O8 -0.00668 0.03100 -0.00410
O9 0.00030 -0.00077 0.00015
O10 0.00137 -0.00055 0.00037
O11 -0.00028 -0.00002 -0.00106
O12 -0.00123 -0.00092 0.00031
O13 -0.00695 -0.01018 -0.24493
O14 0.00064 0.00006 -0.00069
O15 0.00143 0.00093 -0.00067
O16 -0.02512 -0.04625 0.01227
O17 -0.02997 0.03816 0.01235
O18 0.00630 0.00101 -0.00302
O19 0.00214 -0.00137 0.00427
O20 0.00003 0.00247 0.00274
O21 -0.00082 0.00009 0.00100
Mn1 -0.02452 -0.00145 0.03045
Ag1 -0.00130 -0.00120 -0.00062
Ag2 0.00008 0.00103 -0.00230

O13 moved by 0.00000 0.00000 -0.01500; energy -32942.498444
B1 -0.02152 0.01331 -0.07760
B2 0.00162 -0.00259 0.00181
B3 -0.00016 0.00074 -0.00491
B4 0.00077 0.00302 0.00132
B5 -0.01721 -0.00454 -0.07572
B6 -0.00086 -0.00146 -0.00477
B7 0.00092 0.00012 0.00011
B8 0.00064 -0.00138 0.00128
B9 -0.00131 0.00009 0.00038
B10 0.00584 -0.00657 0.00906
B11 0.00564 0.00505 0.00074
B12 -0.00109 0.00140 0.00170
O1 -0.02572 0.02381 -0.01481
O2 -0.00356 -0.00089 0.00218
O3 0.00235 -0.00057 -0.00068
O4 -0.00178 0.00093 -0.00046
O5 0.00443 0.01029 0.00766
O6 -0.00133 -0.00090 -0.00002
O7 -0.02995 -0.02427 -0.03841
O8 0.00723 -0.02979 0.00397
O9 -0.00071 -0.00029 0.00012
O10 -0.00068 -0.00037 -0.00068
O11 -0.00088 -0.00019 0.00079
O12 0.00242 0.00113 -0.00004
O13 0.00498 0.00650 0.24289
O14 -0.00149 0.00035 0.00009
O15 -0.00049 -0.00042 0.00010
O16 0.02403 0.04514 -0.01197
O17 0.03059 -0.03808 -0.01189
O18 -0.00649 0.00003 0.00359
O19 -0.00223 0.00134 -0.00432
O20 -0.00003 -0.00242 -0.00272
O21 0.00080 -0.00011 -0.00099
Mn1 0.02395 0.00147 -0.03073
Ag1 0.00130 0.00121 0.00222
Ag2 -0.00004 -0.00104 0.00069

O13 moved by 0.01500 0.00000 0.00000; energy -32942.498540
B1 0.06275 0.01113 0.01276
B2 -0.00854 0.00987 -0.00270
B3 0.00556 0.00488 0.00073
B4 -0.00853 -0.00789 -0.00605
B5 0.06467 -0.02169 0.01059
B6 0.00679 -0.00391 0.00269
B7 -0.01322 0.00061 -0.00734
B8 0.01014 -0.00590 0.00440
B9 0.00006 -0.00652 0.00486
B10 -0.01293 0.00138 -0.00693
B11 0.00804 0.00847 0.00119
B12 0.00080 0.00576 0.00259
O1 0.03335 -0.03591 0.04061
O2 -0.00639 -0.00103 0.00182
O3 0.00027 -0.00198 -0.00077
O4 0.00558 0.00128 0.00490
O5 -0.00669 0.02939 -0.00503
O6 0.00015 0.00600 -0.00281
O7 0.01517 0.02208 0.03651
O8 -0.00754 -0.02565 -0.00709
O9 0.00093 -0.00599 -0.00158
O10 0.00695 -0.00172 0.00363
O11 -0.00690 -0.00150 0.00053
O12 0.00039 0.00296 -0.00091
O13 -0.22879 0.02050 -0.00852
O14 -0.00414 0.00668 -0.00022
O15 -0.00313 -0.00612 -0.00072
O16 0.00225 0.02356 -0.01761
O17 0.01515 -0.03082 -0.02684
O18 -0.01114 -0.00212 0.00659
O19 0.01487 -0.00024 0.00636
O20 0.00008 -0.00520 -0.00335
O21 0.00055 0.00523 -0.00408
Mn1 0.07130 0.00406 -0.03665
Ag1 -0.00394 -0.00309 0.00024
Ag2 -0.00393 0.00344 -0.00179

O13 moved by -0.01500 0.00000 0.00000; energy -32942.498502
B1 -0.06446 -0.01294 -0.01340
B2 0.00933 -0.01044 0.00355
B3 -0.00536 -0.00544 -0.00142
B4 0.00892 0.00895 0.00571
B5 -0.06561 0.02202 -0.01008
B6 -0.00719 0.00446 -0.00212
B7 0.01237 0.00001 0.00649
B8 -0.00909 0.00668 -0.00551
B9 -0.00118 0.00595 -0.00395
B10 0.01441 -0.00177 0.00843
B11 -0.00814 -0.00989 -0.00220
B12 -0.00087 -0.00458 -0.00163
O1 -0.03165 0.03374 -0.04048
O2 0.00569 -0.00098 -0.00146
O3 0.00051 0.00402 0.00039
O4 -0.00711 0.00045 -0.00468
O5 0.00869 -0.02940 0.00559
O6 -0.00230 -0.00654 0.00247
O7 -0.01611 -0.02114 -0.03591
O8 0.00796 0.02705 0.00697
O9 -0.00136 0.00504 0.00189
O10 -0.00635 0.00078 -0.00402
O11 0.00578 0.00128 -0.00078
O12 0.00078 -0.00278 0.00120
O13 0.23638 -0.02001 0.00329
O14 0.00345 -0.00638 -0.00043
O15 0.00424 0.00681 0.00010
O16 -0.00290 -0.02357 0.01813
O17 -0.01421 0.03030 0.02773
O18 0.01110 0.00321 -0.00619
O19 -0.01509 0.00021 -0.00666
O20 -0.00007 0.00528 0.00340
O21 -0.00059 -0.00532 0.00417
Mn1 -0.07799 -0.00469 0.03986
Ag1 0.00400 0.00312 0.00138
Ag2 0.00399 -0.00348 0.00019

O13 moved by -0.00750 0.01299 0.00000; energy -32942.497357
B1 -0.04549 0.05740 -0.01232
B2 -0.00029 -0.01067 0.00570
B3 0.00797 -0.00171 0.00014
B4 0.01121 0.00067 0.00047
B5 -0.02141 0.06427 0.00308
B6 -0.01504 0.00313 -0.00536
B7 0.00692 -0.00163 0.00245
B8 0.01131 -0.00578 0.00602
B9 -0.00237 0.00014 -0.00060
B10 0.00379 0.02120 0.00762
B11 -0.02055 -0.02012 -0.00274
B12 -0.00055 -0.00541 -0.00215
O1 -0.04022 0.02246 -0.04590
O2 0.01225 0.00101 -0.00398
O3 -0.00162 0.00445 0.00019
O4 -0.00170 0.00217 -0.00176
O5 0.01688 0.04915 -0.00124
O6 -0.00369 -0.00189 0.00205
O7 0.01048 -0.00983 0.00649
O8 -0.00647 0.07811 0.01515
O9 0.00082 0.00459 0.00107
O10 -0.00581 0.00183 -0.00288
O11 -0.00659 0.00130 0.00087
O12 0.00482 0.00097 0.00005
O13 0.13105 -0.36932 -0.01090
O14 -0.00010 -0.00874 -0.00138
O15 0.00402 -0.00204 0.00080
O16 0.03304 0.03621 -0.02983
O17 -0.04787 0.05317 0.05308
O18 0.00289 0.00696 -0.00247
O19 -0.00745 -0.00398 -0.00368
O20 0.00143 0.00881 0.00683
O21 -0.00083 0.00136 -0.00311
Mn1 -0.03475 0.02448 0.01718
Ag1 -0.00268 0.00062 0.00135
Ag2 0.00660 -0.00336 -0.00031

O13 moved by 0.00750 -0.01299 0.00000; energy -32942.497307
B1 0.04950 -0.07455 0.01821
B2 0.00116 0.01016 -0.00496
B3 -0.00815 0.00109 -0.00109
B4 -0.01071 0.00034 -0.00091
B5 0.02268 -0.05749 0.00194
B6 0.01432 -0.00251 0.00566
B7 -0.00773 0.00224 -0.00325
B8 -0.01037 0.00669 -0.00718
B9 0.00117 -0.00058 0.00149
B10 -0.00228 -0.02187 -0.00634
B11 0.02054 0.01874 0.00170
B12 0.00038 0.00651 0.00318
O1 0.04227 -0.02431 0.04618
O2 -0.01297 -0.00302 0.00439
O3 0.00260 -0.00244 -0.00056
O4 0.00013 -0.00048 0.00198
O5 -0.01403 -0.04858 0.00176
O6 0.00155 0.00128 -0.00231
O7 -0.01171 0.01022 -0.00685
O8 0.00757 -0.07914 -0.01578
O9 -0.00125 -0.00550 -0.00073
O10 0.00638 -0.00277 0.00248
O11 0.00560 -0.00152 -0.00112
O12 -0.00352 -0.00080 0.00026
O13 -0.13666 0.37963 -0.00258
O14 -0.00074 0.00882 0.00075
O15 -0.00293 0.00271 -0.00133
O16 -0.03380 -0.03629 0.03072
O17 0.04834 -0.05248 -0.05067
O18 -0.00361 -0.00606 0.00307
O19 0.00715 0.00401 0.00344
O20 -0.00142 -0.00880 -0.00689
O21 0.00079 -0.00154 0.00321
Mn1 0.03351 -0.02453 -0.01687
Ag1 0.00279 -0.00058 0.00028
Ag2 -0.00656 0.00337 -0.00127

O19 moved by 0.00000 0.00000 0.01500; energy -32942.495831
B1 -0.02097 0.00145 -0.01799
B2 -0.02018 0.00152 -0.01738
B3 0.00026 0.00000 -0.00040
B4 -0.01513 0.00288 -0.02243
B5 -0.01556 0.00235 -0.02187
B6 -0.00007 0.00056 0.00023
B7 0.18338 -0.01622 0.21816
B8 -0.00104 0.00355 -0.00058
B9 -0.00212 0.00287 0.00042
B10 0.16566 -0.01570 0.20653
B11 -0.00231 -0.00440 -0.00021
B12 -0.00230 -0.00310 0.00078
O1 0.06399 0.04155 0.06656
O2 0.00041 -0.00019 -0.00039
O3 0.00114 0.00184 -0.00074
O4 0.06392 0.04415 0.06759
O5 0.00240 -0.00319 0.00492
O6 0.00025 -0.00353 0.00452
O7 0.05512 -0.03829 0.03330
O8 0.00250 0.00385 0.00483
O9 0.00204 0.00271 0.00516
O10 0.05631 -0.03946 0.03251
O11 0.00013 -0.00067 -0.00017
O12 0.00127 -0.00049 0.00012
O13 0.00657 -0.00087 0.00402
O14 0.00641 0.00017 0.00245
O15 0.00772 -0.00030 0.00072
O16 0.00685 -0.00081 0.00127
O17 0.00731 -0.00030 0.00302
O18 0.00645 0.00016 0.00456
O19 -0.56477 0.01977 -0.59123
O20 0.00025 0.00288 0.00093
O21 0.00006 -0.00348 0.00093
Mn1 -0.00602 -0.00063 0.00005
Ag1 0.00503 -0.00030 0.00571
Ag2 0.00502 -0.00031 0.00409

O19 moved by 0.01500 0.00000 0.00000; energy -32942.495527
B1 -0.02824 0.00142 -0.00891
B2 -0.02740 0.00144 -0.00817
B3 0.00071 0.00039 0.00160
B4 -0.02626 0.00053 -0.02128
B5 -0.02656 0.00007 -0.02071
B6 0.00036 0.00094 0.00223
B7 0.24141 -0.01007 0.18039
B8 -0.00271 0.00615 -0.00214
B9 -0.00382 0.00548 -0.00113
B10 0.22786 -0.00938 0.16173
B11 -0.00307 -0.00865 -0.00247
B12 -0.00306 -0.00736 -0.00149
O1 0.03849 0.03507 0.06298
O2 0.00141 0.00085 -0.00096
O3 0.00214 0.00289 -0.00131
O4 0.03666 0.03705 0.06407
O5 0.00566 -0.00595 0.00687
O6 0.00355 -0.00633 0.00655
O7 0.05847 -0.04642 0.05873
O8 0.00693 0.00934 0.00377
O9 0.00650 0.00825 0.00403
O10 0.05971 -0.04825 0.05956
O11 0.00101 -0.00122 -0.00013
O12 0.00218 -0.00103 0.00015
O13 0.01508 -0.00032 0.00191
O14 0.00647 0.00153 0.00182
O15 0.00611 -0.00207 0.00004
O16 0.00530 -0.00255 0.00060
O17 0.00736 0.00104 0.00239
O18 0.01489 0.00075 0.00245
O19 -0.63176 0.03905 -0.56482
O20 -0.00031 0.00535 0.00298
O21 0.00014 -0.00561 0.00236
Mn1 -0.01005 -0.00107 -0.00007
Ag1 0.00743 -0.00065 0.00398
Ag2 0.00745 -0.00065 0.00237

O19 moved by -0.00750 0.01299 0.00000; energy -32942.498254
B1 0.00292 0.00147 0.00386
B2 0.00380 0.00145 0.00460
B3 -0.00011 -0.00143 -0.00107
B4 0.02262 0.00002 0.01806
B5 0.02234 -0.00047 0.01868
B6 -0.00050 -0.00092 -0.00045
B7 -0.12440 0.04075 -0.09466
B8 0.00655 -0.00673 0.00213
B9 0.00541 -0.00740 0.00315
B10 -0.12673 0.03772 -0.09847
B11 -0.00250 -0.00284 -0.00042
B12 -0.00249 -0.00151 0.00057
O1 0.01306 -0.01939 -0.00042
O2 0.00095 0.00073 0.00054
O3 0.00166 0.00273 0.00017
O4 0.01089 -0.01816 -0.00087
O5 -0.00599 0.00600 -0.00427
O6 -0.00804 0.00565 -0.00467
O7 -0.06894 0.03148 -0.06249
O8 0.00349 0.00048 -0.00222
O9 0.00304 -0.00074 -0.00204
O10 -0.06660 0.02999 -0.06125
O11 -0.00329 0.00238 -0.00083
O12 -0.00208 0.00260 -0.00057
O13 -0.00766 -0.00477 -0.00256
O14 -0.00876 -0.00014 -0.00242
O15 0.00065 0.00102 -0.00109
O16 -0.00018 0.00057 -0.00053
O17 -0.00792 -0.00063 -0.00185
O18 -0.00770 -0.00367 -0.00197
O19 0.34957 -0.10786 0.29930
O20 0.00196 0.00130 0.00006
O21 -0.00210 0.00639 -0.00262
Mn1 0.00583 0.00249 0.00050
Ag1 -0.00438 0.00091 -0.00115
Ag2 -0.00434 0.00051 -0.00276

Mn1 moved by 0.01340 0.00000 0.00675; energy -32942.497559
B1 0.04148 -0.02868 -0.00370
B2 0.04158 -0.02807 -0.00284
B3 -0.02723 -0.00693 -0.01085
B4 0.03332 0.03673 0.00169
B5 0.03339 0.03702 0.00216
B6 -0.02777 -0.00608 -0.01022
B7 0.01162 -0.00250 0.00305
B8 -0.00141 0.00677 -0.00345
B9 -0.00260 0.00615 -0.00252
B10 0.01282 -0.00322 0.00407
B11 -0.00225 -0.00930 -0.00270
B12 -0.00236 -0.00809 -0.00163
O1 -0.00638 0.00148 -0.00344
O2 0.00510 0.00246 0.00262
O3 0.00591 0.00441 0.00215
O4 -0.00773 0.00311 -0.00315
O5 -0.00107 -0.00806 0.00409
O6 -0.00320 -0.00842 0.00378
O7 -0.00862 -0.00190 -0.00303
O8 -0.00299 0.00964 0.00463
O9 -0.00337 0.00852 0.00491
O10 -0.00782 -0.00277 -0.00334
O11 0.00494 -0.00165 0.00210
O12 0.00621 -0.00142 0.00234
O13 0.05105 0.00181 -0.00887
O14 0.04083 0.02918 0.02280
O15 0.04922 -0.03146 0.02489
O16 0.05065 -0.03533 0.02654
O17 0.04287 0.03130 0.02410
O18 0.04781 0.00255 -0.00693
O19 -0.00901 0.00107 -0.00536
O20 -0.00099 0.00554 0.00320
O21 -0.00045 -0.00393 0.00223
Mn1 -0.36927 0.00001 -0.06907
Ag1 0.00284 0.00002 0.00070
Ag2 0.00286 0.00001 -0.00091

Ag1 moved by 0.01340 0.00000 0.00675; energy -32942.499806
B1 0.00146 0.00416 0.00239
B2 0.01130 -0.00889 0.00158
B3 0.00658 -0.00053 -0.00375
B4 0.00116 -0.00361 0.00235
B5 0.01175 0.00729 0.00436
B6 -0.01238 0.00268 0.00970
B7 -0.00578 -0.01536 -0.00758
B8 0.02052 -0.00191 -0.00719
B9 0.00245 -0.01488 0.00940
B10 -0.00831 0.01707 -0.00106
B11 0.00674 0.01498 0.00396
B12 0.01495 0.00360 -0.00816
O1 0.00080 -0.00647 -0.00227
O2 0.00848 0.00201 0.00104
O3 -0.00658 0.00096 0.00369
O4 0.00475 -0.00215 0.00758
O5 0.00455 -0.00215 -0.00333
O6 -0.00246 0.00429 -0.00367
O7 0.00445 -0.00144 0.00241
O8 -0.00216 -0.00519 -0.00236
O9 0.00176 0.00112 -0.00057
O10 -0.00089 0.00505 0.00027
O11 -0.00905 -0.00084 0.00241
O12 0.00805 0.00088 -0.00296
O13 -0.00379 -0.00524 -0.00208
O14 0.00149 0.00017 -0.00129
O15 -0.00448 0.00193 0.00058
O16 0.00102 -0.00094 -0.00122
O17 -0.00488 -0.00178 0.00040
O18 -0.00398 0.00525 -0.00033
O19 0.00806 -0.00088 0.00669
O20 0.00104 -0.00099 0.00017
O21 0.00139 0.00196 -0.00028
Mn1 0.00285 -0.00003 -0.00010
Ag1 -0.06402 -0.00012 -0.00979
Ag2 0.00315 0.00001 -0.00098

Ag1 moved by -0.01340 0.00000 -0.00675; energy -32942.499794
B1 -0.00208 -0.00418 -0.00304
B2 -0.01063 0.00886 -0.00087
B3 -0.00625 -0.00003 0.00313
B4 -0.00087 0.00417 -0.00298
B5 -0.01213 -0.00784 -0.00384
B6 0.01202 -0.00219 -0.00904
B7 0.00455 0.01595 0.00650
B8 -0.01964 0.00260 0.00639
B9 -0.00351 0.01445 -0.00852
B10 0.00958 -0.01783 0.00215
B11 -0.00670 -0.01603 -0.00489
B12 -0.01488 -0.00236 0.00900
O1 0.00055 0.00482 0.00189
O2 -0.00911 -0.00357 -0.00044
O3 0.00734 0.00108 -0.00407
O4 -0.00579 0.00323 -0.00674
O5 -0.00275 0.00246 0.00405
O6 0.00033 -0.00465 0.00329
O7 -0.00561 0.00194 -0.00252
O8 0.00258 0.00629 0.00208
O9 -0.00195 -0.00228 0.00062
O10 0.00165 -0.00597 -0.00053
O11 0.00790 0.00066 -0.00270
O12 -0.00693 -0.00048 0.00315
O13 0.00381 0.00423 0.00151
O14 -0.00236 0.00034 0.00070
O15 0.00536 -0.00144 -0.00116
O16 -0.00192 0.00049 0.00178
O17 0.00577 0.00130 0.00020
O18 0.00398 -0.00422 0.00091
O19 -0.00809 0.00082 -0.00671
O20 -0.00069 0.00122 -0.00022
O21 -0.00184 -0.00171 0.00027
Mn1 -0.00285 0.00000 0.00011
Ag1 0.06433 -0.00012 0.01117
Ag2 -0.00316 0.00001 -0.00063
```

The force constants are Φ(iα, jβ) = −ΔF(jβ)/Δu(iα), with the forces at rest taken off. In the first cell the force on B1 changes by -0.47300 eV/Å along its shift, so its spring that way is 0.47300/0.015 = 31.533 eV/Å² from this one sense. The two senses are averaged, and symmetry supplies the other atoms.

An exact Φ is symmetric, and each row sums to zero over the atoms, since moving the whole crystal costs nothing. The raw one is asymmetric by 0.0022 eV/Å² in root mean square and 0.026 at most, and its sums miss zero by up to 0.0012. Both faults were taken out. That repair, weighted by the masses and applied to a mode's eigenvector, measures the mode's noise, which is taken as no less than the root-mean-square asymmetry divided by the mode's mean mass, weighted by the squared displacements. For the lowest mode its size is 0.000107 eV/Å²/amu, which is worth 521.47 × √0.000107 = 5.4 cm⁻¹. A mode whose frequency is under its own noise can't be told from zero.

Each site's own block of Φ gives the springs that hold it when all other atoms stand still, and the frequencies at which it would rattle alone:

| Site | Atoms | Principal springs (eV/Å²) | Lone frequencies (cm⁻¹) |
| --- | --- | --- | --- |
| B1 | 6 | 18.42 30.72 41.58 | 681 879 1023 |
| B7 | 6 | 13.28 53.59 56.71 | 578 1161 1194 |
| O1 | 6 | 6.63 25.64 54.56 | 336 660 963 |
| O7 | 6 | 6.89 24.24 56.25 | 342 642 978 |
| O13 | 6 | 15.17 16.43 28.21 | 508 528 692 |
| O19 | 3 | 2.89 6.89 78.55 | 222 342 1155 |
| Mn1 | 1 | 10.24 27.56 27.56 | 225 369 369 |
| Ag1 | 2 | 1.55 4.79 4.79 | 63 110 110 |

### The modes

Dividing Φ by the square roots of the two masses gives the dynamical matrix, whose eigenvalues are the squared frequencies. Three are the crystal's rigid translations, which leaves 105 optical modes. The matrix was first split by the point group's representations, so that each mode has a label however close two frequencies lie. By symmetry the optical modes are 16Ag + 16Eg, allowed in Raman spectra alone; 19Au + 19Eu, allowed in infrared spectra alone.

For the highest mode the eigenvalue is 7.8795 eV/Å²/amu, and 521.47 × √7.8795 = 1463.8 cm⁻¹. These are transverse frequencies, without the field of a long polar wave. The number of atoms that take part is the inverse of the sum of the squares of their shares of the kinetic energy.

| Mode | cm⁻¹ | THz | Symmetry | Allowed in | Atoms taking part | Kinetic energy and motion |
| --- | --- | --- | --- | --- | --- | --- |
| 1 | 44.5 | 1.33 | Ag | Raman | 2.6 | Ag 88% |
| 2 | 45.6 | 1.37 | Eu | infrared | 25.4 | O 74%, B 17% |
| 3 | 69.5 | 2.08 | Au | infrared | 4.2 | Ag 69%, O 21% |
| 4 | 85.0 | 2.55 | Au | infrared | 6.4 | O 54%, Mn 34% |
| 5 | 104.0 | 3.12 | Eg | Raman | 2.1 | Ag 98% |
| 6 | 104.9 | 3.14 | Ag | Raman | 19.5 | O 80% |
| 7 | 115.3 | 3.46 | Eu | infrared | 7.9 | O 71%, Ag 19% |
| 8 | 127.6 | 3.82 | Eu | infrared | 8.3 | O 48%, Ag 41% |
| 9 | 133.5 | 4.00 | Au | infrared | 7.7 | O 71%, Mn 23% |
| 10 | 160.5 | 4.81 | Eg | Raman | 24.0 | O 77%, B 22% |
| 11 | 194.8 | 5.84 | Au | infrared | 15.3 | O 91% |
| 12 | 206.6 | 6.19 | Eg | Raman | 18.6 | O 92% |
| 13 | 217.1 | 6.51 | Eu | infrared | 20.1 | O 78% |
| 14 | 247.2 | 7.41 | Ag | Raman | 16.1 | O 77%, B 22% |
| 15 | 283.2 | 8.49 | Au | infrared | 14.1 | O 72%, Mn 16% |
| 16 | 293.4 | 8.79 | Ag | Raman | 19.7 | O 76%, B 24% |
| 17 | 295.7 | 8.86 | Eu | infrared | 15.1 | O 77%, Mn 16% |
| 18 | 298.0 | 8.93 | Eg | Raman | 20.0 | O 83%, B 16% |
| 19 | 315.5 | 9.46 | Au | infrared | 12.5 | O 95% |
| 20 | 325.9 | 9.77 | Au | infrared | 21.8 | O 80%, B 20% |
| 21 | 327.0 | 9.80 | Eu | infrared | 14.1 | O 71%, Mn 19% |
| 22 | 334.9 | 10.04 | Eg | Raman | 19.0 | O 84%, B 15% |
| 23 | 364.3 | 10.92 | Ag | Raman | 14.9 | O 88% |
| 24 | 381.8 | 11.45 | Eu | infrared | 13.8 | O 67%, Mn 22% |
| 25 | 405.0 | 12.14 | Eg | Raman | 17.9 | O 92% |
| 26 | 422.6 | 12.67 | Au | infrared | 15.1 | O 64%, B 23% |
| 27 | 480.5 | 14.41 | Eu | infrared | 22.6 | O 68%, B 25% |
| 28 | 505.0 | 15.14 | Au | infrared | 16.0 | O 83%, B 16% |
| 29 | 515.7 | 15.46 | Eu | infrared | 24.2 | O 67%, B 26% |
| 30 | 515.8 | 15.46 | Ag | Raman | 23.5 | O 80%, B 20% |
| 31 | 558.3 | 16.74 | Ag | Raman | 22.9 | O 60%, B 40% |
| 32 | 579.4 | 17.37 | Ag | Raman | 7.7 | O 93% |
| 33 | 587.3 | 17.61 | Au | infrared | 29.6 | O 59%, B 41% |
| 34 | 600.3 | 18.00 | Eg | Raman | 29.0 | O 51%, B 49% |
| 35 | 603.6 | 18.09 | Eu | infrared | 29.9 | O 53%, B 47% |
| 36 | 620.4 | 18.60 | Au | infrared | 10.7 | B 74%, O 26% |
| 37 | 632.2 | 18.95 | Eu | infrared | 22.4 | B 54%, O 45% |
| 38 | 652.0 | 19.55 | Eg | Raman | 27.3 | O 62%, B 38% |
| 39 | 657.1 | 19.70 | Eu | infrared | 28.1 | O 53%, B 46%; stretches B–O |
| 40 | 657.4 | 19.71 | Ag | Raman | 10.6 | B 77%, O 23% |
| 41 | 663.7 | 19.90 | Eg | Raman | 19.9 | O 50%, B 50% |
| 42 | 678.8 | 20.35 | Eu | infrared | 10.3 | O 86% |
| 43 | 690.4 | 20.70 | Ag | Raman | 21.1 | O 79%, B 21% |
| 44 | 705.3 | 21.14 | Au | infrared | 24.3 | O 80%, B 20% |
| 45 | 723.0 | 21.68 | Eg | Raman | 25.3 | O 66%, B 34% |
| 46 | 724.5 | 21.72 | Ag | Raman | 19.4 | O 55%, B 45%; stretches B–O |
| 47 | 764.9 | 22.93 | Eu | infrared | 25.0 | O 76%, B 23%; stretches B–O |
| 48 | 811.2 | 24.32 | Au | infrared | 19.6 | O 63%, B 37%; stretches B–O |
| 49 | 825.7 | 24.75 | Eg | Raman | 18.2 | O 73%, B 27%; stretches B–O |
| 50 | 835.6 | 25.05 | Au | infrared | 17.1 | O 61%, B 38%; stretches B–O |
| 51 | 853.6 | 25.59 | Eg | Raman | 19.5 | B 51%, O 49%; stretches B–O |
| 52 | 886.3 | 26.57 | Ag | Raman | 20.0 | O 74%, B 26% |
| 53 | 924.5 | 27.72 | Eu | infrared | 12.7 | B 67%, O 32%; stretches B–O |
| 54 | 984.8 | 29.52 | Au | infrared | 21.4 | O 56%, B 44% |
| 55 | 993.5 | 29.78 | Au | infrared | 17.3 | O 51%, B 49%; stretches B–O |
| 56 | 998.5 | 29.94 | Eg | Raman | 15.3 | B 61%, O 39%; stretches B–O |
| 57 | 1085.8 | 32.55 | Eu | infrared | 15.9 | B 59%, O 41%; stretches B–O |
| 58 | 1092.2 | 32.74 | Ag | Raman | 11.5 | B 73%, O 27%; stretches B–O |
| 59 | 1112.4 | 33.35 | Ag | Raman | 12.4 | B 78%, O 22%; stretches B–O |
| 60 | 1148.5 | 34.43 | Eu | infrared | 22.6 | O 66%, B 34%; stretches B–O |
| 61 | 1168.3 | 35.03 | Au | infrared | 20.7 | B 56%, O 44%; stretches B–O |
| 62 | 1197.9 | 35.91 | Eg | Raman | 11.5 | B 80%, O 20%; stretches B–O |
| 63 | 1328.5 | 39.83 | Ag | Raman | 10.6 | B 75%, O 25%; stretches B–O |
| 64 | 1341.2 | 40.21 | Eu | infrared | 12.6 | B 68%, O 32%; stretches B–O |
| 65 | 1362.8 | 40.85 | Eg | Raman | 10.5 | B 72%, O 28%; stretches B–O |
| 66 | 1394.4 | 41.80 | Ag | Raman | 12.5 | B 69%, O 31%; stretches B–O |
| 67 | 1409.6 | 42.26 | Eg | Raman | 11.4 | B 68%, O 32%; stretches B–O |
| 68 | 1434.3 | 43.00 | Au | infrared | 15.2 | B 61%, O 39%; stretches B–O |
| 69 | 1459.1 | 43.74 | Eu | infrared | 8.8 | O 51%, B 49%; stretches B–O |
| 70 | 1463.8 | 43.88 | Au | infrared | 12.6 | B 55%, O 45%; stretches B–O |

The eigenvectors of the lowest and highest modes follow, weighted by mass and of unit length, with one partner of any degenerate set:

| Atom | 45 cm⁻¹ (Ag) | 46 cm⁻¹ (Eu) | 70 cm⁻¹ (Au) | 1459 cm⁻¹ (Eu) | 1464 cm⁻¹ (Au) |
| --- | --- | --- | --- | --- | --- |
| B1 | -0.014 -0.036 0.031 | -0.017 0.054 -0.091 | -0.003 -0.002 0.063 | -0.063 0.023 -0.012 | -0.016 -0.077 -0.087 |
| B2 | 0.014 0.036 -0.031 | -0.017 0.054 -0.091 | -0.003 -0.002 0.063 | -0.063 0.023 -0.012 | -0.016 -0.077 -0.087 |
| B3 | 0.038 0.006 0.031 | 0.003 0.032 -0.025 | 0.003 -0.001 0.063 | -0.046 0.005 0.056 | 0.074 0.024 -0.087 |
| B4 | -0.025 0.030 0.031 | -0.026 0.026 0.116 | -0.001 0.004 0.063 | -0.070 -0.001 -0.044 | -0.058 0.052 -0.087 |
| B5 | 0.025 -0.030 -0.031 | -0.026 0.026 0.116 | -0.001 0.004 0.063 | -0.070 -0.001 -0.044 | -0.058 0.052 -0.087 |
| B6 | -0.038 -0.006 -0.031 | 0.003 0.032 -0.025 | 0.003 -0.001 0.063 | -0.046 0.005 0.056 | 0.074 0.024 -0.087 |
| B7 | 0.002 0.028 -0.004 | -0.020 -0.082 -0.007 | -0.024 0.000 0.093 | 0.286 -0.062 0.246 | 0.184 -0.171 0.124 |
| B8 | 0.023 -0.016 -0.004 | 0.100 0.037 0.122 | 0.012 0.020 0.093 | 0.025 0.119 -0.117 | -0.240 -0.074 0.124 |
| B9 | -0.023 0.016 0.004 | 0.100 0.037 0.122 | 0.012 0.020 0.093 | 0.025 0.119 -0.117 | -0.240 -0.074 0.124 |
| B10 | -0.002 -0.028 0.004 | -0.020 -0.082 -0.007 | -0.024 0.000 0.093 | 0.286 -0.062 0.246 | 0.184 -0.171 0.124 |
| B11 | -0.026 -0.012 -0.004 | -0.063 0.081 -0.114 | 0.012 -0.020 0.093 | -0.001 -0.198 -0.129 | 0.056 0.245 0.124 |
| B12 | 0.026 0.012 0.004 | -0.063 0.081 -0.114 | 0.012 -0.020 0.093 | -0.001 -0.198 -0.129 | 0.056 0.245 0.124 |
| O1 | -0.040 -0.059 0.066 | 0.027 -0.008 -0.173 | -0.011 0.012 0.089 | 0.014 0.005 0.014 | 0.036 0.076 0.064 |
| O2 | -0.071 0.005 -0.066 | -0.027 0.065 -0.083 | -0.005 -0.016 0.089 | 0.041 -0.001 -0.034 | -0.084 -0.007 0.064 |
| O3 | 0.071 -0.005 0.066 | -0.027 0.065 -0.083 | -0.005 -0.016 0.089 | 0.041 -0.001 -0.034 | -0.084 -0.007 0.064 |
| O4 | 0.040 0.059 -0.066 | 0.027 -0.008 -0.173 | -0.011 0.012 0.089 | 0.014 0.005 0.014 | 0.036 0.076 0.064 |
| O5 | 0.031 -0.064 -0.066 | 0.064 0.075 0.256 | 0.016 0.004 0.089 | 0.023 -0.021 0.020 | 0.048 -0.069 0.064 |
| O6 | -0.031 0.064 0.066 | 0.064 0.075 0.256 | 0.016 0.004 0.089 | 0.023 -0.021 0.020 | 0.048 -0.069 0.064 |
| O7 | 0.040 -0.021 -0.047 | -0.103 -0.103 0.184 | -0.022 0.000 0.097 | -0.005 0.031 0.009 | -0.018 0.063 0.004 |
| O8 | 0.002 -0.045 0.047 | -0.109 0.129 -0.185 | 0.011 -0.019 0.097 | 0.032 0.042 0.008 | -0.045 -0.047 0.004 |
| O9 | -0.002 0.045 -0.047 | -0.109 0.129 -0.185 | 0.011 -0.019 0.097 | 0.032 0.042 0.008 | -0.045 -0.047 0.004 |
| O10 | -0.040 0.021 0.047 | -0.103 -0.103 0.184 | -0.022 0.000 0.097 | -0.005 0.031 0.009 | -0.018 0.063 0.004 |
| O11 | 0.038 0.025 0.047 | 0.095 0.019 0.001 | 0.011 0.019 0.097 | 0.023 0.005 -0.017 | 0.063 -0.016 0.004 |
| O12 | -0.038 -0.025 -0.047 | 0.095 0.019 0.001 | 0.011 0.019 0.097 | 0.023 0.005 -0.017 | 0.063 -0.016 0.004 |
| O13 | 0.007 -0.047 0.002 | -0.031 0.104 0.009 | 0.000 -0.001 0.078 | 0.026 -0.003 0.006 | 0.008 0.023 0.017 |
| O14 | -0.044 0.018 0.002 | -0.054 0.040 0.054 | 0.000 0.000 0.078 | 0.019 0.004 0.000 | 0.016 -0.018 0.017 |
| O15 | 0.037 0.029 0.002 | 0.012 0.051 -0.063 | 0.001 0.000 0.078 | 0.017 -0.006 -0.006 | -0.024 -0.005 0.017 |
| O16 | -0.037 -0.029 -0.002 | 0.012 0.051 -0.063 | 0.001 0.000 0.078 | 0.017 -0.006 -0.006 | -0.024 -0.005 0.017 |
| O17 | 0.044 -0.018 -0.002 | -0.054 0.040 0.054 | 0.000 0.000 0.078 | 0.019 0.004 0.000 | 0.016 -0.018 0.017 |
| O18 | -0.007 0.047 -0.002 | -0.031 0.104 0.009 | 0.000 -0.001 0.078 | 0.026 -0.003 0.006 | 0.008 0.023 0.017 |
| O19 | 0.000 0.000 0.000 | 0.024 -0.232 -0.067 | -0.054 -0.007 0.134 | -0.411 0.022 -0.388 | -0.244 0.025 -0.237 |
| O20 | 0.000 0.000 0.000 | -0.063 0.093 -0.130 | 0.033 -0.043 0.134 | -0.102 0.209 0.221 | 0.101 -0.223 -0.237 |
| O21 | 0.000 0.000 0.000 | 0.262 0.006 0.197 | 0.021 0.051 0.134 | -0.095 -0.152 0.167 | 0.143 0.199 -0.237 |
| Mn1 | 0.000 0.000 0.000 | -0.045 0.095 0.000 | 0.000 0.000 0.160 | -0.008 0.000 0.000 | 0.000 0.000 -0.002 |
| Ag1 | 0.000 0.000 -0.665 | 0.029 -0.199 0.000 | 0.000 0.000 -0.587 | 0.005 0.000 0.000 | 0.000 0.000 0.004 |
| Ag2 | 0.000 0.000 0.665 | 0.029 -0.199 0.000 | 0.000 0.000 -0.587 | 0.005 0.000 0.000 | 0.000 0.000 0.004 |

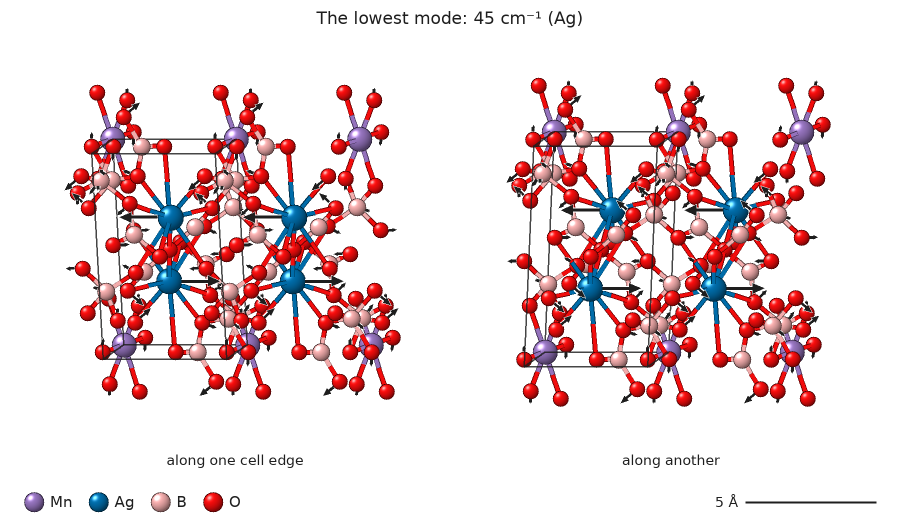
The lowest mode of polymorph S1 of MnAg2B12O21, at 45 cm⁻¹ (Ag). Its kinetic energy and motion: Ag 88%. The arrows give the atoms' displacements, much enlarged and seen along two edges of the cell. Those under 15% of the largest are left out.

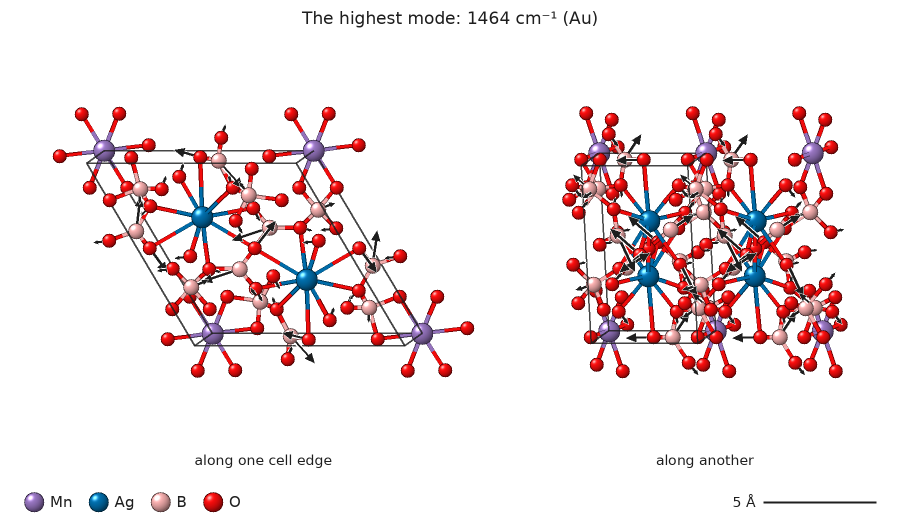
The highest mode of polymorph S1 of MnAg2B12O21, at 1464 cm⁻¹ (Au). Its kinetic energy and motion: B 55%, O 45%; stretches B–O. The arrows give the atoms' displacements, much enlarged and seen along two edges of the cell. Those under 15% of the largest are left out.

### Convergence and error bars

To test the settings, a mode was frozen in, by 0.03 Å for the atom that moves most, in both senses. The table has its normal coordinate Q in Å √amu, and the returned forces projected on it, in eV/(Å √amu). The frequency is 521.47 times the root of (F₋ − F₊)/2Q.

| Mode | k-mesh | Cutoff (eV) | Q | F₊ | F₋ | cm⁻¹ |
| --- | --- | --- | --- | --- | --- | --- |
| 924 cm⁻¹ (Eu) | 6×4×4 | 500 | 0.23773 | -0.746673 | 0.746673 | 924.18 |
| 924 cm⁻¹ (Eu) | 9×6×6 | 500 | 0.23773 | -0.746674 | 0.746674 | 924.18 |
| 924 cm⁻¹ (Eu) | 6×4×4 | 650 | 0.23773 | -0.746626 | 0.746626 | 924.15 |
| 1464 cm⁻¹ (Au) | 6×4×4 | 500 | 0.35185 | -2.799392 | 2.799392 | 1470.91 |
| 1464 cm⁻¹ (Au) | 9×6×6 | 500 | 0.35185 | -2.799391 | 2.799391 | 1470.91 |
| 1464 cm⁻¹ (Au) | 6×4×4 | 650 | 0.35185 | -2.799393 | 2.799393 | 1470.91 |

So the mode at 924 cm⁻¹ (Eu) moves by 0.00 for the finer mesh, 0.03 for the higher cutoff, 0.31 for freezing the mode in place of single atoms and 0.11 for the noise in the force constants, which add in quadrature to ±0.4 cm⁻¹.

So the mode at 1464 cm⁻¹ (Au) moves by 0.00 for the finer mesh, 0.00 for the higher cutoff, 7.12 for freezing the mode in place of single atoms and 0.12 for the noise in the force constants, which add in quadrature to ±7.2 cm⁻¹.

A frozen mode moves its atoms further than the force constants' step does, so in a stiff bond the change from freezing it is largely that longer step's anharmonicity, and overstates the error.

The error bars are numerical, and rounded up. They leave out the functional's own error, which is usually the larger, and all effects of temperature.

### Against the learned potential

The search for structures calculated the same modes in its learned interatomic potential, which is neither PET-MAD nor PET-OMat, and returned the frequencies in the last column.

| Place | DFT (cm⁻¹) | Potential (cm⁻¹) |
| --- | --- | --- |
| 1 | 45 | 35 |
| 2 | 46 | 35 |
| 3 | 46 | 40 |
| 4 | 70 | 61 |
| 5 | 85 | 98 |
| 6 | 104 | 100 |
| 7 | 104 | 100 |
| 8 | 105 | 111 |
| 9 | 115 | 111 |
| 10 | 115 | 126 |
| 11 | 128 | 130 |
| 12 | 128 | 130 |
| 13 | 134 | 155 |
| 14 | 161 | 173 |
| 15 | 161 | 173 |
| 16 | 195 | 199 |
| 17 | 207 | 218 |
| 18 | 207 | 218 |
| 19 | 217 | 230 |
| 20 | 217 | 230 |
| 21 | 247 | 244 |
| 22 | 283 | 289 |
| 23 | 293 | 289 |
| 24 | 296 | 290 |
| 25 | 296 | 300 |
| 26 | 298 | 300 |
| 27 | 298 | 302 |
| 28 | 315 | 320 |
| 29 | 326 | 325 |
| 30 | 327 | 325 |
| 31 | 327 | 328 |
| 32 | 335 | 355 |
| 33 | 335 | 356 |
| 34 | 364 | 388 |
| 35 | 382 | 390 |
| 36 | 382 | 390 |
| 37 | 405 | 406 |
| 38 | 405 | 455 |
| 39 | 423 | 455 |
| 40 | 481 | 479 |
| 41 | 481 | 479 |
| 42 | 505 | 506 |
| 43 | 516 | 506 |
| 44 | 516 | 511 |
| 45 | 516 | 512 |
| 46 | 558 | 565 |
| 47 | 579 | 597 |
| 48 | 587 | 601 |
| 49 | 600 | 601 |
| 50 | 600 | 608 |
| 51 | 604 | 608 |
| 52 | 604 | 626 |
| 53 | 620 | 629 |
| 54 | 632 | 641 |
| 55 | 632 | 641 |
| 56 | 652 | 663 |
| 57 | 652 | 663 |
| 58 | 657 | 672 |
| 59 | 657 | 672 |
| 60 | 657 | 673 |
| 61 | 664 | 688 |
| 62 | 664 | 688 |
| 63 | 679 | 701 |
| 64 | 679 | 701 |
| 65 | 690 | 712 |
| 66 | 705 | 715 |
| 67 | 723 | 740 |
| 68 | 723 | 741 |
| 69 | 725 | 756 |
| 70 | 765 | 818 |
| 71 | 765 | 818 |
| 72 | 811 | 848 |
| 73 | 826 | 848 |
| 74 | 826 | 849 |
| 75 | 836 | 882 |
| 76 | 854 | 882 |
| 77 | 854 | 887 |
| 78 | 886 | 903 |
| 79 | 924 | 971 |
| 80 | 924 | 971 |
| 81 | 985 | 1001 |
| 82 | 993 | 1019 |
| 83 | 999 | 1024 |
| 84 | 999 | 1025 |
| 85 | 1086 | 1113 |
| 86 | 1086 | 1114 |
| 87 | 1092 | 1116 |
| 88 | 1112 | 1170 |
| 89 | 1148 | 1170 |
| 90 | 1148 | 1171 |
| 91 | 1168 | 1191 |
| 92 | 1198 | 1233 |
| 93 | 1198 | 1233 |
| 94 | 1328 | 1353 |
| 95 | 1341 | 1368 |
| 96 | 1341 | 1368 |
| 97 | 1363 | 1381 |
| 98 | 1363 | 1381 |
| 99 | 1394 | 1427 |
| 100 | 1410 | 1447 |
| 101 | 1410 | 1447 |
| 102 | 1434 | 1463 |
| 103 | 1459 | 1484 |
| 104 | 1459 | 1484 |
| 105 | 1464 | 1487 |

Paired in order of frequency, the learned potential's 105 optical modes differ from DFT's by 22 cm⁻¹ in root mean square, and by 57 at most. Above 100 cm⁻¹ the potential is 2.1% higher at the median. Its lowest is 35 cm⁻¹ and its highest 1487. Each method is on its own relaxed cell.

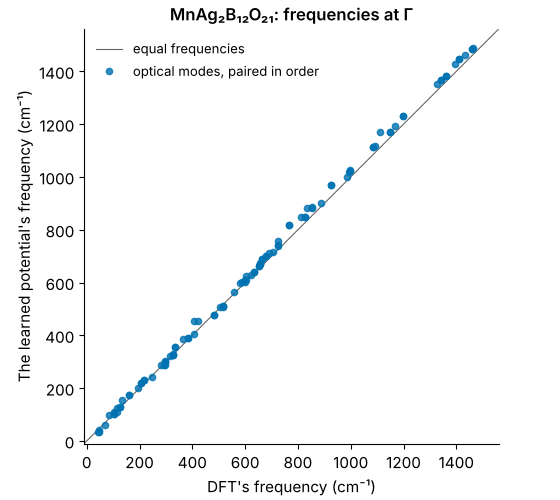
The optical frequencies at Γ of polymorph S1 of MnAg2B12O21, in the learned potential against DFT, paired in order of frequency and not by symmetry. An imaginary frequency is drawn as negative.


```
Our DFT code, r²SCAN+rVV10+U with spin, the search for a lower electronic state: 36 atoms (P-3 at rest), 4×2×2 k-points, 500 eV, 7 s on one NVIDIA H100 GPU
Our DFT code, r²SCAN+rVV10+U with spin, a relaxation of the cell and the atoms: 36 atoms (P-3 at rest), 6×4×4 k-points, 500 eV, 9 s on one NVIDIA H100 GPU
Our DFT code, r²SCAN+rVV10+U with spin, the forces and stress at rest: 36 atoms (P-3 at rest), 6×4×4 k-points, 500 eV, 4 s on one NVIDIA H100 GPU
Our DFT code, r²SCAN+rVV10+U with spin, the forces of a displaced cell: 36 atoms (P-3 at rest), 6×4×4 k-points, 500 eV, 6 s (median of 36 runs) on one NVIDIA H100 GPU
Our DFT code, r²SCAN+rVV10+U with spin, the forces of a frozen mode: 36 atoms (P-3 at rest), 6×4×4 k-points, 500 eV, 5 s (median of 4 runs) on one NVIDIA H100 GPU
Our DFT code, r²SCAN+rVV10+U with spin, the forces of a frozen mode: 36 atoms (P-3 at rest), 9×6×6 k-points, 500 eV, 9 s (median of 4 runs) on one NVIDIA H100 GPU
Our DFT code, r²SCAN+rVV10+U with spin, the forces of a frozen mode: 36 atoms (P-3 at rest), 6×4×4 k-points, 650 eV, 6 s (median of 4 runs) on one NVIDIA H100 GPU
```

### Limits

Only Γ was calculated, so these modes say nothing of distortions that enlarge the cell. They are harmonic, at 0 K.

## The vibrations under pressure: polymorph S1 of MnAg2B12O21

The modes are from r²SCAN+rVV10 with a Hubbard U of 8.32 eV on Ag and 6.8 eV on Mn, in our DFT code. The log of the vibrations tells of the spins and the U.

Pressure shortens bonds and usually raises their frequencies, and a mode that falls instead may point to a coming distortion. The elastic constants and the atoms' shifts under strain, from strained cells, gave the cell and the atoms for a small pressure of each sign. Each of those cells then had its force constants calculated as the relaxed one had, by displacements of 0.015 Å in r²SCAN+rVV10 with a Hubbard U of 8.32 eV on Ag and 6.8 eV on Mn, in our DFT code.

### The squeezed cell

Its vectors, as rows in Å, are:

```
 0.0000   0.0000   4.7532
 9.4191   0.0000   0.0000
-4.7095   8.1572   0.0000
```

It returned this stress in GPa, positive in tension:

```
-0.5298   0.0000   0.0000
 0.0000  -0.5298   0.0000
 0.0000   0.0000  -0.6457
```

So its pressure is +0.5627 GPa from the relaxed cell's 0.0058, at a volume -1.20% from it. The largest force left on an atom is 55.4 meV/Å. Its displaced cells returned these forces in eV/Å, with the shifts in Å:

```
at rest
B1 0.00055 0.00218 0.00054
B2 -0.00055 -0.00218 -0.00054
B3 -0.00217 -0.00062 0.00054
B4 0.00162 -0.00157 0.00054
B5 -0.00162 0.00157 -0.00054
B6 0.00217 0.00062 -0.00054
B7 0.01622 -0.00021 0.02191
B8 -0.00829 -0.01394 0.02191
B9 0.00829 0.01394 -0.02191
B10 -0.01622 0.00021 -0.02191
B11 -0.00793 0.01415 0.02191
B12 0.00793 -0.01415 -0.02191
O1 -0.00691 0.04909 0.02436
O2 0.03906 0.03053 -0.02436
O3 -0.03906 -0.03053 0.02436
O4 0.00691 -0.04909 -0.02436
O5 -0.04597 0.01856 -0.02436
O6 0.04597 -0.01856 0.02436
O7 0.01923 -0.05119 -0.00918
O8 -0.03472 -0.04225 0.00918
O9 0.03472 0.04225 -0.00918
O10 -0.01923 0.05119 0.00918
O11 0.05395 -0.00895 0.00918
O12 -0.05395 0.00895 -0.00918
O13 0.00324 0.00134 0.00945
O14 -0.00046 -0.00348 0.00945
O15 -0.00278 0.00214 0.00945
O16 0.00278 -0.00214 -0.00945
O17 0.00046 0.00348 -0.00945
O18 -0.00324 -0.00134 -0.00945
O19 0.00000 0.00000 0.00000
O20 0.00000 0.00000 0.00000
O21 0.00000 0.00000 0.00000
Mn1 0.00000 0.00000 0.00000
Ag1 0.00000 0.00000 0.00138
Ag2 0.00000 0.00000 -0.00138

B1 moved by 0.00000 0.00000 0.01500
B1 -0.09997 -0.13737 -0.47332
B2 -0.00556 -0.00830 0.00882
B3 -0.00112 0.01016 0.00047
B4 0.00819 -0.00126 0.00055
B5 -0.00971 0.00042 -0.02387
B6 -0.00020 -0.02085 -0.02363
B7 0.02158 -0.00362 0.02214
B8 -0.00662 -0.01316 0.02288
B9 0.00876 0.01595 -0.02260
B10 0.01022 0.03534 0.02841
B11 0.02082 0.07615 0.04031
B12 0.00005 -0.00411 -0.01159
O1 0.09390 0.06418 0.14702
O2 0.01776 0.02289 -0.00859
O3 -0.03328 -0.03526 0.02006
O4 0.00567 -0.04890 -0.02548
O5 -0.04488 0.02138 -0.02358
O6 0.04362 -0.01975 0.02599
O7 0.02514 -0.06701 -0.00660
O8 -0.05913 0.04079 0.18023
O9 0.03563 0.03734 -0.01313
O10 -0.02303 0.05432 0.00810
O11 0.05304 -0.01227 0.01065
O12 -0.05192 0.01373 -0.00954
O13 0.01651 -0.00855 0.08668
O14 0.00015 -0.00502 0.01407
O15 0.00223 -0.00191 0.00791
O16 -0.00899 0.00292 0.06900
O17 -0.00529 0.00392 -0.00435
O18 -0.00627 0.00294 -0.01084
O19 -0.00734 0.00080 -0.01672
O20 0.00236 -0.02376 -0.02210
O21 -0.00064 -0.00167 -0.00015
Mn1 0.00023 0.00898 -0.00934
Ag1 0.00232 0.00390 0.00274
Ag2 -0.00422 -0.00335 0.00941

B1 moved by 0.00000 0.00000 -0.01500
B1 0.09200 0.15441 0.48060
B2 0.00466 0.00378 -0.00992
B3 -0.00322 -0.01161 0.00056
B4 -0.00479 -0.00176 0.00064
B5 0.00629 0.00293 0.02251
B6 0.00419 0.02223 0.02275
B7 0.01104 0.00325 0.02182
B8 -0.00994 -0.01474 0.02097
B9 0.00781 0.01195 -0.02125
B10 -0.04171 -0.03434 -0.07189
B11 -0.03678 -0.04897 0.00295
B12 0.01583 -0.02441 -0.03233
O1 -0.09873 0.03493 -0.09341
O2 0.06079 0.03844 -0.04026
O3 -0.04489 -0.02570 0.02872
O4 0.00804 -0.04931 -0.02332
O5 -0.04696 0.01582 -0.02512
O6 0.04828 -0.01742 0.02275
O7 0.01340 -0.03559 -0.01172
O8 -0.00738 -0.13822 -0.17507
O9 0.03378 0.04727 -0.00519
O10 -0.01553 0.04809 0.01021
O11 0.05484 -0.00557 0.00769
O12 -0.05600 0.00399 -0.00882
O13 -0.01059 0.01226 -0.06842
O14 -0.00080 -0.00223 0.00496
O15 -0.00790 0.00641 0.01096
O16 0.01089 -0.00844 -0.08497
O17 0.00647 0.00307 -0.01458
O18 -0.00038 -0.00559 -0.00806
O19 0.00720 -0.00073 0.01680
O20 -0.00244 0.02378 0.02221
O21 0.00063 0.00166 0.00016
Mn1 -0.00015 -0.00901 0.00927
Ag1 -0.00232 -0.00391 0.00001
Ag2 0.00437 0.00328 -0.01219

B1 moved by 0.01500 0.00000 0.00000
B1 -0.46378 0.01535 -0.10723
B2 0.02309 -0.00257 -0.00559
B3 -0.00945 -0.02022 -0.00296
B4 0.01469 0.00646 0.00959
B5 -0.03093 -0.00096 -0.01826
B6 0.02646 0.03406 0.00468
B7 0.04204 0.00661 0.03483
B8 -0.01236 -0.01410 0.02293
B9 0.01380 0.01404 -0.02229
B10 0.00046 0.06789 0.02060
B11 -0.02595 0.00042 0.03181
B12 0.01010 -0.02237 -0.02715
O1 0.19599 0.04833 0.11737
O2 0.05044 0.02685 -0.03463
O3 -0.04142 -0.02077 0.03002
O4 -0.00891 -0.05787 -0.03311
O5 -0.04003 0.02058 -0.02351
O6 0.03971 -0.02002 0.02466
O7 0.04014 -0.08234 -0.00450
O8 0.04969 -0.05355 -0.01887
O9 0.03073 0.04665 -0.00543
O10 -0.03166 0.05242 0.00368
O11 0.05860 -0.00302 0.00693
O12 -0.06137 0.00044 -0.00717
O13 0.06731 -0.01743 0.03178
O14 -0.00589 -0.00259 0.00852
O15 -0.00902 0.01238 0.01188
O16 0.05166 0.01164 -0.02005
O17 0.00994 0.00603 -0.00810
O18 -0.01234 -0.00685 -0.01078
O19 -0.02771 -0.01218 -0.02112
O20 -0.00198 0.01299 0.00476
O21 -0.00105 0.00000 0.00027
Mn1 0.04797 -0.03682 0.00027
Ag1 0.00151 0.00436 0.00228
Ag2 0.00954 -0.01383 0.00388

B1 moved by -0.01500 0.00000 0.00000
B1 0.45974 -0.01196 0.08496
B2 -0.02362 -0.00206 0.00463
B3 0.00495 0.01867 0.00395
B4 -0.01105 -0.00925 -0.00820
B5 0.02697 0.00413 0.01685
B6 -0.02309 -0.03307 -0.00549
B7 -0.00904 -0.00697 0.00920
B8 -0.00428 -0.01377 0.02090
B9 0.00288 0.01390 -0.02158
B10 -0.03230 -0.06613 -0.06305
B11 0.01029 0.02765 0.01212
B12 0.00571 -0.00603 -0.01668
O1 -0.19327 0.05170 -0.05511
O2 0.02772 0.03427 -0.01411
O3 -0.03671 -0.04011 0.01879
O4 0.02239 -0.04040 -0.01583
O5 -0.05176 0.01646 -0.02513
O6 0.05209 -0.01720 0.02409
O7 -0.00131 -0.02070 -0.01386
O8 -0.12005 -0.02932 0.03912
O9 0.03862 0.03793 -0.01290
O10 -0.00712 0.05002 0.01453
O11 0.04936 -0.01476 0.01136
O12 -0.04656 0.01728 -0.01114
O13 -0.05979 0.02019 -0.01277
O14 0.00519 -0.00463 0.01041
O15 0.00313 -0.00749 0.00697
O16 -0.05566 -0.01965 0.00732
O17 -0.00886 0.00104 -0.01074
O18 0.00523 0.00414 -0.00813
O19 0.02731 0.01214 0.02093
O20 0.00200 -0.01308 -0.00485
O21 0.00101 -0.00003 -0.00024
Mn1 -0.04925 0.03775 -0.00024
Ag1 -0.00145 -0.00425 0.00049
Ag2 -0.00942 0.01359 -0.00657

B1 moved by -0.00750 0.01299 0.00000
B1 0.24553 -0.38753 -0.06944
B2 -0.01230 0.01988 -0.00326
B3 -0.00192 0.01417 0.00701
B4 -0.01145 -0.01750 -0.00934
B5 0.00702 0.04496 0.01913
B6 0.02207 -0.02101 -0.00849
B7 0.00135 -0.00324 0.01484
B8 -0.01202 -0.01089 0.01999
B9 0.01199 0.01068 -0.01895
B10 -0.00222 -0.03518 -0.02832
B11 0.02667 0.08822 0.04193
B12 0.00707 0.00666 -0.01196
O1 -0.10388 0.11683 -0.01121
O2 0.01009 0.02403 -0.01077
O3 -0.03476 -0.04074 0.02015
O4 0.01482 -0.04947 -0.01740
O5 -0.04917 0.01059 -0.02272
O6 0.04871 -0.01076 0.02069
O7 0.00249 -0.03911 -0.01718
O8 -0.09337 0.06641 0.08955
O9 0.03419 0.02704 -0.01502
O10 -0.00873 0.05203 0.01442
O11 0.05612 -0.01442 0.00973
O12 -0.05637 0.01408 -0.00928
O13 -0.02191 0.09485 -0.01818
O14 -0.00329 0.00614 0.01025
O15 -0.00501 -0.00874 0.00892
O16 -0.03913 0.04872 0.00756
O17 0.00599 0.00046 -0.01127
O18 0.00995 -0.00391 -0.00678
O19 0.01485 0.00836 0.01205
O20 0.00388 -0.02767 -0.01491
O21 0.00120 0.00019 -0.00020
Mn1 -0.05585 0.00797 0.00623
Ag1 0.00300 0.00251 0.00189
Ag2 -0.01561 0.00538 0.00037

B1 moved by 0.00750 -0.01299 0.00000
B1 -0.23986 0.37906 0.08694
B2 0.01151 -0.02440 0.00208
B3 -0.00239 -0.01583 -0.00597
B4 0.01476 0.01457 0.01055
B5 -0.01089 -0.04044 -0.02038
B6 -0.01793 0.02277 0.00751
B7 0.03119 0.00286 0.02907
B8 -0.00459 -0.01703 0.02385
B9 0.00460 0.01720 -0.02486
B10 -0.02996 0.03537 -0.01541
B11 -0.04307 -0.06073 0.00102
B12 0.00884 -0.03519 -0.03192
O1 0.09036 -0.01730 0.06015
O2 0.06821 0.03704 -0.03809
O3 -0.04347 -0.02009 0.02866
O4 -0.00114 -0.04873 -0.03139
O5 -0.04260 0.02651 -0.02600
O6 0.04315 -0.02642 0.02804
O7 0.03592 -0.06349 -0.00132
O8 0.02528 -0.15713 -0.08091
O9 0.03519 0.05757 -0.00327
O10 -0.02983 0.05034 0.00388
O11 0.05178 -0.00337 0.00858
O12 -0.05150 0.00370 -0.00907
O13 0.02370 -0.07486 0.03115
O14 0.00237 -0.01334 0.00865
O15 -0.00077 0.01332 0.00997
O16 0.04569 -0.05300 -0.02678
O17 -0.00471 0.00650 -0.00758
O18 -0.01706 0.00112 -0.01208
O19 -0.01490 -0.00832 -0.01198
O20 -0.00392 0.02763 0.01498
O21 -0.00119 -0.00018 0.00019
Mn1 0.05444 -0.00780 -0.00605
Ag1 -0.00299 -0.00252 0.00087
Ag2 0.01574 -0.00543 -0.00308

B7 moved by 0.00000 0.00000 0.01500
B1 0.01319 0.00136 0.00063
B2 0.04182 0.01492 0.04962
B3 -0.00124 0.00108 0.00148
B4 0.02226 -0.02491 0.01896
B5 0.00828 0.00187 0.00976
B6 -0.00044 -0.00124 -0.00122
B7 -0.27405 -0.11490 -0.51349
B8 -0.00686 -0.01586 0.02181
B9 0.00678 0.01314 -0.02270
B10 0.02949 -0.00056 0.05351
B11 -0.00434 0.01928 0.02184
B12 0.00954 -0.01283 -0.02270
O1 -0.01848 0.03728 -0.00114
O2 0.03757 0.02871 -0.02304
O3 -0.03915 -0.03151 0.02389
O4 0.04302 0.09746 0.14060
O5 -0.04726 0.02062 -0.02689
O6 0.04901 -0.01999 0.02591
O7 -0.00151 -0.03549 -0.02906
O8 -0.03989 -0.04649 0.00938
O9 0.03458 0.04261 -0.01584
O10 0.00673 0.03275 0.08850
O11 0.05256 -0.00989 0.00984
O12 -0.05252 0.00979 -0.00970
O13 -0.00355 0.00055 0.00893
O14 -0.00174 -0.00424 0.00849
O15 -0.01518 0.00099 0.00781
O16 -0.00044 0.00105 -0.00927
O17 -0.00217 0.00278 -0.01081
O18 -0.01103 0.00297 -0.01711
O19 0.16659 -0.01517 0.21057
O20 -0.00107 -0.00253 -0.00013
O21 0.00019 0.00218 0.00030
Mn1 0.00475 -0.00067 -0.00112
Ag1 -0.00452 -0.00680 -0.00611
Ag2 -0.00093 0.01170 -0.00153

B7 moved by 0.00000 0.00000 -0.01500
B1 -0.01245 0.00299 0.00032
B2 -0.04182 -0.01847 -0.05067
B3 -0.00307 -0.00232 -0.00043
B4 -0.01865 0.02143 -0.01839
B5 -0.01168 0.00130 -0.01097
B6 0.00477 0.00258 0.00013
B7 0.32415 0.09795 0.56694
B8 -0.00975 -0.01197 0.02200
B9 0.00979 0.01476 -0.02110
B10 -0.06328 0.00105 -0.09769
B11 -0.01158 0.00902 0.02203
B12 0.00639 -0.01535 -0.02110
O1 0.00501 0.06099 0.04991
O2 0.04061 0.03229 -0.02574
O3 -0.03905 -0.02955 0.02488
O4 -0.02636 -0.18375 -0.18429
O5 -0.04463 0.01648 -0.02180
O6 0.04290 -0.01715 0.02293
O7 0.04010 -0.06696 0.01075
O8 -0.02950 -0.03797 0.00899
O9 0.03479 0.04172 -0.00234
O10 -0.04710 0.07236 -0.07113
O11 0.05535 -0.00800 0.00851
O12 -0.05536 0.00807 -0.00864
O13 0.01021 0.00211 0.00996
O14 0.00096 -0.00279 0.01052
O15 0.00930 0.00333 0.01106
O16 0.00618 -0.00545 -0.00961
O17 0.00312 0.00422 -0.00815
O18 0.00421 -0.00543 -0.00163
O19 -0.18522 0.01654 -0.22397
O20 0.00107 0.00249 0.00010
O21 -0.00018 -0.00223 -0.00030
Mn1 -0.00468 0.00062 0.00113
Ag1 0.00451 0.00685 0.00890
Ag2 0.00096 -0.01176 -0.00113

B7 moved by 0.01500 0.00000 0.00000
B1 0.02591 -0.00030 0.00578
B2 0.01565 0.02348 0.02562
B3 -0.00350 0.00111 -0.00097
B4 0.04862 -0.02605 0.04055
B5 0.01685 0.00031 0.01215
B6 0.00398 -0.00158 -0.00250
B7 -0.53547 0.14235 -0.26772
B8 -0.00608 -0.02016 0.02453
B9 0.01363 0.00672 -0.02161
B10 0.04958 -0.00682 0.02390
B11 -0.00426 0.02120 0.02287
B12 0.00831 -0.00981 -0.02046
O1 -0.03162 0.03371 0.00440
O2 0.03634 0.02964 -0.02217
O3 -0.03845 -0.03259 0.02394
O4 0.09956 -0.02265 0.00419
O5 -0.05036 0.02261 -0.02736
O6 0.04075 -0.00942 0.01250
O7 -0.00645 -0.03338 -0.02546
O8 -0.04111 -0.04843 0.00779
O9 0.03607 0.03853 -0.01023
O10 0.14101 -0.10017 0.04003
O11 0.05342 -0.00808 0.00889
O12 -0.05709 0.01120 -0.00929
O13 -0.00937 0.00257 0.00811
O14 -0.00779 -0.00402 0.00702
O15 -0.00326 0.00234 0.00781
O16 -0.00317 0.00029 -0.00937
O17 -0.00456 0.00187 -0.01083
O18 -0.01677 -0.00649 -0.01486
O19 0.22961 -0.01117 0.17012
O20 0.00032 -0.00371 -0.00206
O21 -0.00072 0.00706 -0.00223
Mn1 0.01399 0.00141 0.00109
Ag1 -0.00419 -0.01206 -0.00098
Ag2 -0.00940 0.01049 -0.00319

B7 moved by -0.01500 0.00000 0.00000
B1 -0.02518 0.00466 -0.00475
B2 -0.01712 -0.02748 -0.02631
B3 -0.00078 -0.00232 0.00206
B4 -0.04550 0.02198 -0.03900
B5 -0.02027 0.00287 -0.01332
B6 0.00036 0.00277 0.00144
B7 0.58183 -0.13243 0.33049
B8 -0.01051 -0.00767 0.01927
B9 0.00292 0.02118 -0.02221
B10 -0.08243 0.00755 -0.06887
B11 -0.01167 0.00699 0.02095
B12 0.00753 -0.01855 -0.02337
O1 0.01789 0.06444 0.04432
O2 0.04183 0.03145 -0.02658
O3 -0.03969 -0.02845 0.02478
O4 -0.08699 -0.07729 -0.05439
O5 -0.04153 0.01447 -0.02132
O6 0.05123 -0.02776 0.03642
O7 0.04495 -0.06910 0.00724
O8 -0.02826 -0.03596 0.01060
O9 0.03352 0.04602 -0.00795
O10 -0.17676 0.19280 -0.02002
O11 0.05446 -0.00982 0.00946
O12 -0.05078 0.00669 -0.00907
O13 0.01617 0.00006 0.01076
O14 0.00676 -0.00288 0.01186
O15 -0.00235 0.00193 0.01105
O16 0.00885 -0.00461 -0.00952
O17 0.00552 0.00514 -0.00812
O18 0.01022 0.00377 -0.00386
O19 -0.24453 0.01270 -0.18952
O20 -0.00031 0.00377 0.00208
O21 0.00072 -0.00711 0.00225
Mn1 -0.01392 -0.00139 -0.00104
Ag1 0.00430 0.01205 0.00375
Ag2 0.00950 -0.01051 0.00047

B7 moved by -0.00750 0.01299 0.00000
B1 -0.00640 0.00381 -0.00507
B2 0.04949 -0.01655 0.01673
B3 0.00562 -0.00084 0.00224
B4 -0.07959 0.02108 -0.06754
B5 -0.01940 0.00480 -0.00539
B6 -0.00689 0.00167 -0.00007
B7 0.40030 -0.71091 0.07177
B8 -0.01144 -0.00295 0.01569
B9 -0.00765 0.02772 -0.02378
B10 -0.05553 0.00986 -0.04593
B11 -0.00703 0.01727 0.02339
B12 0.01866 -0.00176 -0.02343
O1 0.00549 0.06273 0.04209
O2 0.04193 0.02603 -0.02640
O3 -0.04734 -0.03367 0.02699
O4 -0.00436 0.21166 0.09869
O5 -0.03835 0.01294 -0.02239
O6 0.06010 -0.03518 0.04141
O7 0.03299 -0.05717 -0.00342
O8 -0.03599 -0.04089 0.01051
O9 0.02107 0.03134 -0.01412
O10 -0.22151 0.40673 -0.03037
O11 0.05240 -0.01379 0.01149
O12 -0.04370 0.00506 -0.00915
O13 0.01007 -0.00091 0.01030
O14 0.02655 -0.00548 0.01779
O15 -0.02283 0.00168 0.01001
O16 0.00438 -0.00078 -0.00882
O17 0.00573 0.00591 -0.00917
O18 0.00460 0.02306 -0.00070
O19 -0.13006 0.03938 -0.10838
O20 -0.00267 -0.00536 -0.00154
O21 0.00313 -0.01191 0.00456
Mn1 -0.00951 -0.00730 -0.00162
Ag1 -0.00958 0.02480 -0.00425
Ag2 0.01734 0.00794 0.00788

B7 moved by 0.00750 -0.01299 0.00000
B1 0.00738 0.00064 0.00615
B2 -0.05020 0.01246 -0.01765
B3 -0.00990 -0.00047 -0.00108
B4 0.08427 -0.02537 0.06960
B5 0.01596 -0.00181 0.00430
B6 0.01141 -0.00037 -0.00102
B7 -0.39668 0.74518 -0.04305
B8 -0.00522 -0.02504 0.02820
B9 0.02443 0.00000 -0.02002
B10 0.02292 -0.00973 0.00184
B11 -0.00883 0.01113 0.02050
B12 -0.00272 -0.02646 -0.02042
O1 -0.01929 0.03538 0.00660
O2 0.03622 0.03490 -0.02238
O3 -0.03084 -0.02734 0.02178
O4 0.02368 -0.29913 -0.13719
O5 -0.05348 0.02427 -0.02639
O6 0.03162 -0.00177 0.00728
O7 0.00549 -0.04507 -0.01493
O8 -0.03345 -0.04370 0.00782
O9 0.04833 0.05314 -0.00414
O10 0.20880 -0.34687 0.05729
O11 0.05556 -0.00401 0.00681
O12 -0.06432 0.01278 -0.00915
O13 -0.00337 0.00361 0.00859
O14 -0.02789 -0.00141 0.00102
O15 0.01686 0.00261 0.00887
O16 0.00114 -0.00376 -0.01009
O17 -0.00478 0.00128 -0.00981
O18 -0.01187 -0.02588 -0.01862
O19 0.12753 -0.04152 0.10465
O20 0.00265 0.00530 0.00151
O21 -0.00311 0.01201 -0.00462
Mn1 0.00981 0.00738 0.00165
Ag1 0.00945 -0.02439 0.00682
Ag2 -0.01758 -0.00800 -0.01072

O1 moved by 0.00000 0.00000 0.01500
B1 0.08166 0.00982 0.11852
B2 -0.00916 0.00087 -0.00160
B3 0.00122 0.00165 0.00216
B4 -0.00261 -0.00556 -0.00378
B5 0.01195 0.00559 0.01520
B6 -0.00028 0.00012 0.00021
B7 -0.00377 0.00878 -0.00366
B8 -0.00569 -0.01495 0.02143
B9 0.00629 0.01257 -0.02057
B10 0.01468 0.15939 0.14306
B11 -0.01302 -0.00256 0.02340
B12 0.00893 -0.01706 -0.02444
O1 -0.25502 -0.19566 -0.38198
O2 0.04305 0.03357 -0.02752
O3 -0.04061 -0.03102 0.02342
O4 0.01561 -0.04510 -0.01399
O5 -0.04946 0.02022 -0.02752
O6 0.04845 -0.01713 0.02343
O7 0.01052 -0.01845 -0.02827
O8 0.00351 0.00062 0.07163
O9 0.03738 0.04363 -0.00875
O10 -0.01295 0.04613 0.01586
O11 0.05145 -0.00955 0.00967
O12 -0.05162 0.01062 -0.01018
O13 0.04350 -0.02773 0.02202
O14 -0.00006 -0.00307 0.00994
O15 -0.00238 -0.00064 0.00928
O16 0.00834 -0.00463 -0.01702
O17 -0.00382 0.00402 -0.01157
O18 0.00154 -0.00077 -0.00889
O19 0.06414 0.03604 0.07178
O20 -0.00225 0.00662 0.00474
O21 0.00033 0.00124 -0.00059
Mn1 -0.00487 0.00091 0.00226
Ag1 -0.00185 -0.00484 -0.00001
Ag2 0.00685 -0.00372 0.00233

O1 moved by 0.00000 0.00000 -0.01500
B1 -0.09057 -0.00709 -0.12193
B2 0.00812 -0.00531 0.00056
B3 -0.00556 -0.00292 -0.00108
B4 0.00590 0.00250 0.00488
B5 -0.01536 -0.00234 -0.01647
B6 0.00461 0.00108 -0.00133
B7 0.03615 -0.00916 0.04738
B8 -0.01090 -0.01291 0.02241
B9 0.01031 0.01534 -0.02327
B10 -0.04396 -0.14679 -0.18186
B11 -0.00282 0.03096 0.02042
B12 0.00689 -0.01126 -0.01935
O1 0.24765 0.28338 0.43082
O2 0.03504 0.02745 -0.02117
O3 -0.03749 -0.03001 0.02530
O4 -0.00181 -0.05306 -0.03467
O5 -0.04246 0.01690 -0.02117
O6 0.04345 -0.02003 0.02530
O7 0.02813 -0.08451 0.00933
O8 -0.07422 -0.08626 -0.05464
O9 0.03206 0.04089 -0.00962
O10 -0.02549 0.05624 0.00252
O11 0.05645 -0.00833 0.00867
O12 -0.05628 0.00726 -0.00817
O13 -0.03736 0.03078 -0.00298
O14 -0.00084 -0.00394 0.00900
O15 -0.00319 0.00495 0.00960
O16 -0.00233 0.00050 -0.00171
O17 0.00479 0.00295 -0.00738
O18 -0.00813 -0.00189 -0.01000
O19 -0.06282 -0.03476 -0.07084
O20 0.00228 -0.00671 -0.00480
O21 -0.00034 -0.00127 0.00059
Mn1 0.00482 -0.00089 -0.00226
Ag1 0.00189 0.00485 0.00278
Ag2 -0.00662 0.00340 -0.00488

O1 moved by 0.01500 0.00000 0.00000
B1 0.18724 0.00132 0.08962
B2 -0.01607 -0.00201 -0.00174
B3 0.00165 0.00652 0.00270
B4 -0.00948 -0.00614 -0.00644
B5 0.00701 0.00671 0.00326
B6 -0.00168 -0.00704 -0.00343
B7 -0.00842 -0.00022 0.01033
B8 -0.00695 -0.01229 0.02110
B9 0.00305 0.01632 -0.02272
B10 0.07666 0.03693 0.01232
B11 -0.00997 0.00682 0.02162
B12 0.00813 -0.01558 -0.02306
O1 -0.39458 -0.01053 -0.21895
O2 0.04028 0.03292 -0.02407
O3 -0.03985 -0.03402 0.02188
O4 0.02108 -0.04045 -0.01571
O5 -0.04802 0.01804 -0.02367
O6 0.05242 -0.01923 0.02469
O7 -0.00664 -0.06636 -0.01253
O8 -0.03282 -0.02511 0.03423
O9 0.03771 0.04334 -0.00905
O10 -0.00813 0.04830 0.01324
O11 0.05179 -0.01179 0.01021
O12 -0.04880 0.01134 -0.01051
O13 0.03755 -0.02759 0.03495
O14 0.00365 -0.00293 0.01188
O15 0.00068 -0.00281 0.00879
O16 0.07313 0.01390 -0.00083
O17 -0.00356 0.00270 -0.01112
O18 0.00304 0.00105 -0.00842
O19 0.03459 0.03462 0.06454
O20 -0.00147 0.00277 0.00236
O21 0.00089 -0.00146 0.00035
Mn1 -0.00884 0.00519 0.00101
Ag1 0.00021 -0.00424 0.00173
Ag2 0.00452 0.00102 0.00144

O1 moved by -0.01500 0.00000 0.00000
B1 -0.20203 0.00104 -0.10329
B2 0.01523 -0.00237 0.00063
B3 -0.00606 -0.00791 -0.00165
B4 0.01276 0.00309 0.00764
B5 -0.01079 -0.00354 -0.00479
B6 0.00596 0.00826 0.00244
B7 0.04109 -0.00025 0.03382
B8 -0.00971 -0.01555 0.02274
B9 0.01359 0.01159 -0.02114
B10 -0.10988 -0.03815 -0.05699
B11 -0.00591 0.02144 0.02222
B12 0.00774 -0.01275 -0.02078
O1 0.40016 0.11314 0.28390
O2 0.03787 0.02812 -0.02470
O3 -0.03829 -0.02698 0.02689
O4 -0.00736 -0.05775 -0.03314
O5 -0.04382 0.01903 -0.02497
O6 0.03952 -0.01792 0.02401
O7 0.04557 -0.03692 -0.00596
O8 -0.03644 -0.05950 -0.01634
O9 0.03168 0.04116 -0.00930
O10 -0.03038 0.05414 0.00501
O11 0.05616 -0.00605 0.00812
O12 -0.05916 0.00647 -0.00781
O13 -0.03134 0.03098 -0.01674
O14 -0.00452 -0.00408 0.00705
O15 -0.00636 0.00725 0.01011
O16 -0.07009 -0.01887 -0.01826
O17 0.00466 0.00433 -0.00776
O18 -0.00965 -0.00376 -0.01048
O19 -0.03504 -0.03408 -0.06383
O20 0.00148 -0.00278 -0.00238
O21 -0.00090 0.00142 -0.00033
Mn1 0.00885 -0.00524 -0.00103
Ag1 -0.00015 0.00432 0.00105
Ag2 -0.00444 -0.00133 -0.00397

O1 moved by -0.00750 0.01299 0.00000
B1 -0.09868 0.06710 -0.03539
B2 -0.00026 -0.00703 0.00025
B3 0.00126 -0.00579 -0.00178
B4 0.00840 0.00283 0.00181
B5 0.01857 -0.00712 0.01703
B6 -0.00045 0.00587 0.00049
B7 0.01538 0.00575 0.01757
B8 -0.00140 -0.01963 0.02277
B9 0.01069 0.01005 -0.01959
B10 -0.03620 0.25550 0.08756
B11 -0.01698 0.00282 0.02495
B12 0.00480 -0.02107 -0.02324
O1 0.13564 -0.35800 -0.06229
O2 0.04494 0.03150 -0.02787
O3 -0.03917 -0.02315 0.02686
O4 0.00726 -0.05016 -0.02529
O5 -0.04971 0.02382 -0.02902
O6 0.03962 -0.01885 0.02555
O7 0.00760 0.03431 0.01246
O8 -0.00599 -0.03425 0.03138
O9 0.03705 0.04661 -0.00824
O10 -0.02269 0.04784 0.00981
O11 0.05006 -0.00587 0.00909
O12 -0.05467 0.00956 -0.00968
O13 -0.04546 0.02228 -0.02488
O14 -0.00233 -0.00544 0.00899
O15 -0.00149 0.00441 0.00969
O16 -0.00472 -0.01562 -0.01245
O17 -0.00758 0.00464 -0.01117
O18 -0.00629 -0.00114 -0.01003
O19 0.01225 -0.01915 0.00453
O20 0.00234 0.00656 0.00131
O21 -0.00215 0.00429 -0.00116
Mn1 0.00723 0.00268 -0.00184
Ag1 -0.00451 -0.00307 -0.00064
Ag2 -0.00238 0.00693 -0.00754

O1 moved by 0.00750 -0.01299 0.00000
B1 0.09871 -0.06520 0.03551
B2 -0.00077 0.00263 -0.00129
B3 -0.00557 0.00456 0.00288
B4 -0.00512 -0.00598 -0.00067
B5 -0.02176 0.01046 -0.01795
B6 0.00470 -0.00471 -0.00159
B7 0.01725 -0.00623 0.02635
B8 -0.01514 -0.00828 0.02103
B9 0.00586 0.01781 -0.02422
B10 0.00956 -0.24507 -0.12131
B11 0.00103 0.02531 0.01885
B12 0.01109 -0.00724 -0.02062
O1 -0.15428 0.44574 0.10133
O2 0.03326 0.02960 -0.02087
O3 -0.03900 -0.03795 0.02185
O4 0.00650 -0.04806 -0.02348
O5 -0.04223 0.01331 -0.01971
O6 0.05236 -0.01826 0.02312
O7 0.03067 -0.13384 -0.02992
O8 -0.06340 -0.04981 -0.01306
O9 0.03238 0.03788 -0.01013
O10 -0.01580 0.05461 0.00853
O11 0.05779 -0.01200 0.00926
O12 -0.05317 0.00836 -0.00869
O13 0.05116 -0.01913 0.04273
O14 0.00145 -0.00157 0.00998
O15 -0.00411 -0.00010 0.00919
O16 0.01094 0.01131 -0.00641
O17 0.00847 0.00233 -0.00779
O18 -0.00026 -0.00152 -0.00886
O19 -0.01242 0.01901 -0.00467
O20 -0.00237 -0.00652 -0.00125
O21 0.00214 -0.00425 0.00116
Mn1 -0.00731 -0.00258 0.00179
Ag1 0.00446 0.00307 0.00336
Ag2 0.00294 -0.00768 0.00557

O7 moved by 0.00000 0.00000 0.01500
B1 0.00497 -0.00426 0.00294
B2 -0.00591 0.00073 -0.00157
B3 -0.00402 0.00061 0.00017
B4 -0.00418 -0.00250 -0.00338
B5 0.07713 -0.01201 0.17089
B6 0.00376 -0.00097 0.00092
B7 0.00003 -0.00301 0.00210
B8 -0.01322 -0.00976 0.01522
B9 0.00962 0.01477 -0.02171
B10 0.01316 -0.03172 0.05762
B11 -0.00785 0.01406 0.02139
B12 0.00589 -0.01567 -0.02126
O1 -0.01018 0.07200 0.00581
O2 0.03814 0.03117 -0.02388
O3 -0.03725 -0.03100 0.02337
O4 0.01098 -0.04600 -0.01773
O5 -0.02415 -0.02273 0.03803
O6 0.04689 -0.01924 0.02479
O7 -0.20757 0.03307 -0.36367
O8 -0.03667 -0.04168 0.00951
O9 0.03741 0.04239 -0.00988
O10 -0.01063 0.04618 0.01569
O11 0.05763 -0.01035 0.00948
O12 -0.05466 0.01015 -0.00988
O13 0.03799 0.02875 0.05022
O14 0.00045 -0.00214 0.00953
O15 -0.00153 0.00164 0.00958
O16 0.00147 -0.00232 -0.01031
O17 0.01604 0.00240 -0.01307
O18 0.00041 -0.00219 -0.00900
O19 0.05899 -0.03760 0.03048
O20 0.00072 0.00053 0.00001
O21 -0.00217 -0.00272 0.00500
Mn1 -0.00506 -0.00174 0.00293
Ag1 0.00304 -0.00167 0.00029
Ag2 0.00031 0.00284 -0.00064

O7 moved by 0.00000 0.00000 -0.01500
B1 -0.00439 0.00865 -0.00218
B2 0.00494 -0.00518 0.00054
B3 -0.00025 -0.00180 0.00089
B4 0.00757 -0.00065 0.00455
B5 -0.09349 0.01940 -0.18442
B6 0.00048 0.00225 -0.00205
B7 0.03273 0.00259 0.04191
B8 -0.00323 -0.01815 0.02872
B9 0.00693 0.01307 -0.02209
B10 -0.04684 0.03445 -0.10201
B11 -0.00807 0.01419 0.02246
B12 0.01000 -0.01264 -0.02259
O1 -0.00361 0.02690 0.04342
O2 0.04005 0.02987 -0.02488
O3 -0.04093 -0.03002 0.02538
O4 0.00275 -0.05223 -0.03107
O5 -0.06860 0.06134 -0.08825
O6 0.04500 -0.01785 0.02392
O7 0.26185 -0.14283 0.36046
O8 -0.03267 -0.04277 0.00892
O9 0.03200 0.04210 -0.00849
O10 -0.02796 0.05629 0.00261
O11 0.05014 -0.00753 0.00888
O12 -0.05319 0.00774 -0.00848
O13 -0.03256 -0.02708 -0.03216
O14 -0.00140 -0.00488 0.00941
O15 -0.00405 0.00267 0.00931
O16 0.00424 -0.00197 -0.00857
O17 -0.01535 0.00441 -0.00568
O18 -0.00698 -0.00044 -0.00990
O19 -0.05850 0.03710 -0.03097
O20 -0.00072 -0.00051 0.00000
O21 0.00217 0.00281 -0.00512
Mn1 0.00512 0.00178 -0.00296
Ag1 -0.00293 0.00187 0.00258
Ag2 -0.00026 -0.00294 -0.00208

O7 moved by 0.01500 0.00000 0.00000
B1 0.02106 -0.00517 0.00633
B2 -0.01281 0.00289 -0.00427
B3 -0.00990 0.00764 -0.00466
B4 -0.01129 -0.00073 -0.00422
B5 0.12202 -0.00897 0.08452
B6 0.00583 -0.00575 0.00279
B7 -0.00947 0.00081 0.00112
B8 -0.01094 -0.00793 0.02233
B9 0.01015 0.01541 -0.02300
B10 0.14421 -0.16117 0.00608
B11 -0.00577 0.01495 0.02047
B12 0.00341 -0.01735 -0.02042
O1 -0.03329 0.02112 0.01574
O2 0.03624 0.03300 -0.02260
O3 -0.03426 -0.03312 0.02176
O4 0.01805 -0.04664 -0.01812
O5 -0.05340 0.00672 -0.00614
O6 0.04856 -0.01942 0.02422
O7 -0.37378 0.21125 -0.23968
O8 -0.03910 -0.04256 0.00855
O9 0.04008 0.04310 -0.00986
O10 -0.00514 0.04204 0.01785
O11 0.05530 -0.01193 0.01064
O12 -0.05508 0.01183 -0.01039
O13 0.01782 0.02241 0.03898
O14 0.00343 0.00028 0.00915
O15 0.00276 0.00266 0.01121
O16 -0.00312 -0.00055 -0.00942
O17 0.07092 -0.01608 0.02161
O18 0.00338 -0.00443 -0.00848
O19 0.06102 -0.04563 0.05556
O20 0.00066 0.00053 0.00013
O21 -0.00185 -0.00430 0.00179
Mn1 -0.00959 -0.00754 -0.00036
Ag1 0.00528 -0.00321 0.00232
Ag2 -0.00141 0.00584 -0.00151

O7 moved by -0.01500 0.00000 0.00000
B1 -0.02039 0.00951 -0.00541
B2 0.01174 -0.00730 0.00323
B3 0.00553 -0.00884 0.00581
B4 0.01465 -0.00243 0.00530
B5 -0.13092 0.01485 -0.09624
B6 -0.00156 0.00707 -0.00391
B7 0.04193 -0.00127 0.04272
B8 -0.00568 -0.01992 0.02145
B9 0.00645 0.01250 -0.02082
B10 -0.17358 0.15141 -0.04779
B11 -0.01014 0.01330 0.02338
B12 0.01248 -0.01097 -0.02345
O1 0.01892 0.07789 0.03335
O2 0.04194 0.02803 -0.02616
O3 -0.04394 -0.02786 0.02700
O4 -0.00420 -0.05153 -0.03065
O5 -0.03817 0.03022 -0.04251
O6 0.04333 -0.01770 0.02451
O7 0.41636 -0.30622 0.22964
O8 -0.03025 -0.04188 0.00985
O9 0.02937 0.04139 -0.00851
O10 -0.03333 0.06035 0.00052
O11 0.05261 -0.00594 0.00769
O12 -0.05281 0.00604 -0.00795
O13 -0.01105 -0.01995 -0.02050
O14 -0.00441 -0.00733 0.00980
O15 -0.00832 0.00165 0.00767
O16 0.00882 -0.00379 -0.00947
O17 -0.07225 0.02377 -0.04149
O18 -0.00992 0.00179 -0.01042
O19 -0.06037 0.04429 -0.05453
O20 -0.00066 -0.00050 -0.00011
O21 0.00185 0.00429 -0.00178
Mn1 0.00959 0.00758 0.00036
Ag1 -0.00509 0.00342 0.00063
Ag2 0.00145 -0.00589 -0.00121

O7 moved by -0.00750 0.01299 0.00000
B1 -0.03635 0.00248 -0.01591
B2 0.00663 -0.00329 0.00402
B3 0.00755 -0.00339 0.00256
B4 0.01509 -0.00728 0.00434
B5 -0.07067 0.07713 -0.06790
B6 -0.00463 0.00206 -0.00145
B7 0.04439 0.00210 0.04578
B8 0.00789 -0.02624 0.02148
B9 0.00771 0.00437 -0.01563
B10 -0.21048 0.36100 -0.04861
B11 -0.01507 0.00641 0.02334
B12 0.01006 -0.01351 -0.02332
O1 -0.00661 0.13869 0.05687
O2 0.04511 0.03147 -0.02687
O3 -0.04350 -0.02712 0.02670
O4 -0.00116 -0.05509 -0.03181
O5 -0.06695 0.04889 -0.08183
O6 0.04102 -0.01289 0.02185
O7 0.42974 -0.64136 0.18316
O8 -0.02666 -0.03602 0.01290
O9 0.03344 0.04021 -0.00991
O10 -0.03413 0.06035 0.00052
O11 0.04455 -0.00642 0.00972
O12 -0.05156 0.01147 -0.01064
O13 0.01407 -0.00902 0.01613
O14 -0.00525 -0.00545 0.00928
O15 -0.00713 -0.00055 0.00770
O16 0.01486 -0.00231 -0.00937
O17 -0.06433 0.01024 -0.03382
O18 -0.00760 0.00187 -0.01001
O19 -0.07113 0.02964 -0.05996
O20 0.00099 0.00244 0.00072
O21 -0.00154 0.01442 -0.00410
Mn1 0.00187 0.00801 0.00109
Ag1 -0.00508 0.00639 0.00210
Ag2 0.00485 -0.00969 0.00086

O7 moved by 0.00750 -0.01299 0.00000
B1 0.03777 0.00159 0.01718
B2 -0.00773 -0.00109 -0.00512
B3 -0.01213 0.00235 -0.00152
B4 -0.01186 0.00411 -0.00333
B5 0.06356 -0.07405 0.06103
B6 0.00895 -0.00077 0.00034
B7 -0.01225 -0.00263 -0.00228
B8 -0.02462 -0.00144 0.02215
B9 0.00886 0.02359 -0.02821
B10 0.20284 -0.40241 0.01295
B11 -0.00076 0.02196 0.02050
B12 0.00585 -0.01474 -0.02053
O1 -0.00721 -0.04312 -0.00916
O2 0.03301 0.02953 -0.02187
O3 -0.03464 -0.03396 0.02204
O4 0.01502 -0.04296 -0.01679
O5 -0.02477 -0.01194 0.03227
O6 0.05092 -0.02427 0.02689
O7 -0.41412 0.58422 -0.20401
O8 -0.04285 -0.04848 0.00541
O9 0.03595 0.04428 -0.00844
O10 -0.00418 0.04198 0.01794
O11 0.06343 -0.01154 0.00866
O12 -0.05634 0.00634 -0.00768
O13 -0.00693 0.01223 0.00346
O14 0.00431 -0.00163 0.00968
O15 0.00164 0.00496 0.01122
O16 -0.00923 -0.00201 -0.00948
O17 0.06463 -0.00350 0.01467
O18 0.00114 -0.00452 -0.00887
O19 0.07300 -0.03048 0.06150
O20 -0.00101 -0.00248 -0.00073
O21 0.00154 -0.01435 0.00423
Mn1 -0.00216 -0.00814 -0.00113
Ag1 0.00522 -0.00638 0.00068
Ag2 -0.00488 0.00977 -0.00364

O13 moved by 0.00000 0.00000 0.01500
B1 0.02312 -0.01419 0.07800
B2 -0.00184 0.00002 -0.00190
B3 -0.00204 -0.00163 0.00507
B4 0.00113 -0.00404 -0.00094
B5 0.01601 0.00971 0.07737
B6 0.00264 0.00246 0.00455
B7 0.01495 0.00001 0.02142
B8 -0.00772 -0.01238 0.02029
B9 0.00892 0.01350 -0.02175
B10 -0.02164 0.00744 -0.02955
B11 -0.01395 0.00786 0.02089
B12 0.00894 -0.01515 -0.02325
O1 0.01914 0.02486 0.03678
O2 0.04247 0.03054 -0.02647
O3 -0.04097 -0.02885 0.02484
O4 0.00792 -0.04917 -0.02383
O5 -0.04897 0.01015 -0.03202
O6 0.04620 -0.01796 0.02421
O7 0.04947 -0.02634 0.03233
O8 -0.04195 -0.01001 0.00556
O9 0.03525 0.04221 -0.00912
O10 -0.01829 0.05111 0.00961
O11 0.05400 -0.00901 0.00830
O12 -0.05568 0.00792 -0.00904
O13 -0.00155 -0.00919 -0.23930
O14 0.00074 -0.00375 0.00900
O15 -0.00173 0.00299 0.00898
O16 -0.02149 -0.04911 0.00312
O17 -0.03073 0.04138 0.00318
O18 0.00314 -0.00071 -0.01294
O19 0.00207 -0.00160 0.00414
O20 0.00012 0.00278 0.00289
O21 -0.00088 0.00023 0.00085
Mn1 -0.02568 -0.00186 0.03161
Ag1 -0.00136 -0.00119 -0.00002
Ag2 0.00025 0.00099 -0.00285

O13 moved by 0.00000 0.00000 -0.01500
B1 -0.02145 0.01676 -0.07710
B2 0.00080 -0.00458 0.00088
B3 -0.00232 0.00038 -0.00404
B4 0.00218 0.00103 0.00211
B5 -0.01835 -0.00189 -0.07659
B6 0.00158 -0.00120 -0.00567
B7 0.01760 -0.00044 0.02245
B8 -0.00885 -0.01547 0.02354
B9 0.00765 0.01441 -0.02209
B10 -0.01065 -0.00691 -0.01407
B11 -0.00201 0.02033 0.02292
B12 0.00688 -0.01322 -0.02058
O1 -0.03255 0.07308 0.01178
O2 0.03573 0.03053 -0.02228
O3 -0.03714 -0.03220 0.02390
O4 0.00586 -0.04900 -0.02495
O5 -0.04294 0.02678 -0.01671
O6 0.04571 -0.01921 0.02452
O7 -0.01002 -0.07533 -0.05004
O8 -0.02735 -0.07441 0.01294
O9 0.03420 0.04235 -0.00924
O10 -0.02023 0.05130 0.00871
O11 0.05389 -0.00889 0.01005
O12 -0.05217 0.00997 -0.00932
O13 0.00614 0.00874 0.25644
O14 -0.00163 -0.00332 0.00992
O15 -0.00381 0.00136 0.00990
O16 0.02688 0.04415 -0.02227
O17 0.03137 -0.03381 -0.02222
O18 -0.00984 -0.00194 -0.00595
O19 -0.00217 0.00156 -0.00419
O20 -0.00011 -0.00273 -0.00287
O21 0.00086 -0.00025 -0.00083
Mn1 0.02509 0.00187 -0.03189
Ag1 0.00136 0.00119 0.00276
Ag2 -0.00021 -0.00100 0.00010

O13 moved by 0.01500 0.00000 0.00000
B1 0.06354 0.01166 0.01411
B2 -0.00924 0.00803 -0.00338
B3 0.00290 0.00450 0.00148
B4 -0.00681 -0.00985 -0.00544
B5 0.06332 -0.02036 0.00928
B6 0.00905 -0.00329 0.00200
B7 0.00360 0.00017 0.01511
B8 0.00120 -0.01985 0.02697
B9 0.00877 0.00781 -0.01750
B10 -0.02954 0.00206 -0.02927
B11 -0.00028 0.02330 0.02321
B12 0.00860 -0.00926 -0.01998
O1 0.02774 0.01294 0.06505
O2 0.03333 0.03038 -0.02269
O3 -0.03913 -0.03349 0.02379
O4 0.01316 -0.04889 -0.01962
O5 -0.05377 0.04780 -0.02917
O6 0.04725 -0.01236 0.02176
O7 0.03356 -0.03075 0.02623
O8 -0.04246 -0.06798 0.00228
O9 0.03593 0.03697 -0.01081
O10 -0.01267 0.04999 0.01282
O11 0.04781 -0.01046 0.00972
O12 -0.05413 0.01174 -0.01025
O13 -0.22824 0.02647 0.00329
O14 -0.00429 0.00285 0.00962
O15 -0.00646 -0.00409 0.00901
O16 0.00467 0.02022 -0.02652
O17 0.01668 -0.02696 -0.03759
O18 -0.01464 -0.00446 -0.00305
O19 0.01467 -0.00029 0.00638
O20 0.00005 -0.00510 -0.00323
O21 0.00058 0.00514 -0.00403
Mn1 0.07304 0.00500 -0.03801
Ag1 -0.00390 -0.00306 0.00086
Ag2 -0.00385 0.00349 -0.00242

O13 moved by -0.01500 0.00000 0.00000
B1 -0.06356 -0.00922 -0.01298
B2 0.00834 -0.01303 0.00252
B3 -0.00736 -0.00578 -0.00046
B4 0.01017 0.00724 0.00683
B5 -0.06718 0.02432 -0.01048
B6 -0.00479 0.00456 -0.00314
B7 0.02913 -0.00060 0.02886
B8 -0.01784 -0.00792 0.01674
B9 0.00781 0.02019 -0.02643
B10 -0.00255 -0.00138 -0.01404
B11 -0.01571 0.00486 0.02061
B12 0.00721 -0.01915 -0.02388
O1 -0.04116 0.08473 -0.01581
O2 0.04487 0.03068 -0.02607
O3 -0.03897 -0.02753 0.02494
O4 0.00047 -0.04925 -0.02929
O5 -0.03828 -0.01105 -0.01938
O6 0.04465 -0.02498 0.02701
O7 0.00469 -0.07168 -0.04431
O8 -0.02696 -0.01622 0.01623
O9 0.03351 0.04770 -0.00751
O10 -0.02597 0.05240 0.00543
O11 0.06012 -0.00744 0.00865
O12 -0.05374 0.00613 -0.00809
O13 0.24248 -0.02194 0.01087
O14 0.00356 -0.01002 0.00924
O15 0.00110 0.00861 0.00981
O16 0.00117 -0.02400 0.00754
O17 -0.01571 0.03395 0.01899
O18 0.00805 0.00185 -0.01603
O19 -0.01491 0.00026 -0.00668
O20 -0.00003 0.00519 0.00328
O21 -0.00061 -0.00523 0.00412
Mn1 -0.07983 -0.00576 0.04129
Ag1 0.00396 0.00309 0.00191
Ag2 0.00392 -0.00352 -0.00032

O13 moved by -0.00750 0.01299 0.00000
B1 -0.04512 0.06359 -0.01215
B2 -0.00078 -0.01297 0.00468
B3 0.00595 -0.00222 0.00086
B4 0.01234 -0.00104 0.00172
B5 -0.02371 0.06486 0.00176
B6 -0.01277 0.00300 -0.00659
B7 0.02384 -0.00204 0.02477
B8 0.00195 -0.01984 0.02897
B9 0.00615 0.01425 -0.02312
B10 -0.01372 0.02122 -0.01432
B11 -0.02789 -0.00580 0.02055
B12 0.00765 -0.02017 -0.02454
O1 -0.04912 0.07301 -0.02086
O2 0.05122 0.03279 -0.02865
O3 -0.04115 -0.02708 0.02476
O4 0.00572 -0.04778 -0.02638
O5 -0.03002 0.06740 -0.02473
O6 0.04334 -0.02018 0.02664
O7 0.03012 -0.06173 -0.00296
O8 -0.04148 0.03524 0.02468
O9 0.03557 0.04736 -0.00822
O10 -0.02534 0.05344 0.00652
O11 0.04814 -0.00737 0.01003
O12 -0.04930 0.00999 -0.00934
O13 0.13897 -0.37036 -0.00274
O14 0.00004 -0.01250 0.00822
O15 0.00074 -0.00029 0.01064
O16 0.03585 0.03578 -0.04031
O17 -0.04896 0.05560 0.04393
O18 -0.00067 0.00486 -0.01214
O19 -0.00730 -0.00394 -0.00375
O20 0.00140 0.00906 0.00681
O21 -0.00061 0.00137 -0.00315
Mn1 -0.03481 0.02536 0.01730
Ag1 -0.00275 0.00063 0.00195
Ag2 0.00654 -0.00350 -0.00084

O13 moved by 0.00750 -0.01299 0.00000
B1 0.05118 -0.07687 0.01967
B2 -0.00005 0.00808 -0.00566
B3 -0.01078 0.00090 -0.00008
B4 -0.00889 -0.00165 -0.00042
B5 0.02187 -0.05461 0.00161
B6 0.01673 -0.00169 0.00517
B7 0.00890 0.00161 0.01924
B8 -0.01871 -0.00781 0.01470
B9 0.01036 0.01386 -0.02081
B10 -0.01833 -0.02087 -0.02921
B11 0.01201 0.03403 0.02324
B12 0.00807 -0.00829 -0.01925
O1 0.03604 0.02499 0.07025
O2 0.02695 0.02826 -0.02005
O3 -0.03677 -0.03397 0.02398
O4 0.00789 -0.05039 -0.02251
O5 -0.06117 -0.03004 -0.02383
O6 0.04856 -0.01720 0.02220
O7 0.00787 -0.04120 -0.01604
O8 -0.02729 -0.12189 -0.00672
O9 0.03385 0.03732 -0.01008
O10 -0.01330 0.04896 0.01172
O11 0.05992 -0.01052 0.00835
O12 -0.05846 0.00786 -0.00897
O13 -0.13838 0.38521 0.00876
O14 -0.00092 0.00512 0.01067
O15 -0.00614 0.00479 0.00828
O16 -0.03015 -0.03973 0.02179
O17 0.04944 -0.04746 -0.06103
O18 -0.00655 -0.00766 -0.00672
O19 0.00701 0.00397 0.00351
O20 -0.00140 -0.00907 -0.00688
O21 0.00058 -0.00155 0.00325
Mn1 0.03368 -0.02543 -0.01705
Ag1 0.00287 -0.00060 0.00082
Ag2 -0.00651 0.00350 -0.00189

O19 moved by 0.00000 0.00000 0.01500
B1 -0.02056 0.00389 -0.01620
B2 -0.02149 -0.00043 -0.01732
B3 -0.00222 -0.00037 0.00039
B4 -0.01325 0.00151 -0.02156
B5 -0.01663 0.00465 -0.02273
B6 0.00210 0.00090 -0.00069
B7 0.20565 -0.02025 0.24573
B8 -0.00982 -0.01067 0.02180
B9 0.00678 0.01721 -0.02203
B10 0.15396 -0.01842 0.18885
B11 -0.01030 0.01020 0.02222
B12 0.00559 -0.01809 -0.02162
O1 0.05659 0.09097 0.09527
O2 0.03990 0.03138 -0.02497
O3 -0.03826 -0.02966 0.02379
O4 0.07179 -0.00624 0.04735
O5 -0.04467 0.01509 -0.01958
O6 0.04723 -0.02203 0.02912
O7 0.07409 -0.08943 0.02183
O8 -0.03232 -0.03880 0.01421
O9 0.03708 0.04567 -0.00409
O10 0.03600 0.01277 0.03961
O11 0.05468 -0.00949 0.00918
O12 -0.05323 0.00838 -0.00916
O13 0.00984 0.00092 0.01363
O14 0.00638 -0.00369 0.01236
O15 0.00447 0.00167 0.01029
O16 0.01007 -0.00267 -0.00861
O17 0.00731 0.00331 -0.00659
O18 0.00323 -0.00175 -0.00530
O19 -0.57384 0.02562 -0.60670
O20 0.00026 0.00294 0.00100
O21 0.00003 -0.00361 0.00100
Mn1 -0.00636 -0.00076 -0.00005
Ag1 0.00498 -0.00034 0.00619
Ag2 0.00497 -0.00035 0.00344

O19 moved by 0.01500 0.00000 0.00000
B1 -0.02708 0.00349 -0.00678
B2 -0.02794 -0.00090 -0.00776
B3 -0.00190 0.00010 0.00230
B4 -0.02428 -0.00085 -0.02122
B5 -0.02751 0.00237 -0.02235
B6 0.00240 0.00136 0.00122
B7 0.26054 -0.01295 0.20775
B8 -0.01157 -0.00813 0.02027
B9 0.00500 0.01977 -0.02355
B10 0.21363 -0.01094 0.14411
B11 -0.01097 0.00573 0.01992
B12 0.00493 -0.02256 -0.02392
O1 0.02817 0.08331 0.08752
O2 0.04091 0.03250 -0.02563
O3 -0.03725 -0.02854 0.02312
O4 0.04145 -0.01463 0.03943
O5 -0.04148 0.01237 -0.01749
O6 0.05046 -0.02480 0.03130
O7 0.07963 -0.09888 0.04900
O8 -0.02767 -0.03283 0.01267
O9 0.04175 0.05170 -0.00571
O10 0.04175 0.00256 0.06850
O11 0.05557 -0.01002 0.00926
O12 -0.05230 0.00786 -0.00908
O13 0.01813 0.00158 0.01158
O14 0.00669 -0.00245 0.01180
O15 0.00292 -0.00005 0.00967
O16 0.00859 -0.00436 -0.00922
O17 0.00761 0.00453 -0.00715
O18 0.01145 -0.00104 -0.00734
O19 -0.63554 0.04790 -0.57388
O20 -0.00034 0.00547 0.00311
O21 0.00018 -0.00576 0.00242
Mn1 -0.01060 -0.00131 -0.00015
Ag1 0.00734 -0.00079 0.00451
Ag2 0.00736 -0.00079 0.00176

O19 moved by -0.00750 0.01299 0.00000
B1 0.00363 0.00382 0.00479
B2 0.00282 -0.00060 0.00380
B3 -0.00229 -0.00189 -0.00009
B4 0.02360 -0.00240 0.01992
B5 0.02038 0.00079 0.01884
B6 0.00197 -0.00068 -0.00118
B7 -0.11077 0.04147 -0.07712
B8 -0.00232 -0.02093 0.02461
B9 0.01422 0.00695 -0.01920
B10 -0.14685 0.03947 -0.12603
B11 -0.01035 0.01191 0.02210
B12 0.00555 -0.01634 -0.02173
O1 0.00584 0.03024 0.02371
O2 0.04034 0.03228 -0.02404
O3 -0.03784 -0.02878 0.02471
O4 0.01885 -0.06838 -0.02588
O5 -0.05284 0.02444 -0.02899
O6 0.03915 -0.01270 0.01971
O7 -0.05089 -0.01925 -0.07167
O8 -0.03131 -0.04237 0.00706
O9 0.03809 0.04201 -0.01140
O10 -0.08768 0.08256 -0.05178
O11 0.05129 -0.00653 0.00837
O12 -0.05655 0.01137 -0.01000
O13 -0.00437 -0.00294 0.00700
O14 -0.00898 -0.00368 0.00704
O15 -0.00282 0.00282 0.00858
O16 0.00283 -0.00145 -0.01031
O17 -0.00812 0.00331 -0.01192
O18 -0.01089 -0.00553 -0.01187
O19 0.35912 -0.11169 0.30890
O20 0.00196 0.00134 0.00003
O21 -0.00214 0.00651 -0.00267
Mn1 0.00628 0.00275 0.00063
Ag1 -0.00446 0.00125 -0.00059
Ag2 -0.00442 0.00083 -0.00334

Mn1 moved by 0.01339 0.00000 0.00676
B1 0.04433 -0.02663 -0.00361
B2 0.04269 -0.03045 -0.00444
B3 -0.03057 -0.00889 -0.01069
B4 0.03491 0.03690 0.00331
B5 0.03204 0.04087 0.00205
B6 -0.02649 -0.00733 -0.01178
B7 0.02912 -0.00349 0.02561
B8 -0.01035 -0.00736 0.01884
B9 0.00615 0.02057 -0.02507
B10 -0.00323 -0.00319 -0.01820
B11 -0.01031 0.00490 0.01976
B12 0.00547 -0.02347 -0.02399
O1 -0.01436 0.05137 0.02110
O2 0.04476 0.03430 -0.02183
O3 -0.03333 -0.02683 0.02681
O4 -0.00052 -0.04685 -0.02773
O5 -0.04798 0.01000 -0.02052
O6 0.04393 -0.02716 0.02828
O7 0.01047 -0.05361 -0.01238
O8 -0.03805 -0.03265 0.01414
O9 0.03142 0.05184 -0.00422
O10 -0.02793 0.04884 0.00594
O11 0.05973 -0.01033 0.01143
O12 -0.04804 0.00758 -0.00696
O13 0.05524 0.00420 0.00037
O14 0.04166 0.02575 0.03330
O15 0.04866 -0.03043 0.03594
O16 0.05676 -0.03828 0.01822
O17 0.04366 0.03533 0.01508
O18 0.04547 0.00119 -0.01713
O19 -0.00954 0.00130 -0.00571
O20 -0.00104 0.00596 0.00341
O21 -0.00039 -0.00400 0.00223
Mn1 -0.38031 0.00002 -0.07141
Ag1 0.00297 0.00001 0.00129
Ag2 0.00300 0.00000 -0.00147

Ag1 moved by 0.01339 0.00000 0.00676
B1 0.00227 0.00654 0.00322
B2 0.01030 -0.01123 0.00053
B3 0.00447 -0.00095 -0.00289
B4 0.00246 -0.00559 0.00315
B5 0.01029 0.00907 0.00362
B6 -0.01017 0.00356 0.00882
B7 0.01132 -0.01571 0.01446
B8 0.01235 -0.01612 0.01538
B9 0.01088 -0.00071 -0.01258
B10 -0.02541 0.01763 -0.02281
B11 -0.00080 0.03010 0.02586
B12 0.02246 -0.01126 -0.03073
O1 -0.00661 0.04362 0.02207
O2 0.04824 0.03408 -0.02287
O3 -0.04593 -0.03057 0.02832
O4 0.01228 -0.05253 -0.01650
O5 -0.04225 0.01617 -0.02832
O6 0.04469 -0.01410 0.02082
O7 0.02404 -0.05345 -0.00722
O8 -0.03712 -0.04821 0.00714
O9 0.03652 0.04393 -0.00976
O10 -0.02057 0.05661 0.00977
O11 0.04527 -0.00982 0.01159
O12 -0.04641 0.00986 -0.01243
O13 -0.00049 -0.00343 0.00761
O14 0.00153 -0.00364 0.00852
O15 -0.00773 0.00381 0.01034
O16 0.00420 -0.00299 -0.01098
O17 -0.00492 0.00202 -0.00946
O18 -0.00719 0.00339 -0.00991
O19 0.00796 -0.00103 0.00660
O20 0.00114 -0.00078 0.00018
O21 0.00167 0.00189 -0.00033
Mn1 0.00298 -0.00002 -0.00009
Ag1 -0.06497 -0.00015 -0.00959
Ag2 0.00324 0.00001 -0.00154

Ag1 moved by -0.01339 0.00000 -0.00676
B1 -0.00118 -0.00216 -0.00215
B2 -0.01134 0.00680 -0.00153
B3 -0.00880 -0.00033 0.00399
B4 0.00079 0.00247 -0.00205
B5 -0.01362 -0.00594 -0.00482
B6 0.01446 -0.00236 -0.00988
B7 0.02102 0.01527 0.02928
B8 -0.02918 -0.01175 0.02866
B9 0.00575 0.02884 -0.03138
B10 -0.00688 -0.01735 -0.02094
B11 -0.01503 -0.00156 0.01804
B12 -0.00652 -0.01709 -0.01325
O1 -0.00723 0.05459 0.02666
O2 0.03004 0.02746 -0.02561
O3 -0.03221 -0.03046 0.02041
O4 0.00184 -0.04627 -0.03178
O5 -0.05001 0.02094 -0.02005
O6 0.04723 -0.02304 0.02790
O7 0.01401 -0.04936 -0.01151
O8 -0.03232 -0.03629 0.01122
O9 0.03314 0.04053 -0.00881
O10 -0.01788 0.04579 0.00861
O11 0.06263 -0.00805 0.00674
O12 -0.06152 0.00821 -0.00600
O13 0.00700 0.00611 0.01129
O14 -0.00244 -0.00333 0.01040
O15 0.00213 0.00051 0.00853
O16 0.00137 -0.00129 -0.00791
O17 0.00585 0.00498 -0.00946
O18 0.00069 -0.00606 -0.00899
O19 -0.00799 0.00097 -0.00663
O20 -0.00079 0.00101 -0.00024
O21 -0.00214 -0.00163 0.00031
Mn1 -0.00299 -0.00001 0.00009
Ag1 0.06535 -0.00015 0.01207
Ag2 -0.00325 0.00001 -0.00122
```

### The stretched cell

Its vectors, as rows in Å, are:

```
 0.0000   0.0000   4.7798
 9.5062   0.0000   0.0000
-4.7531   8.2327   0.0000
```

It returned this stress in GPa, positive in tension:

```
0.9554  0.0000  0.0000
0.0000  0.9554  0.0000
0.0000  0.0000  0.8211
```

So its pressure is -0.9164 GPa from the relaxed cell's 0.0058, at a volume +1.20% from it. The largest force left on an atom is 55.1 meV/Å. Its displaced cells returned these forces in eV/Å, with the shifts in Å:

```
at rest
B1 -0.00018 0.00179 0.00069
B2 0.00018 -0.00179 -0.00069
B3 -0.00146 -0.00105 0.00069
B4 0.00164 -0.00074 0.00069
B5 -0.00164 0.00074 -0.00069
B6 0.00146 0.00105 -0.00069
B7 0.01556 0.00103 0.02130
B8 -0.00689 -0.01399 0.02130
B9 0.00689 0.01399 -0.02130
B10 -0.01556 -0.00103 -0.02130
B11 -0.00867 0.01296 0.02130
B12 0.00867 -0.01296 -0.02130
O1 -0.00198 0.05191 0.01848
O2 0.04397 0.02767 -0.01848
O3 -0.04397 -0.02767 0.01848
O4 0.00198 -0.05191 -0.01848
O5 -0.04595 0.02424 -0.01848
O6 0.04595 -0.02424 0.01848
O7 0.01481 -0.05209 -0.00506
O8 -0.03771 -0.03887 0.00506
O9 0.03771 0.03887 -0.00506
O10 -0.01481 0.05209 0.00506
O11 0.05252 -0.01322 0.00506
O12 -0.05252 0.01322 -0.00506
O13 0.00339 0.00217 0.00899
O14 0.00019 -0.00402 0.00899
O15 -0.00357 0.00185 0.00899
O16 0.00357 -0.00185 -0.00899
O17 -0.00019 0.00402 -0.00899
O18 -0.00339 -0.00217 -0.00899
O19 0.00000 0.00000 0.00000
O20 0.00000 0.00000 0.00000
O21 0.00000 0.00000 0.00000
Mn1 0.00000 0.00000 0.00000
Ag1 0.00000 0.00000 0.00137
Ag2 0.00000 0.00000 -0.00137

B1 moved by 0.00000 0.00000 0.01500
B1 -0.09600 -0.13440 -0.46976
B2 -0.00501 -0.00881 0.00848
B3 -0.00103 0.00914 0.00058
B4 0.00883 0.00031 0.00064
B5 -0.01029 -0.00211 -0.02414
B6 -0.00028 -0.01724 -0.02390
B7 0.02248 -0.00271 0.02359
B8 -0.00480 -0.01307 0.02196
B9 0.00714 0.01631 -0.02193
B10 0.01114 0.03767 0.02503
B11 0.02010 0.07101 0.04544
B12 0.00039 -0.00400 -0.01193
O1 0.09850 0.06648 0.14957
O2 0.02215 0.02065 -0.00479
O3 -0.03783 -0.03194 0.01431
O4 0.00071 -0.05151 -0.02031
O5 -0.04475 0.02697 -0.01790
O6 0.04359 -0.02589 0.02039
O7 0.02091 -0.06978 -0.00068
O8 -0.06507 0.04228 0.16558
O9 0.03873 0.03501 -0.00883
O10 -0.01938 0.05555 0.00326
O11 0.05140 -0.01655 0.00677
O12 -0.05073 0.01720 -0.00511
O13 0.01568 -0.00642 0.08530
O14 0.00109 -0.00602 0.01360
O15 0.00168 -0.00144 0.00730
O16 -0.00917 0.00346 0.06847
O17 -0.00516 0.00441 -0.00401
O18 -0.00679 0.00225 -0.01054
O19 -0.00993 -0.00086 -0.01847
O20 0.00282 -0.02162 -0.02203
O21 -0.00089 -0.00188 0.00000
Mn1 0.00124 0.00710 -0.00834
Ag1 0.00231 0.00396 0.00285
Ag2 -0.00380 -0.00353 0.00956

B1 moved by 0.00000 0.00000 -0.01500
B1 0.08467 0.14930 0.47562
B2 0.00558 0.00508 -0.00988
B3 -0.00188 -0.01148 0.00076
B4 -0.00534 -0.00168 0.00083
B5 0.00676 0.00384 0.02248
B6 0.00281 0.01948 0.02272
B7 0.00885 0.00482 0.01917
B8 -0.00896 -0.01491 0.02065
B9 0.00663 0.01167 -0.02068
B10 -0.04131 -0.03907 -0.06716
B11 -0.03759 -0.04628 -0.00344
B12 0.01699 -0.02215 -0.03080
O1 -0.09258 0.03847 -0.10634
O2 0.06623 0.03492 -0.03229
O3 -0.05015 -0.02329 0.02273
O4 0.00313 -0.05234 -0.01672
O5 -0.04704 0.02160 -0.01904
O6 0.04826 -0.02264 0.01661
O7 0.00882 -0.03468 -0.00939
O8 -0.00692 -0.13228 -0.16760
O9 0.03667 0.04287 -0.00122
O10 -0.01035 0.04863 0.00678
O11 0.05364 -0.00983 0.00332
O12 -0.05434 0.00908 -0.00500
O13 -0.00949 0.01208 -0.06814
O14 -0.00050 -0.00235 0.00446
O15 -0.00895 0.00534 0.01066
O16 0.01322 -0.00813 -0.08416
O17 0.00512 0.00366 -0.01399
O18 -0.00016 -0.00658 -0.00743
O19 0.00979 0.00094 0.01849
O20 -0.00292 0.02166 0.02214
O21 0.00088 0.00187 0.00001
Mn1 -0.00122 -0.00711 0.00830
Ag1 -0.00231 -0.00397 -0.00012
Ag2 0.00397 0.00345 -0.01231

B1 moved by 0.01500 0.00000 0.00000
B1 -0.44868 0.01661 -0.10091
B2 0.02395 -0.00207 -0.00593
B3 -0.00940 -0.02160 -0.00377
B4 0.01395 0.00832 0.00954
B5 -0.03162 -0.00023 -0.01599
B6 0.02599 0.03347 0.00627
B7 0.03978 0.00915 0.03489
B8 -0.01172 -0.01363 0.02227
B9 0.01151 0.01376 -0.02170
B10 0.00643 0.06755 0.01668
B11 -0.02983 -0.00132 0.02947
B12 0.01133 -0.02267 -0.02712
O1 0.18266 0.04993 0.11055
O2 0.05693 0.02403 -0.02874
O3 -0.04691 -0.01777 0.02428
O4 -0.01310 -0.06083 -0.02730
O5 -0.04001 0.02555 -0.01777
O6 0.04018 -0.02599 0.01885
O7 0.03381 -0.08404 0.00130
O8 0.04943 -0.05528 -0.02664
O9 0.03393 0.04408 -0.00049
O10 -0.02655 0.05244 -0.00035
O11 0.05796 -0.00708 0.00250
O12 -0.05903 0.00519 -0.00331
O13 0.06754 -0.01521 0.02976
O14 -0.00464 -0.00314 0.00786
O15 -0.00973 0.01213 0.01177
O16 0.05464 0.01264 -0.02055
O17 0.01004 0.00671 -0.00791
O18 -0.01273 -0.00870 -0.01023
O19 -0.02824 -0.01217 -0.02019
O20 -0.00184 0.01463 0.00602
O21 -0.00069 0.00028 0.00012
Mn1 0.04296 -0.03539 0.00120
Ag1 0.00160 0.00386 0.00226
Ag2 0.01014 -0.01319 0.00329

B1 moved by -0.01500 0.00000 0.00000
B1 0.44672 -0.01308 0.07987
B2 -0.02304 -0.00175 0.00466
B3 0.00628 0.01921 0.00504
B4 -0.01022 -0.00947 -0.00788
B5 0.02758 0.00174 0.01426
B6 -0.02413 -0.03161 -0.00740
B7 -0.00813 -0.00701 0.00794
B8 -0.00212 -0.01431 0.02033
B9 0.00235 0.01425 -0.02094
B10 -0.03686 -0.06824 -0.05792
B11 0.01267 0.02693 0.01320
B12 0.00598 -0.00335 -0.01551
O1 -0.17244 0.05553 -0.06062
O2 0.03107 0.03141 -0.00823
O3 -0.04103 -0.03738 0.01278
O4 0.01676 -0.04306 -0.00986
O5 -0.05174 0.02286 -0.01911
O6 0.05158 -0.02259 0.01815
O7 -0.00388 -0.02076 -0.01134
O8 -0.12588 -0.02117 0.03825
O9 0.04140 0.03378 -0.00957
O10 -0.00340 0.05177 0.01030
O11 0.04717 -0.01926 0.00755
O12 -0.04603 0.02109 -0.00675
O13 -0.05976 0.01936 -0.01160
O14 0.00520 -0.00517 0.01010
O15 0.00227 -0.00780 0.00619
O16 -0.05821 -0.02033 0.00879
O17 -0.01019 0.00143 -0.00998
O18 0.00540 0.00432 -0.00775
O19 0.02786 0.01215 0.01998
O20 0.00185 -0.01468 -0.00611
O21 0.00066 -0.00031 -0.00009
Mn1 -0.04420 0.03634 -0.00123
Ag1 -0.00155 -0.00377 0.00049
Ag2 -0.01000 0.01296 -0.00597

B1 moved by -0.00750 0.01299 0.00000
B1 0.23828 -0.37727 -0.06821
B2 -0.01155 0.02018 -0.00412
B3 0.00023 0.01365 0.00774
B4 -0.01208 -0.01761 -0.00838
B5 0.00840 0.04244 0.01587
B6 0.02059 -0.02174 -0.00913
B7 0.00141 -0.00216 0.01415
B8 -0.01010 -0.01139 0.02002
B9 0.01078 0.01010 -0.01855
B10 -0.00518 -0.03512 -0.02472
B11 0.02896 0.08405 0.04336
B12 0.00775 0.00889 -0.01034
O1 -0.09131 0.11984 -0.01865
O2 0.01263 0.02199 -0.00579
O3 -0.03974 -0.03767 0.01412
O4 0.00954 -0.05213 -0.01152
O5 -0.04920 0.01666 -0.01697
O6 0.04842 -0.01587 0.01476
O7 -0.00032 -0.04001 -0.01351
O8 -0.10092 0.07132 0.08345
O9 0.03691 0.02300 -0.01162
O10 -0.00424 0.05321 0.01050
O11 0.05406 -0.01861 0.00552
O12 -0.05500 0.01847 -0.00503
O13 -0.01868 0.08708 -0.01568
O14 -0.00265 0.00599 0.00962
O15 -0.00605 -0.00967 0.00833
O16 -0.03947 0.04801 0.00850
O17 0.00445 0.00111 -0.01076
O18 0.00925 -0.00435 -0.00599
O19 0.01540 0.00819 0.01119
O20 0.00394 -0.02871 -0.01571
O21 0.00113 0.00042 -0.00037
Mn1 -0.05244 0.01022 0.00494
Ag1 0.00254 0.00264 0.00196
Ag2 -0.01575 0.00484 0.00100

B1 moved by 0.00750 -0.01299 0.00000
B1 -0.23511 0.37019 0.08689
B2 0.01223 -0.02398 0.00262
B3 -0.00311 -0.01619 -0.00643
B4 0.01543 0.01637 0.00990
B5 -0.01229 -0.03963 -0.01747
B6 -0.01791 0.02439 0.00791
B7 0.02982 0.00427 0.02855
B8 -0.00368 -0.01662 0.02261
B9 0.00299 0.01786 -0.02404
B10 -0.02562 0.03293 -0.01778
B11 -0.04688 -0.05908 -0.00172
B12 0.00968 -0.03507 -0.03236
O1 0.08725 -0.01487 0.05559
O2 0.07554 0.03338 -0.03134
O3 -0.04832 -0.01743 0.02296
O4 -0.00572 -0.05170 -0.02550
O5 -0.04254 0.03183 -0.02001
O6 0.04340 -0.03269 0.02223
O7 0.02990 -0.06438 0.00329
O8 0.02750 -0.15607 -0.08357
O9 0.03845 0.05489 0.00162
O10 -0.02549 0.05093 -0.00047
O11 0.05099 -0.00772 0.00455
O12 -0.05000 0.00787 -0.00510
O13 0.02146 -0.06660 0.02770
O14 0.00302 -0.01428 0.00832
O15 -0.00131 0.01368 0.00965
O16 0.04763 -0.05180 -0.02679
O17 -0.00444 0.00693 -0.00715
O18 -0.01666 -0.00010 -0.01196
O19 -0.01546 -0.00815 -0.01113
O20 -0.00401 0.02874 0.01582
O21 -0.00112 -0.00040 0.00037
Mn1 0.05102 -0.00995 -0.00478
Ag1 -0.00254 -0.00267 0.00077
Ag2 0.01591 -0.00489 -0.00371

B7 moved by 0.00000 0.00000 0.01500
B1 0.01313 0.00123 0.00284
B2 0.03801 0.01612 0.04538
B3 -0.00113 0.00026 0.00133
B4 0.02444 -0.02335 0.02492
B5 0.00927 0.00111 0.00868
B6 -0.00091 -0.00071 -0.00132
B7 -0.27625 -0.07967 -0.48506
B8 -0.00507 -0.01645 0.02142
B9 0.00588 0.01334 -0.02207
B10 0.03041 -0.00126 0.05093
B11 -0.00521 0.01765 0.02145
B12 0.00997 -0.01190 -0.02208
O1 -0.01606 0.03867 -0.00561
O2 0.04241 0.02634 -0.01730
O3 -0.04386 -0.02864 0.01806
O4 0.04341 0.07758 0.12379
O5 -0.04785 0.02663 -0.02082
O6 0.04871 -0.02551 0.01908
O7 -0.00504 -0.03651 -0.02531
O8 -0.04238 -0.04277 0.00460
O9 0.03820 0.03943 -0.01011
O10 0.02005 0.01206 0.08923
O11 0.05109 -0.01379 0.00569
O12 -0.05125 0.01407 -0.00561
O13 -0.00346 0.00157 0.00835
O14 -0.00286 -0.00468 0.00757
O15 -0.01445 0.00117 0.00707
O16 0.00033 0.00112 -0.00894
O17 -0.00283 0.00293 -0.01006
O18 -0.01122 0.00090 -0.01797
O19 0.15700 -0.00959 0.20079
O20 -0.00094 -0.00242 -0.00004
O21 -0.00003 0.00224 0.00027
Mn1 0.00441 -0.00042 -0.00121
Ag1 -0.00420 -0.00761 -0.00502
Ag2 -0.00171 0.01086 -0.00291

B7 moved by 0.00000 0.00000 -0.01500
B1 -0.01382 0.00230 -0.00157
B2 -0.03660 -0.01895 -0.04681
B3 -0.00177 -0.00236 0.00002
B4 -0.02063 0.02145 -0.02395
B5 -0.01276 0.00042 -0.01019
B6 0.00383 0.00290 -0.00007
B7 0.32354 0.07009 0.53923
B8 -0.00876 -0.01146 0.02115
B9 0.00790 0.01463 -0.02049
B10 -0.06292 -0.00077 -0.09392
B11 -0.01221 0.00826 0.02118
B12 0.00746 -0.01391 -0.02050
O1 0.01240 0.06523 0.04264
O2 0.04557 0.02894 -0.01973
O3 -0.04414 -0.02669 0.01896
O4 -0.03689 -0.17249 -0.15819
O5 -0.04399 0.02182 -0.01612
O6 0.04314 -0.02295 0.01798
O7 0.03480 -0.06771 0.01528
O8 -0.03299 -0.03495 0.00551
O9 0.03713 0.03818 0.00015
O10 -0.05073 0.09360 -0.08042
O11 0.05400 -0.01264 0.00441
O12 -0.05382 0.01234 -0.00449
O13 0.01039 0.00277 0.00963
O14 0.00330 -0.00342 0.01046
O15 0.00704 0.00256 0.01089
O16 0.00700 -0.00492 -0.00904
O17 0.00253 0.00516 -0.00795
O18 0.00417 -0.00509 0.00016
O19 -0.17472 0.01044 -0.21327
O20 0.00094 0.00240 0.00001
O21 0.00004 -0.00228 -0.00027
Mn1 -0.00436 0.00038 0.00124
Ag1 0.00418 0.00767 0.00780
Ag2 0.00174 -0.01092 0.00027

B7 moved by 0.01500 0.00000 0.00000
B1 0.02360 -0.00079 0.00747
B2 0.02167 0.02273 0.02575
B3 -0.00288 0.00056 -0.00114
B4 0.04460 -0.02414 0.03731
B5 0.01776 0.00070 0.01127
B6 0.00212 -0.00099 -0.00282
B7 -0.51738 0.09866 -0.26981
B8 -0.00437 -0.01972 0.02360
B9 0.01117 0.00738 -0.02105
B10 0.05159 -0.00528 0.02476
B11 -0.00519 0.01924 0.02253
B12 0.00941 -0.00842 -0.02024
O1 -0.02703 0.03541 -0.00186
O2 0.04161 0.02675 -0.01678
O3 -0.04360 -0.02966 0.01824
O4 0.09878 -0.00669 0.01804
O5 -0.05047 0.02807 -0.02116
O6 0.04137 -0.01644 0.00832
O7 -0.01085 -0.03443 -0.02245
O8 -0.04352 -0.04418 0.00344
O9 0.03762 0.03483 -0.00772
O10 0.12749 -0.07963 0.04301
O11 0.05170 -0.01232 0.00504
O12 -0.05484 0.01544 -0.00509
O13 -0.00926 0.00305 0.00744
O14 -0.00566 -0.00488 0.00710
O15 -0.00445 0.00241 0.00765
O16 -0.00168 0.00090 -0.00911
O17 -0.00494 0.00198 -0.01007
O18 -0.01720 -0.00578 -0.01384
O19 0.22411 -0.00687 0.15956
O20 0.00023 -0.00379 -0.00190
O21 -0.00053 0.00609 -0.00197
Mn1 0.01249 0.00092 0.00084
Ag1 -0.00490 -0.01141 -0.00098
Ag2 -0.00854 0.01030 -0.00340

B7 moved by -0.01500 0.00000 0.00000
B1 -0.02431 0.00436 -0.00615
B2 -0.02162 -0.02587 -0.02669
B3 0.00001 -0.00263 0.00254
B4 -0.04144 0.02182 -0.03541
B5 -0.02128 0.00083 -0.01275
B6 0.00079 0.00304 0.00145
B7 0.56444 -0.08927 0.33003
B8 -0.00943 -0.00818 0.01896
B9 0.00258 0.02061 -0.02154
B10 -0.08319 0.00343 -0.06857
B11 -0.01223 0.00656 0.02006
B12 0.00792 -0.01755 -0.02237
O1 0.02316 0.06839 0.03889
O2 0.04637 0.02860 -0.02022
O3 -0.04434 -0.02565 0.01874
O4 -0.09619 -0.09793 -0.05571
O5 -0.04137 0.02036 -0.01577
O6 0.05059 -0.03211 0.02885
O7 0.04053 -0.06980 0.01250
O8 -0.03183 -0.03348 0.00669
O9 0.03793 0.04300 -0.00219
O10 -0.15588 0.17653 -0.03120
O11 0.05336 -0.01413 0.00506
O12 -0.05019 0.01100 -0.00502
O13 0.01635 0.00127 0.01051
O14 0.00588 -0.00311 0.01082
O15 -0.00279 0.00126 0.01030
O16 0.00896 -0.00462 -0.00888
O17 0.00466 0.00611 -0.00793
O18 0.01036 0.00141 -0.00396
O19 -0.23933 0.00786 -0.17857
O20 -0.00022 0.00386 0.00192
O21 0.00053 -0.00615 0.00198
Mn1 -0.01242 -0.00090 -0.00080
Ag1 0.00501 0.01142 0.00373
Ag2 0.00863 -0.01033 0.00068

B7 moved by -0.00750 0.01299 0.00000
B1 -0.00524 0.00395 -0.00598
B2 0.04841 -0.01385 0.01955
B3 0.00660 -0.00201 0.00282
B4 -0.07853 0.01903 -0.06393
B5 -0.02034 0.00327 -0.00441
B6 -0.00692 0.00146 -0.00045
B7 0.35431 -0.70347 0.09757
B8 -0.01063 -0.00354 0.01551
B9 -0.00877 0.02797 -0.02278
B10 -0.05314 0.00782 -0.04499
B11 -0.00753 0.01659 0.02319
B12 0.02021 -0.00132 -0.02232
O1 0.01005 0.06508 0.03527
O2 0.04659 0.02319 -0.02031
O3 -0.05266 -0.03059 0.02079
O4 0.00488 0.21333 0.08687
O5 -0.03815 0.01907 -0.01697
O6 0.06038 -0.04028 0.03429
O7 0.02852 -0.05764 0.00046
O8 -0.03969 -0.03819 0.00641
O9 0.02451 0.02816 -0.01039
O10 -0.19419 0.40135 -0.05427
O11 0.05141 -0.01815 0.00696
O12 -0.04246 0.00917 -0.00543
O13 0.01010 -0.00021 0.00988
O14 0.02668 -0.00550 0.01609
O15 -0.02472 0.00091 0.00826
O16 0.00420 -0.00073 -0.00815
O17 0.00536 0.00694 -0.00905
O18 0.00426 0.02212 -0.00217
O19 -0.12339 0.03694 -0.09692
O20 -0.00276 -0.00535 -0.00165
O21 0.00312 -0.01111 0.00418
Mn1 -0.00794 -0.00638 -0.00117
Ag1 -0.00936 0.02323 -0.00455
Ag2 0.01683 0.00873 0.00779

B7 moved by 0.00750 -0.01299 0.00000
B1 0.00473 -0.00027 0.00736
B2 -0.04756 0.01058 -0.02068
B3 -0.00942 -0.00017 -0.00134
B4 0.08334 -0.02164 0.06648
B5 0.01678 -0.00193 0.00301
B6 0.01002 0.00067 -0.00095
B7 -0.34961 0.73875 -0.07280
B8 -0.00324 -0.02454 0.02715
B9 0.02278 -0.00022 -0.01979
B10 0.02180 -0.01015 0.00209
B11 -0.00985 0.00941 0.01949
B12 -0.00275 -0.02449 -0.02030
O1 -0.01397 0.03867 0.00166
O2 0.04138 0.03201 -0.01674
O3 -0.03534 -0.02470 0.01624
O4 0.00559 -0.30606 -0.11491
O5 -0.05363 0.02950 -0.02007
O6 0.03130 -0.00803 0.00271
O7 0.00115 -0.04638 -0.01054
O8 -0.03571 -0.03966 0.00365
O9 0.05083 0.04956 0.00037
O10 0.18665 -0.33866 0.07626
O11 0.05372 -0.00819 0.00308
O12 -0.06275 0.01723 -0.00462
O13 -0.00311 0.00459 0.00808
O14 -0.02692 -0.00246 0.00174
O15 0.01713 0.00276 0.00970
O16 0.00290 -0.00322 -0.00987
O17 -0.00566 0.00138 -0.00898
O18 -0.01188 -0.02665 -0.01629
O19 0.12126 -0.03900 0.09375
O20 0.00275 0.00528 0.00162
O21 -0.00310 0.01123 -0.00424
Mn1 0.00826 0.00645 0.00122
Ag1 0.00922 -0.02283 0.00709
Ag2 -0.01708 -0.00884 -0.01062

O1 moved by 0.00000 0.00000 0.01500
B1 0.07987 0.00731 0.12576
B2 -0.00849 0.00121 -0.00247
B3 0.00192 0.00129 0.00258
B4 -0.00274 -0.00479 -0.00350
B5 0.01099 0.00526 0.01292
B6 -0.00073 0.00054 -0.00014
B7 -0.00479 0.00868 -0.00284
B8 -0.00463 -0.01499 0.02085
B9 0.00512 0.01304 -0.02008
B10 0.02283 0.14137 0.12103
B11 -0.01418 -0.00204 0.02185
B12 0.00980 -0.01541 -0.02363
O1 -0.25803 -0.16956 -0.36440
O2 0.04813 0.03054 -0.02129
O3 -0.04540 -0.02827 0.01761
O4 0.01144 -0.04712 -0.00867
O5 -0.04940 0.02568 -0.02129
O6 0.04836 -0.02289 0.01761
O7 0.00923 -0.02648 -0.02803
O8 -0.00251 0.00322 0.06962
O9 0.04013 0.03992 -0.00454
O10 -0.00866 0.04718 0.01190
O11 0.05014 -0.01378 0.00556
O12 -0.05036 0.01474 -0.00604
O13 0.04357 -0.02763 0.02564
O14 0.00054 -0.00356 0.00950
O15 -0.00309 -0.00087 0.00880
O16 0.01194 -0.00359 -0.01608
O17 -0.00416 0.00454 -0.01088
O18 0.00128 -0.00151 -0.00828
O19 0.06377 0.03673 0.06300
O20 -0.00220 0.00617 0.00463
O21 0.00037 0.00094 -0.00053
Mn1 -0.00475 0.00107 0.00222
Ag1 -0.00149 -0.00461 0.00030
Ag2 0.00620 -0.00233 0.00134

O1 moved by 0.00000 0.00000 -0.01500
B1 -0.09112 -0.00555 -0.13017
B2 0.00894 -0.00487 0.00112
B3 -0.00485 -0.00342 -0.00121
B4 0.00610 0.00339 0.00492
B5 -0.01455 -0.00368 -0.01457
B6 0.00366 0.00152 -0.00128
B7 0.03597 -0.00659 0.04541
B8 -0.00918 -0.01294 0.02175
B9 0.00869 0.01495 -0.02252
B10 -0.05098 -0.13414 -0.16097
B11 -0.00312 0.02806 0.02076
B12 0.00751 -0.01050 -0.01893
O1 0.26188 0.26628 0.40558
O2 0.03974 0.02476 -0.01564
O3 -0.04250 -0.02704 0.01936
O4 -0.00752 -0.05669 -0.02826
O5 -0.04245 0.02279 -0.01564
O6 0.04350 -0.02562 0.01936
O7 0.02063 -0.07851 0.01747
O8 -0.07413 -0.08218 -0.06099
O9 0.03528 0.03785 -0.00557
O10 -0.02097 0.05699 -0.00180
O11 0.05493 -0.01266 0.00454
O12 -0.05471 0.01168 -0.00406
O13 -0.03729 0.03248 -0.00761
O14 -0.00018 -0.00452 0.00849
O15 -0.00407 0.00459 0.00918
O16 -0.00447 0.00007 -0.00172
O17 0.00389 0.00351 -0.00711
O18 -0.00814 -0.00283 -0.00969
O19 -0.06261 -0.03557 -0.06243
O20 0.00223 -0.00627 -0.00470
O21 -0.00038 -0.00097 0.00053
Mn1 0.00472 -0.00107 -0.00222
Ag1 0.00155 0.00465 0.00246
Ag2 -0.00599 0.00204 -0.00388

O1 moved by 0.01500 0.00000 0.00000
B1 0.17061 0.00017 0.08922
B2 -0.01463 -0.00160 -0.00191
B3 0.00271 0.00630 0.00325
B4 -0.00925 -0.00590 -0.00608
B5 0.00887 0.00567 0.00393
B6 -0.00270 -0.00609 -0.00354
B7 -0.00942 0.00041 0.00722
B8 -0.00515 -0.01277 0.02039
B9 0.00179 0.01650 -0.02165
B10 0.08149 0.05446 0.01883
B11 -0.01090 0.00648 0.02102
B12 0.00910 -0.01395 -0.02243
O1 -0.37492 -0.03486 -0.23416
O2 0.04528 0.02989 -0.01802
O3 -0.04470 -0.03121 0.01611
O4 0.01516 -0.04348 -0.00905
O5 -0.04828 0.02411 -0.01803
O6 0.05213 -0.02468 0.01866
O7 -0.01361 -0.06061 -0.00646
O8 -0.03774 -0.02302 0.02882
O9 0.04045 0.03953 -0.00510
O10 -0.00389 0.04936 0.00962
O11 0.04995 -0.01608 0.00619
O12 -0.04752 0.01536 -0.00658
O13 0.03380 -0.02580 0.03594
O14 0.00417 -0.00342 0.01126
O15 -0.00040 -0.00310 0.00818
O16 0.07379 0.01422 0.00315
O17 -0.00507 0.00321 -0.01065
O18 0.00292 0.00060 -0.00787
O19 0.04001 0.03678 0.06363
O20 -0.00146 0.00250 0.00210
O21 0.00079 -0.00125 0.00032
Mn1 -0.00797 0.00503 0.00097
Ag1 -0.00014 -0.00423 0.00161
Ag2 0.00474 0.00147 0.00113

O1 moved by -0.01500 0.00000 0.00000
B1 -0.18451 0.00147 -0.10207
B2 0.01524 -0.00198 0.00050
B3 -0.00571 -0.00855 -0.00190
B4 0.01257 0.00450 0.00758
B5 -0.01272 -0.00416 -0.00575
B6 0.00556 0.00815 0.00225
B7 0.04076 0.00164 0.03568
B8 -0.00871 -0.01515 0.02221
B9 0.01204 0.01149 -0.02098
B10 -0.11348 -0.05703 -0.06141
B11 -0.00647 0.01938 0.02159
B12 0.00827 -0.01199 -0.02019
O1 0.38787 0.14201 0.28585
O2 0.04267 0.02542 -0.01899
O3 -0.04324 -0.02407 0.02091
O4 -0.01132 -0.06037 -0.02801
O5 -0.04351 0.02432 -0.01884
O6 0.03977 -0.02383 0.01828
O7 0.04357 -0.04462 -0.00370
O8 -0.03747 -0.05481 -0.01912
O9 0.03492 0.03823 -0.00498
O10 -0.02576 0.05484 0.00038
O11 0.05517 -0.01032 0.00389
O12 -0.05760 0.01101 -0.00349
O13 -0.02719 0.03078 -0.01864
O14 -0.00376 -0.00467 0.00672
O15 -0.00687 0.00693 0.00982
O16 -0.06912 -0.01857 -0.02148
O17 0.00492 0.00489 -0.00729
O18 -0.00980 -0.00499 -0.01010
O19 -0.04032 -0.03611 -0.06283
O20 0.00147 -0.00250 -0.00211
O21 -0.00079 0.00122 -0.00030
Mn1 0.00798 -0.00507 -0.00100
Ag1 0.00021 0.00430 0.00116
Ag2 -0.00463 -0.00179 -0.00364

O1 moved by -0.00750 0.01299 0.00000
B1 -0.09168 0.06689 -0.03527
B2 -0.00002 -0.00656 0.00029
B3 0.00175 -0.00579 -0.00163
B4 0.00829 0.00353 0.00138
B5 0.01904 -0.00731 0.01657
B6 -0.00112 0.00632 0.00044
B7 0.01392 0.00628 0.01697
B8 0.00001 -0.01976 0.02206
B9 0.00940 0.01022 -0.01937
B10 -0.02132 0.25879 0.07141
B11 -0.01866 0.00181 0.02406
B12 0.00550 -0.02006 -0.02324
O1 0.10870 -0.36353 -0.04452
O2 0.05041 0.02863 -0.02197
O3 -0.04422 -0.02069 0.02091
O4 0.00265 -0.05263 -0.01909
O5 -0.04998 0.02956 -0.02309
O6 0.04002 -0.02479 0.01972
O7 0.00912 0.03679 0.00820
O8 -0.00921 -0.02978 0.02924
O9 0.04029 0.04326 -0.00386
O10 -0.01803 0.04874 0.00582
O11 0.04863 -0.01018 0.00516
O12 -0.05324 0.01405 -0.00542
O13 -0.04135 0.02240 -0.02712
O14 -0.00176 -0.00603 0.00872
O15 -0.00211 0.00404 0.00927
O16 -0.00379 -0.01507 -0.01267
O17 -0.00817 0.00513 -0.01031
O18 -0.00603 -0.00191 -0.00961
O19 0.01242 -0.01792 0.00553
O20 0.00244 0.00688 0.00141
O21 -0.00214 0.00400 -0.00105
Mn1 0.00678 0.00205 -0.00168
Ag1 -0.00448 -0.00328 -0.00080
Ag2 -0.00206 0.00588 -0.00647

O1 moved by 0.00750 -0.01299 0.00000
B1 0.09059 -0.06568 0.03590
B2 0.00043 0.00295 -0.00164
B3 -0.00464 0.00369 0.00303
B4 -0.00495 -0.00503 0.00005
B5 -0.02228 0.00899 -0.01783
B6 0.00395 -0.00430 -0.00184
B7 0.01739 -0.00425 0.02574
B8 -0.01375 -0.00824 0.02051
B9 0.00436 0.01772 -0.02320
B10 -0.00305 -0.25049 -0.10510
B11 0.00120 0.02392 0.01850
B12 0.01189 -0.00587 -0.01939
O1 -0.11920 0.45633 0.07316
O2 0.03759 0.02674 -0.01502
O3 -0.04374 -0.03469 0.01605
O4 0.00126 -0.05122 -0.01790
O5 -0.04193 0.01893 -0.01389
O6 0.05191 -0.02367 0.01720
O7 0.02055 -0.13801 -0.01773
O8 -0.06615 -0.04754 -0.01920
O9 0.03512 0.03450 -0.00625
O10 -0.01162 0.05547 0.00426
O11 0.05639 -0.01625 0.00495
O12 -0.05176 0.01242 -0.00471
O13 0.04747 -0.01763 0.04404
O14 0.00215 -0.00207 0.00929
O15 -0.00507 -0.00033 0.00870
O16 0.01157 0.01137 -0.00527
O17 0.00781 0.00292 -0.00768
O18 -0.00078 -0.00243 -0.00836
O19 -0.01255 0.01779 -0.00566
O20 -0.00247 -0.00685 -0.00135
O21 0.00214 -0.00396 0.00104
Mn1 -0.00686 -0.00195 0.00163
Ag1 0.00443 0.00328 0.00350
Ag2 0.00264 -0.00656 0.00445

O7 moved by 0.00000 0.00000 0.01500
B1 0.00589 -0.00425 0.00488
B2 -0.00509 0.00143 -0.00242
B3 -0.00319 -0.00005 0.00063
B4 -0.00490 -0.00216 -0.00308
B5 0.07547 -0.00820 0.16020
B6 0.00345 -0.00066 0.00101
B7 -0.00176 -0.00271 0.00109
B8 -0.01220 -0.00771 0.01621
B9 0.00826 0.01504 -0.02173
B10 0.02134 -0.05420 0.06308
B11 -0.00827 0.01314 0.02075
B12 0.00675 -0.01409 -0.02067
O1 -0.00332 0.06654 -0.00408
O2 0.04274 0.02826 -0.01799
O3 -0.04209 -0.02834 0.01751
O4 0.00655 -0.04837 -0.01166
O5 -0.02217 -0.01671 0.04605
O6 0.04712 -0.02485 0.01899
O7 -0.22460 0.05401 -0.35265
O8 -0.04004 -0.03869 0.00473
O9 0.04030 0.03872 -0.00571
O10 -0.00586 0.04696 0.01206
O11 0.05648 -0.01498 0.00471
O12 -0.05335 0.01434 -0.00572
O13 0.03980 0.03081 0.04504
O14 0.00101 -0.00244 0.00897
O15 -0.00254 0.00128 0.00921
O16 0.00173 -0.00208 -0.00998
O17 0.01495 0.00331 -0.01323
O18 0.00052 -0.00305 -0.00839
O19 0.05971 -0.03738 0.03493
O20 0.00065 0.00030 -0.00007
O21 -0.00209 -0.00368 0.00486
Mn1 -0.00482 -0.00152 0.00267
Ag1 0.00348 -0.00127 0.00082
Ag2 0.00007 0.00322 -0.00098

O7 moved by 0.00000 0.00000 -0.01500
B1 -0.00676 0.00784 -0.00383
B2 0.00556 -0.00510 0.00109
B3 0.00033 -0.00199 0.00074
B4 0.00835 0.00068 0.00453
B5 -0.09167 0.01322 -0.17299
B6 -0.00063 0.00281 -0.00244
B7 0.03319 0.00477 0.04168
B8 -0.00144 -0.02030 0.02648
B9 0.00549 0.01288 -0.02082
B10 -0.05283 0.05312 -0.10658
B11 -0.00915 0.01272 0.02187
B12 0.01062 -0.01184 -0.02196
O1 -0.00056 0.03822 0.04142
O2 0.04526 0.02706 -0.01901
O3 -0.04589 -0.02696 0.01949
O4 -0.00268 -0.05550 -0.02536
O5 -0.07063 0.06664 -0.08457
O6 0.04473 -0.02361 0.01796
O7 0.26876 -0.16366 0.35690
O8 -0.03528 -0.03902 0.00544
O9 0.03509 0.03904 -0.00439
O10 -0.02389 0.05727 -0.00201
O11 0.04844 -0.01144 0.00541
O12 -0.05166 0.01210 -0.00440
O13 -0.03401 -0.02742 -0.02771
O14 -0.00069 -0.00566 0.00902
O15 -0.00462 0.00243 0.00877
O16 0.00557 -0.00161 -0.00798
O17 -0.01547 0.00458 -0.00456
O18 -0.00736 -0.00126 -0.00959
O19 -0.05913 0.03677 -0.03534
O20 -0.00065 -0.00028 0.00008
O21 0.00210 0.00378 -0.00498
Mn1 0.00487 0.00155 -0.00269
Ag1 -0.00336 0.00148 0.00204
Ag2 -0.00001 -0.00330 -0.00172

O7 moved by 0.01500 0.00000 0.00000
B1 0.01843 -0.00478 0.00663
B2 -0.01139 0.00377 -0.00518
B3 -0.00826 0.00676 -0.00369
B4 -0.01170 -0.00031 -0.00323
B5 0.12565 -0.00572 0.08376
B6 0.00544 -0.00578 0.00276
B7 -0.01010 0.00198 0.00142
B8 -0.00959 -0.00841 0.02155
B9 0.00853 0.01503 -0.02233
B10 0.12695 -0.14262 0.01523
B11 -0.00637 0.01340 0.01992
B12 0.00417 -0.01600 -0.02010
O1 -0.03077 0.02930 0.01294
O2 0.04089 0.03025 -0.01682
O3 -0.03926 -0.02998 0.01609
O4 0.01292 -0.04929 -0.01235
O5 -0.05232 0.01198 0.00058
O6 0.04842 -0.02474 0.01817
O7 -0.36057 0.17646 -0.24726
O8 -0.04165 -0.03927 0.00460
O9 0.04309 0.03941 -0.00561
O10 -0.00106 0.04302 0.01406
O11 0.05389 -0.01589 0.00638
O12 -0.05354 0.01636 -0.00649
O13 0.02029 0.02446 0.03885
O14 0.00390 0.00002 0.00840
O15 0.00134 0.00189 0.01081
O16 -0.00270 -0.00052 -0.00945
O17 0.07013 -0.01460 0.01859
O18 0.00322 -0.00543 -0.00791
O19 0.05766 -0.04380 0.05679
O20 0.00061 0.00064 0.00020
O21 -0.00164 -0.00353 0.00163
Mn1 -0.00859 -0.00649 0.00001
Ag1 0.00523 -0.00286 0.00248
Ag2 -0.00124 0.00531 -0.00144

O7 moved by -0.01500 0.00000 0.00000
B1 -0.01927 0.00834 -0.00545
B2 0.01177 -0.00740 0.00384
B3 0.00532 -0.00880 0.00515
B4 0.01515 -0.00120 0.00461
B5 -0.13551 0.00972 -0.09639
B6 -0.00260 0.00798 -0.00418
B7 0.04128 0.00005 0.04126
B8 -0.00421 -0.01951 0.02101
B9 0.00527 0.01297 -0.02026
B10 -0.15643 0.13280 -0.05558
B11 -0.01105 0.01245 0.02270
B12 0.01322 -0.00993 -0.02255
O1 0.02640 0.07552 0.02434
O2 0.04710 0.02506 -0.02019
O3 -0.04874 -0.02528 0.02092
O4 -0.00895 -0.05452 -0.02466
O5 -0.03923 0.03637 -0.03756
O6 0.04342 -0.02375 0.01881
O7 0.39684 -0.27571 0.24602
O8 -0.03367 -0.03844 0.00556
O9 0.03235 0.03834 -0.00451
O10 -0.02858 0.06116 -0.00397
O11 0.05118 -0.01054 0.00370
O12 -0.05152 0.01006 -0.00360
O13 -0.01331 -0.02039 -0.02136
O14 -0.00363 -0.00816 0.00960
O15 -0.00848 0.00181 0.00715
O16 0.01002 -0.00321 -0.00852
O17 -0.07277 0.02333 -0.03743
O18 -0.01005 0.00113 -0.01006
O19 -0.05720 0.04259 -0.05578
O20 -0.00061 -0.00061 -0.00018
O21 0.00164 0.00352 -0.00163
Mn1 0.00860 0.00653 -0.00002
Ag1 -0.00504 0.00311 0.00046
Ag2 0.00130 -0.00537 -0.00125

O7 moved by -0.00750 0.01299 0.00000
B1 -0.03688 0.00129 -0.01743
B2 0.00627 -0.00328 0.00455
B3 0.00741 -0.00325 0.00248
B4 0.01586 -0.00597 0.00355
B5 -0.06989 0.07244 -0.06438
B6 -0.00548 0.00331 -0.00183
B7 0.04359 0.00370 0.04463
B8 0.00888 -0.02719 0.02040
B9 0.00725 0.00509 -0.01557
B10 -0.18707 0.35340 -0.06877
B11 -0.01649 0.00578 0.02259
B12 0.01069 -0.01273 -0.02277
O1 0.00526 0.14551 0.04351
O2 0.05045 0.02837 -0.02090
O3 -0.04828 -0.02434 0.02068
O4 -0.00584 -0.05789 -0.02575
O5 -0.06778 0.05260 -0.07375
O6 0.04086 -0.01908 0.01639
O7 0.39080 -0.63109 0.20935
O8 -0.02976 -0.03271 0.00904
O9 0.03678 0.03719 -0.00589
O10 -0.02948 0.06098 -0.00388
O11 0.04324 -0.01059 0.00611
O12 -0.05063 0.01571 -0.00619
O13 0.01505 -0.00715 0.01638
O14 -0.00481 -0.00624 0.00911
O15 -0.00706 -0.00037 0.00713
O16 0.01638 -0.00198 -0.00840
O17 -0.06492 0.00989 -0.03046
O18 -0.00781 0.00121 -0.00958
O19 -0.06814 0.02775 -0.06147
O20 0.00117 0.00244 0.00067
O21 -0.00149 0.01275 -0.00372
Mn1 0.00145 0.00711 0.00092
Ag1 -0.00449 0.00643 0.00232
Ag2 0.00489 -0.00913 0.00092

O7 moved by 0.00750 -0.01299 0.00000
B1 0.03678 0.00200 0.01901
B2 -0.00589 -0.00031 -0.00595
B3 -0.01058 0.00137 -0.00113
B4 -0.01253 0.00443 -0.00222
B5 0.06277 -0.07118 0.05752
B6 0.00837 -0.00115 0.00041
B7 -0.01273 -0.00176 -0.00231
B8 -0.02282 -0.00054 0.02201
B9 0.00653 0.02296 -0.02704
B10 0.17709 -0.39626 0.03770
B11 -0.00084 0.02018 0.02003
B12 0.00672 -0.01311 -0.01986
O1 -0.00948 -0.04439 -0.00727
O2 0.03748 0.02690 -0.01610
O3 -0.03968 -0.03101 0.01632
O4 0.00983 -0.04581 -0.01110
O5 -0.02392 -0.00435 0.03599
O6 0.05104 -0.02944 0.02060
O7 -0.38005 0.57138 -0.22610
O8 -0.04572 -0.04505 0.00101
O9 0.03858 0.04056 -0.00420
O10 -0.00001 0.04314 0.01407
O11 0.06192 -0.01593 0.00402
O12 -0.05445 0.01065 -0.00387
O13 -0.00760 0.01207 0.00226
O14 0.00512 -0.00194 0.00890
O15 -0.00001 0.00420 0.01089
O16 -0.00915 -0.00174 -0.00955
O17 0.06404 -0.00211 0.01232
O18 0.00106 -0.00553 -0.00838
O19 0.06983 -0.02854 0.06304
O20 -0.00119 -0.00248 -0.00067
O21 0.00148 -0.01275 0.00385
Mn1 -0.00172 -0.00724 -0.00097
Ag1 0.00465 -0.00640 0.00045
Ag2 -0.00493 0.00919 -0.00367

O13 moved by 0.00000 0.00000 0.01500
B1 0.02079 -0.01224 0.07738
B2 -0.00103 0.00085 -0.00222
B3 -0.00100 -0.00207 0.00523
B4 0.00102 -0.00352 -0.00095
B5 0.01643 0.00945 0.07625
B6 0.00217 0.00269 0.00428
B7 0.01408 0.00119 0.02069
B8 -0.00761 -0.01202 0.01938
B9 0.00774 0.01364 -0.02125
B10 -0.02043 0.00431 -0.03027
B11 -0.01403 0.00769 0.01984
B12 0.00976 -0.01359 -0.02236
O1 0.02557 0.02643 0.03506
O2 0.04699 0.02747 -0.02038
O3 -0.04594 -0.02619 0.01899
O4 0.00307 -0.05199 -0.01779
O5 -0.04963 0.01207 -0.02565
O6 0.04622 -0.02348 0.01829
O7 0.04537 -0.02622 0.03157
O8 -0.04427 -0.01031 0.00078
O9 0.03820 0.03850 -0.00507
O10 -0.01376 0.05202 0.00564
O11 0.05310 -0.01302 0.00406
O12 -0.05439 0.01219 -0.00484
O13 -0.00531 -0.00611 -0.23117
O14 0.00112 -0.00414 0.00867
O15 -0.00270 0.00240 0.00867
O16 -0.02141 -0.04682 0.00242
O17 -0.02975 0.04288 0.00248
O18 0.00280 -0.00179 -0.01209
O19 0.00220 -0.00112 0.00435
O20 -0.00005 0.00216 0.00258
O21 -0.00075 -0.00007 0.00116
Mn1 -0.02330 -0.00109 0.02926
Ag1 -0.00123 -0.00121 -0.00008
Ag2 -0.00009 0.00106 -0.00287

O13 moved by 0.00000 0.00000 -0.01500
B1 -0.02058 0.01368 -0.07605
B2 0.00144 -0.00461 0.00089
B3 -0.00194 -0.00003 -0.00390
B4 0.00234 0.00216 0.00241
B5 -0.01888 -0.00383 -0.07637
B6 0.00064 -0.00058 -0.00570
B7 0.01715 0.00087 0.02197
B8 -0.00617 -0.01591 0.02320
B9 0.00602 0.01436 -0.02135
B10 -0.01055 -0.00628 -0.01214
B11 -0.00340 0.01812 0.02273
B12 0.00756 -0.01239 -0.02025
O1 -0.02901 0.07707 0.00181
O2 0.04100 0.02788 -0.01661
O3 -0.04197 -0.02914 0.01799
O4 0.00084 -0.05183 -0.01920
O5 -0.04223 0.03624 -0.01128
O6 0.04566 -0.02505 0.01867
O7 -0.01484 -0.07730 -0.04118
O8 -0.03103 -0.06735 0.00945
O9 0.03723 0.03932 -0.00503
O10 -0.01591 0.05216 0.00443
O11 0.05195 -0.01343 0.00606
O12 -0.05063 0.01425 -0.00528
O13 0.01003 0.00827 0.24804
O14 -0.00075 -0.00399 0.00930
O15 -0.00443 0.00135 0.00930
O16 0.02840 0.04251 -0.02066
O17 0.02916 -0.03426 -0.02061
O18 -0.00974 -0.00253 -0.00588
O19 -0.00230 0.00109 -0.00440
O20 0.00006 -0.00212 -0.00256
O21 0.00074 0.00005 -0.00114
Mn1 0.02276 0.00110 -0.02955
Ag1 0.00123 0.00121 0.00280
Ag2 0.00013 -0.00107 0.00014

O13 moved by 0.01500 0.00000 0.00000
B1 0.06294 0.01461 0.01325
B2 -0.00881 0.00766 -0.00390
B3 0.00427 0.00411 0.00185
B4 -0.00723 -0.00878 -0.00476
B5 0.06301 -0.02025 0.00984
B6 0.00846 -0.00336 0.00153
B7 0.00289 0.00126 0.01445
B8 0.00275 -0.02057 0.02602
B9 0.00763 0.00777 -0.01706
B10 -0.02917 0.00043 -0.02876
B11 -0.00030 0.02198 0.02338
B12 0.00962 -0.00761 -0.01902
O1 0.02865 0.01802 0.05916
O2 0.03773 0.02778 -0.01692
O3 -0.04412 -0.03066 0.01789
O4 0.00826 -0.05125 -0.01385
O5 -0.05361 0.05333 -0.02408
O6 0.04709 -0.01812 0.01589
O7 0.03153 -0.02929 0.03203
O8 -0.04545 -0.06550 -0.00193
O9 0.03879 0.03332 -0.00685
O10 -0.00825 0.05079 0.00894
O11 0.04606 -0.01450 0.00582
O12 -0.05273 0.01613 -0.00607
O13 -0.22244 0.01912 -0.00088
O14 -0.00340 0.00248 0.00898
O15 -0.00707 -0.00459 0.00855
O16 0.00710 0.02328 -0.02766
O17 0.01302 -0.02656 -0.03508
O18 -0.01424 -0.00431 -0.00281
O19 0.01499 -0.00019 0.00634
O20 0.00012 -0.00529 -0.00348
O21 0.00052 0.00531 -0.00411
Mn1 0.06937 0.00315 -0.03516
Ag1 -0.00398 -0.00312 0.00076
Ag2 -0.00398 0.00339 -0.00230

O13 moved by -0.01500 0.00000 0.00000
B1 -0.06436 -0.01267 -0.01191
B2 0.00933 -0.01180 0.00272
B3 -0.00730 -0.00622 -0.00053
B4 0.01063 0.00779 0.00642
B5 -0.06698 0.02266 -0.01137
B6 -0.00562 0.00546 -0.00297
B7 0.02850 0.00080 0.02830
B8 -0.01658 -0.00730 0.01647
B9 0.00613 0.02029 -0.02562
B10 -0.00160 -0.00230 -0.01337
B11 -0.01716 0.00381 0.01920
B12 0.00769 -0.01840 -0.02363
O1 -0.03234 0.08535 -0.02169
O2 0.05026 0.02756 -0.02006
O3 -0.04379 -0.02464 0.01908
O4 -0.00445 -0.05253 -0.02326
O5 -0.03839 -0.00518 -0.01271
O6 0.04477 -0.03055 0.02112
O7 -0.00207 -0.07484 -0.04177
O8 -0.02998 -0.01199 0.01219
O9 0.03662 0.04460 -0.00321
O10 -0.02152 0.05336 0.00106
O11 0.05903 -0.01196 0.00430
O12 -0.05230 0.01029 -0.00403
O13 0.23673 -0.01359 0.01433
O14 0.00393 -0.01072 0.00894
O15 0.00010 0.00851 0.00936
O16 0.00029 -0.02658 0.00968
O17 -0.01330 0.03457 0.01738
O18 0.00748 0.00002 -0.01535
O19 -0.01521 0.00016 -0.00662
O20 -0.00011 0.00537 0.00353
O21 -0.00055 -0.00540 0.00419
Mn1 -0.07594 -0.00366 0.03828
Ag1 0.00403 0.00315 0.00198
Ag2 0.00405 -0.00343 -0.00042

O13 moved by -0.00750 0.01299 0.00000
B1 -0.04490 0.05489 -0.01045
B2 -0.00081 -0.01232 0.00484
B3 0.00603 -0.00229 0.00132
B4 0.01305 -0.00052 0.00107
B5 -0.02219 0.06585 0.00205
B6 -0.01331 0.00438 -0.00600
B7 0.02290 -0.00104 0.02434
B8 0.00429 -0.02027 0.02720
B9 0.00544 0.01460 -0.02230
B10 -0.01158 0.02085 -0.01472
B11 -0.02974 -0.00591 0.01819
B12 0.00789 -0.01900 -0.02397
O1 -0.04142 0.07453 -0.02743
O2 0.05698 0.02940 -0.02251
O3 -0.04586 -0.02425 0.01885
O4 0.00112 -0.05056 -0.02034
O5 -0.03028 0.07316 -0.02094
O6 0.04330 -0.02601 0.02067
O7 0.02558 -0.06214 0.00139
O8 -0.04432 0.03855 0.02010
O9 0.03891 0.04403 -0.00416
O10 -0.02106 0.05446 0.00224
O11 0.04633 -0.01194 0.00623
O12 -0.04870 0.01391 -0.00506
O13 0.12972 -0.36226 0.00025
O14 0.00036 -0.01296 0.00808
O15 0.00002 -0.00025 0.00994
O16 0.03748 0.03308 -0.03829
O17 -0.04734 0.05866 0.04306
O18 -0.00018 0.00453 -0.01179
O19 -0.00756 -0.00400 -0.00361
O20 0.00145 0.00854 0.00683
O21 -0.00104 0.00135 -0.00303
Mn1 -0.03455 0.02356 0.01696
Ag1 -0.00259 0.00061 0.00189
Ag2 0.00663 -0.00321 -0.00091

O13 moved by 0.00750 -0.01299 0.00000
B1 0.04882 -0.06787 0.01840
B2 0.00141 0.00817 -0.00611
B3 -0.00947 0.00011 -0.00027
B4 -0.00954 -0.00048 0.00051
B5 0.02059 -0.05686 0.00084
B6 0.01581 -0.00217 0.00429
B7 0.00854 0.00309 0.01846
B8 -0.01824 -0.00746 0.01524
B9 0.00824 0.01361 -0.02040
B10 -0.01914 -0.02295 -0.02761
B11 0.01233 0.03170 0.02435
B12 0.00931 -0.00710 -0.01862
O1 0.03808 0.02913 0.06506
O2 0.03101 0.02594 -0.01445
O3 -0.04184 -0.03108 0.01814
O4 0.00263 -0.05324 -0.01678
O5 -0.06087 -0.02444 -0.01591
O6 0.04857 -0.02275 0.01642
O7 0.00355 -0.04258 -0.01212
O8 -0.03040 -0.11843 -0.01033
O9 0.03650 0.03395 -0.00586
O10 -0.00875 0.04971 0.00773
O11 0.05889 -0.01453 0.00391
O12 -0.05619 0.01249 -0.00501
O13 -0.12821 0.37707 0.00488
O14 0.00004 0.00447 0.00986
O15 -0.00699 0.00416 0.00807
O16 -0.03016 -0.03636 0.02062
O17 0.04662 -0.04939 -0.05923
O18 -0.00729 -0.00898 -0.00617
O19 0.00726 0.00403 0.00337
O20 -0.00145 -0.00851 -0.00688
O21 0.00101 -0.00153 0.00313
Mn1 0.03321 -0.02357 -0.01658
Ag1 0.00271 -0.00058 0.00086
Ag2 -0.00658 0.00322 -0.00180

O19 moved by 0.00000 0.00000 0.01500
B1 -0.02036 0.00306 -0.01778
B2 -0.01981 -0.00048 -0.01917
B3 -0.00119 -0.00078 0.00069
B4 -0.01403 0.00134 -0.02135
B5 -0.01749 0.00285 -0.02282
B6 0.00172 0.00133 -0.00070
B7 0.19381 -0.01204 0.23445
B8 -0.00854 -0.01083 0.02127
B9 0.00527 0.01713 -0.02132
B10 0.14426 -0.01322 0.17965
B11 -0.01093 0.00938 0.02158
B12 0.00646 -0.01652 -0.02104
O1 0.06065 0.09445 0.08096
O2 0.04472 0.02844 -0.01903
O3 -0.04325 -0.02687 0.01797
O4 0.06581 -0.00852 0.04447
O5 -0.04455 0.02101 -0.01381
O6 0.04730 -0.02747 0.02314
O7 0.07083 -0.09131 0.03030
O8 -0.03553 -0.03574 0.00995
O9 0.03985 0.04200 -0.00011
O10 0.04173 0.01256 0.03995
O11 0.05320 -0.01381 0.00497
O12 -0.05187 0.01261 -0.00512
O13 0.00993 0.00188 0.01339
O14 0.00702 -0.00395 0.01157
O15 0.00363 0.00125 0.01015
O16 0.01083 -0.00248 -0.00785
O17 0.00669 0.00413 -0.00643
O18 0.00303 -0.00246 -0.00463
O19 -0.55399 0.01462 -0.57509
O20 0.00025 0.00283 0.00086
O21 0.00009 -0.00334 0.00086
Mn1 -0.00565 -0.00050 0.00014
Ag1 0.00505 -0.00025 0.00633
Ag2 0.00505 -0.00027 0.00360

O19 moved by 0.01500 0.00000 0.00000
B1 -0.02834 0.00342 -0.00923
B2 -0.02777 -0.00017 -0.01050
B3 -0.00061 -0.00048 0.00276
B4 -0.02520 -0.00099 -0.01944
B5 -0.02853 0.00057 -0.02090
B6 0.00228 0.00163 0.00138
B7 0.25472 -0.00705 0.19693
B8 -0.01011 -0.00817 0.01967
B9 0.00366 0.01980 -0.02291
B10 0.20875 -0.00808 0.13487
B11 -0.01178 0.00536 0.01937
B12 0.00561 -0.02054 -0.02325
O1 0.03837 0.08934 0.08129
O2 0.04568 0.02942 -0.01951
O3 -0.04228 -0.02589 0.01749
O4 0.04195 -0.01413 0.04508
O5 -0.04123 0.01819 -0.01202
O6 0.05066 -0.03033 0.02501
O7 0.07204 -0.09815 0.05384
O8 -0.03128 -0.03071 0.00933
O9 0.04412 0.04708 -0.00077
O10 0.04282 0.00518 0.06501
O11 0.05406 -0.01438 0.00498
O12 -0.05098 0.01205 -0.00512
O13 0.01858 0.00231 0.01126
O14 0.00682 -0.00248 0.01088
O15 0.00201 -0.00055 0.00941
O16 0.00927 -0.00427 -0.00857
O17 0.00649 0.00558 -0.00712
O18 0.01162 -0.00199 -0.00675
O19 -0.62677 0.03055 -0.55406
O20 -0.00029 0.00524 0.00285
O21 0.00009 -0.00546 0.00233
Mn1 -0.00945 -0.00084 -0.00001
Ag1 0.00750 -0.00050 0.00457
Ag2 0.00751 -0.00052 0.00184

O19 moved by -0.00750 0.01299 0.00000
B1 0.00318 0.00309 0.00478
B2 0.00380 -0.00054 0.00352
B3 -0.00187 -0.00207 -0.00019
B4 0.02454 -0.00039 0.01801
B5 0.02123 0.00115 0.01659
B6 0.00097 0.00000 -0.00159
B7 -0.10497 0.04031 -0.06793
B8 -0.00090 -0.02113 0.02384
B9 0.01285 0.00684 -0.01873
B10 -0.13938 0.03586 -0.11508
B11 -0.01127 0.01083 0.02127
B12 0.00612 -0.01504 -0.02134
O1 0.00991 0.03371 0.01859
O2 0.04534 0.02936 -0.01812
O3 -0.04264 -0.02598 0.01886
O4 0.01306 -0.07057 -0.01916
O5 -0.05315 0.03004 -0.02275
O6 0.03880 -0.01845 0.01419
O7 -0.05206 -0.02203 -0.06763
O8 -0.03456 -0.03892 0.00301
O9 0.04083 0.03874 -0.00719
O10 -0.08018 0.08161 -0.05602
O11 0.04978 -0.01068 0.00449
O12 -0.05522 0.01578 -0.00563
O13 -0.00429 -0.00205 0.00689
O14 -0.00792 -0.00461 0.00717
O15 -0.00313 0.00274 0.00825
O16 0.00411 -0.00094 -0.00973
O17 -0.00830 0.00345 -0.01082
O18 -0.01111 -0.00632 -0.01106
O19 0.33970 -0.10427 0.28946
O20 0.00196 0.00124 0.00009
O21 -0.00205 0.00626 -0.00257
Mn1 0.00535 0.00223 0.00038
Ag1 -0.00429 0.00057 -0.00056
Ag2 -0.00424 0.00018 -0.00329

Mn1 moved by 0.01340 0.00000 0.00674
B1 0.03954 -0.02659 -0.00205
B2 0.03942 -0.02955 -0.00323
B3 -0.02769 -0.00620 -0.00909
B4 0.03456 0.03364 0.00200
B5 0.03162 0.03595 0.00044
B6 -0.02495 -0.00380 -0.01048
B7 0.02703 -0.00126 0.02466
B8 -0.00873 -0.00773 0.01851
B9 0.00496 0.02029 -0.02415
B10 -0.00403 -0.00342 -0.01791
B11 -0.01078 0.00494 0.01908
B12 0.00648 -0.02105 -0.02348
O1 -0.00867 0.05426 0.01528
O2 0.04918 0.03084 -0.01617
O3 -0.03869 -0.02456 0.02073
O4 -0.00470 -0.04962 -0.02176
O5 -0.04818 0.01640 -0.01458
O6 0.04370 -0.03210 0.02246
O7 0.00710 -0.05442 -0.00816
O8 -0.04077 -0.03037 0.00960
O9 0.03468 0.04738 -0.00049
O10 -0.02246 0.04981 0.00190
O11 0.05774 -0.01490 0.00726
O12 -0.04720 0.01157 -0.00290
O13 0.05338 0.00396 0.00094
O14 0.04046 0.02448 0.03128
O15 0.04245 -0.02886 0.03283
O16 0.05177 -0.03579 0.01585
O17 0.04135 0.03516 0.01401
O18 0.04341 -0.00061 -0.01571
O19 -0.00846 0.00084 -0.00499
O20 -0.00093 0.00509 0.00298
O21 -0.00049 -0.00384 0.00220
Mn1 -0.35748 0.00001 -0.06664
Ag1 0.00269 0.00003 0.00125
Ag2 0.00272 0.00002 -0.00149

Ag1 moved by 0.01340 0.00000 0.00674
B1 0.00163 0.00577 0.00342
B2 0.01129 -0.01053 0.00079
B3 0.00473 -0.00126 -0.00273
B4 0.00284 -0.00448 0.00341
B5 0.01020 0.00834 0.00320
B6 -0.01063 0.00295 0.00867
B7 0.01003 -0.01476 0.01463
B8 0.01236 -0.01629 0.01448
B9 0.01027 -0.00042 -0.01287
B10 -0.02408 0.01621 -0.02352
B11 -0.00238 0.02824 0.02624
B12 0.02403 -0.00998 -0.02975
O1 -0.00204 0.04618 0.01663
O2 0.05252 0.03014 -0.01825
O3 -0.05101 -0.02770 0.02226
O4 0.00741 -0.05443 -0.01163
O5 -0.04269 0.02199 -0.02156
O6 0.04442 -0.01977 0.01510
O7 0.01964 -0.05362 -0.00246
O8 -0.04002 -0.04439 0.00268
O9 0.03986 0.04058 -0.00590
O10 -0.01598 0.05767 0.00526
O11 0.04428 -0.01383 0.00772
O12 -0.04512 0.01383 -0.00796
O13 -0.00046 -0.00251 0.00724
O14 0.00205 -0.00405 0.00795
O15 -0.00849 0.00358 0.00982
O16 0.00511 -0.00242 -0.01044
O17 -0.00541 0.00243 -0.00878
O18 -0.00740 0.00256 -0.00976
O19 0.00814 -0.00073 0.00674
O20 0.00094 -0.00120 0.00015
O21 0.00111 0.00201 -0.00023
Mn1 0.00270 -0.00003 -0.00012
Ag1 -0.06292 -0.00008 -0.00884
Ag2 0.00306 0.00001 -0.00156

Ag1 moved by -0.01340 0.00000 -0.00674
B1 -0.00199 -0.00218 -0.00204
B2 -0.01086 0.00689 -0.00210
B3 -0.00763 -0.00087 0.00413
B4 0.00046 0.00300 -0.00201
B5 -0.01359 -0.00688 -0.00470
B6 0.01351 -0.00090 -0.01003
B7 0.02099 0.01678 0.02788
B8 -0.02635 -0.01167 0.02831
B9 0.00355 0.02863 -0.02983
B10 -0.00691 -0.01840 -0.01900
B11 -0.01497 -0.00210 0.01643
B12 -0.00657 -0.01597 -0.01301
O1 -0.00193 0.05767 0.02032
O2 0.03553 0.02560 -0.01853
O3 -0.03693 -0.02761 0.01471
O4 -0.00312 -0.04999 -0.02487
O5 -0.04950 0.02647 -0.01508
O6 0.04745 -0.02873 0.02188
O7 0.00956 -0.05100 -0.00803
O8 -0.03539 -0.03338 0.00742
O9 0.03580 0.03714 -0.00443
O10 -0.01362 0.04651 0.00486
O11 0.06077 -0.01259 0.00237
O12 -0.05997 0.01282 -0.00223
O13 0.00725 0.00687 0.01073
O14 -0.00170 -0.00399 0.01003
O15 0.00130 0.00013 0.00814
O16 0.00206 -0.00125 -0.00754
O17 0.00508 0.00564 -0.00919
O18 0.00062 -0.00690 -0.00821
O19 -0.00816 0.00067 -0.00675
O20 -0.00059 0.00142 -0.00019
O21 -0.00154 -0.00178 0.00022
Mn1 -0.00271 0.00001 0.00012
Ag1 0.06316 -0.00008 0.01138
Ag2 -0.00306 0.00001 -0.00117
```

### The modes' shifts

Each relaxed mode's eigenvector was applied to the two cells' dynamical matrices, which gives its frequency in each to first order and keeps the modes paired. The bulk modulus from the two cells is 1.4791/0.02400 = 61.6 GPa. For the highest mode the slope is (1472.86 − 1449.79)/1.4791 = 15.60 cm⁻¹ per GPa, and its Grüneisen parameter, the modulus times the slope over the frequency, is 61.6 × 15.60/1463.8 = 0.66. An error bar is half the difference between the slopes from squeezing and from stretching, so it holds both the noise and the curvature.

| cm⁻¹ | Symmetry | Squeezed | Stretched | Slope (cm⁻¹ per GPa) | Grüneisen parameter | Kinetic energy and motion |
| --- | --- | --- | --- | --- | --- | --- |
| 44.52 | Ag | 48.98 | 44.09 | 3.30 ± 3.74 | 4.57 | Ag 88% |
| 45.65 | Eu | 51.53 | 53.40 | -1.26 ± 9.46 | -1.71 | O 74%, B 17% |
| 69.52 | Au | 70.53 | 68.76 | 1.19 ± 0.48 | 1.06 | Ag 69%, O 21% |
| 84.96 | Au | 88.10 | 85.78 | 1.57 ± 3.23 | 1.14 | O 54%, Mn 34% |
| 104.03 | Eg | 104.74 | 103.27 | 0.99 ± 0.23 | 0.59 | Ag 98% |
| 104.89 | Ag | 127.91 | 97.43 | 20.60 ± 16.39 | 12.11 | O 80% |
| 115.32 | Eu | 116.01 | 120.49 | -3.03 ± 3.44 | -1.62 | O 71%, Ag 19% |
| 127.56 | Eu | 130.30 | 128.11 | 1.48 ± 2.74 | 0.72 | O 48%, Ag 41% |
| 133.55 | Au | 136.33 | 136.25 | 0.06 ± 3.95 | 0.03 | O 71%, Mn 23% |
| 160.55 | Eg | 164.46 | 158.50 | 4.03 ± 2.36 | 1.55 | O 77%, B 22% |
| 194.85 | Au | 194.16 | 200.58 | -4.34 ± 2.52 | -1.37 | O 91% |
| 206.61 | Eg | 214.43 | 206.11 | 5.62 ± 6.68 | 1.68 | O 92% |
| 217.14 | Eu | 222.00 | 215.94 | 4.10 ± 3.67 | 1.16 | O 78% |
| 247.18 | Ag | 245.19 | 250.65 | -3.69 ± 0.13 | -0.92 | O 77%, B 22% |
| 283.18 | Au | 286.11 | 282.95 | 2.14 ± 2.47 | 0.47 | O 72%, Mn 16% |
| 293.37 | Ag | 296.04 | 291.03 | 3.39 ± 1.10 | 0.71 | O 76%, B 24% |
| 295.66 | Eu | 293.64 | 299.24 | -3.79 ± 0.16 | -0.79 | O 77%, Mn 16% |
| 298.03 | Eg | 298.15 | 300.14 | -1.34 ± 1.27 | -0.28 | O 83%, B 16% |
| 315.47 | Au | 316.46 | 316.37 | 0.06 ± 1.38 | 0.01 | O 95% |
| 325.89 | Au | 327.49 | 324.80 | 1.81 ± 0.83 | 0.34 | O 80%, B 20% |
| 326.95 | Eu | 329.48 | 325.52 | 2.68 ± 1.47 | 0.50 | O 71%, Mn 19% |
| 334.90 | Eg | 337.47 | 332.87 | 3.11 ± 1.18 | 0.57 | O 84%, B 15% |
| 364.26 | Ag | 365.18 | 363.03 | 1.45 ± 0.15 | 0.25 | O 88% |
| 381.79 | Eu | 385.99 | 377.88 | 5.48 ± 1.61 | 0.89 | O 67%, Mn 22% |
| 405.05 | Eg | 410.28 | 400.75 | 6.44 ± 2.31 | 0.98 | O 92% |
| 422.64 | Au | 427.51 | 417.61 | 6.69 ± 1.59 | 0.98 | O 64%, B 23% |
| 480.53 | Eu | 483.09 | 478.22 | 3.29 ± 1.02 | 0.42 | O 68%, B 25% |
| 505.05 | Au | 507.10 | 502.25 | 3.28 ± 0.30 | 0.40 | O 83%, B 16% |
| 515.73 | Eu | 516.82 | 513.98 | 1.92 ± 0.02 | 0.23 | O 67%, B 26% |
| 515.81 | Ag | 514.57 | 517.08 | -1.69 ± 0.42 | -0.20 | O 80%, B 20% |
| 558.29 | Ag | 558.24 | 559.07 | -0.56 ± 0.38 | -0.06 | O 60%, B 40% |
| 579.35 | Ag | 585.28 | 573.34 | 8.08 ± 1.99 | 0.86 | O 93% |
| 587.27 | Au | 588.16 | 587.02 | 0.77 ± 0.66 | 0.08 | O 59%, B 41% |
| 600.28 | Eg | 600.60 | 600.32 | 0.19 ± 0.31 | 0.02 | O 51%, B 49% |
| 603.57 | Eu | 602.82 | 605.09 | -1.53 ± 0.16 | -0.16 | O 53%, B 47% |
| 620.43 | Au | 621.31 | 625.22 | -2.65 ± 3.40 | -0.26 | B 74%, O 26% |
| 632.18 | Eu | 633.35 | 634.38 | -0.70 ± 2.25 | -0.07 | B 54%, O 45% |
| 652.00 | Eg | 653.03 | 652.37 | 0.45 ± 1.13 | 0.04 | O 62%, B 38% |
| 657.14 | Eu | 662.02 | 651.59 | 7.05 ± 1.31 | 0.66 | O 53%, B 46%; stretches B–O |
| 657.38 | Ag | 658.49 | 661.94 | -2.33 ± 3.48 | -0.22 | B 77%, O 23% |
| 663.69 | Eg | 663.93 | 666.77 | -1.92 ± 1.90 | -0.18 | O 50%, B 50% |
| 678.77 | Eu | 681.89 | 675.09 | 4.60 ± 0.78 | 0.42 | O 86% |
| 690.44 | Ag | 688.52 | 690.52 | -1.35 ± 1.66 | -0.12 | O 79%, B 21% |
| 705.28 | Au | 706.96 | 701.42 | 3.74 ± 0.61 | 0.33 | O 80%, B 20% |
| 723.01 | Eg | 725.19 | 718.57 | 4.48 ± 0.49 | 0.38 | O 66%, B 34% |
| 724.54 | Ag | 728.66 | 719.05 | 6.50 ± 0.67 | 0.55 | O 55%, B 45%; stretches B–O |
| 764.95 | Eu | 767.07 | 760.74 | 4.28 ± 0.41 | 0.34 | O 76%, B 23%; stretches B–O |
| 811.24 | Au | 810.31 | 810.37 | -0.04 ± 1.31 | 0.00 | O 63%, B 37%; stretches B–O |
| 825.74 | Eg | 826.39 | 822.68 | 2.51 ± 1.10 | 0.19 | O 73%, B 27%; stretches B–O |
| 835.55 | Au | 840.55 | 829.50 | 7.47 ± 1.14 | 0.55 | O 61%, B 38%; stretches B–O |
| 853.65 | Eg | 856.78 | 848.88 | 5.34 ± 0.18 | 0.39 | B 51%, O 49%; stretches B–O |
| 886.31 | Ag | 887.71 | 881.92 | 3.91 ± 1.16 | 0.27 | O 74%, B 26% |
| 924.49 | Eu | 930.21 | 916.35 | 9.37 ± 0.64 | 0.62 | B 67%, O 32%; stretches B–O |
| 984.77 | Au | 986.77 | 978.34 | 5.70 ± 1.74 | 0.36 | O 56%, B 44% |
| 993.47 | Au | 997.66 | 987.00 | 7.21 ± 0.20 | 0.45 | O 51%, B 49%; stretches B–O |
| 998.54 | Eg | 1004.21 | 991.14 | 8.84 ± 1.00 | 0.55 | B 61%, O 39%; stretches B–O |
| 1085.82 | Eu | 1090.72 | 1078.01 | 8.59 ± 0.09 | 0.49 | B 59%, O 41%; stretches B–O |
| 1092.16 | Ag | 1097.43 | 1084.79 | 8.54 ± 0.67 | 0.48 | B 73%, O 27%; stretches B–O |
| 1112.45 | Ag | 1118.58 | 1104.06 | 9.82 ± 0.89 | 0.54 | B 78%, O 22%; stretches B–O |
| 1148.45 | Eu | 1148.05 | 1141.84 | 4.19 ± 3.97 | 0.23 | O 66%, B 34%; stretches B–O |
| 1168.33 | Au | 1170.70 | 1160.19 | 7.11 ± 2.33 | 0.37 | B 56%, O 44%; stretches B–O |
| 1197.92 | Eg | 1204.31 | 1189.24 | 10.19 ± 0.95 | 0.52 | B 80%, O 20%; stretches B–O |
| 1328.48 | Ag | 1326.12 | 1317.69 | 5.70 ± 7.99 | 0.26 | B 75%, O 25%; stretches B–O |
| 1341.17 | Eu | 1339.47 | 1330.40 | 6.14 ± 7.39 | 0.28 | B 68%, O 32%; stretches B–O |
| 1362.75 | Eg | 1360.88 | 1356.60 | 2.89 ± 5.03 | 0.13 | B 72%, O 28%; stretches B–O |
| 1394.41 | Ag | 1397.49 | 1385.31 | 8.23 ± 2.24 | 0.36 | B 69%, O 31%; stretches B–O |
| 1409.64 | Eg | 1411.78 | 1396.53 | 10.31 ± 5.25 | 0.45 | B 68%, O 32%; stretches B–O |
| 1434.27 | Au | 1433.03 | 1425.60 | 5.02 ± 5.84 | 0.22 | B 61%, O 39%; stretches B–O |
| 1459.14 | Eu | 1471.13 | 1444.33 | 18.12 ± 2.58 | 0.77 | O 51%, B 49%; stretches B–O |
| 1463.79 | Au | 1472.86 | 1449.79 | 15.60 ± 0.42 | 0.66 | B 55%, O 45%; stretches B–O |

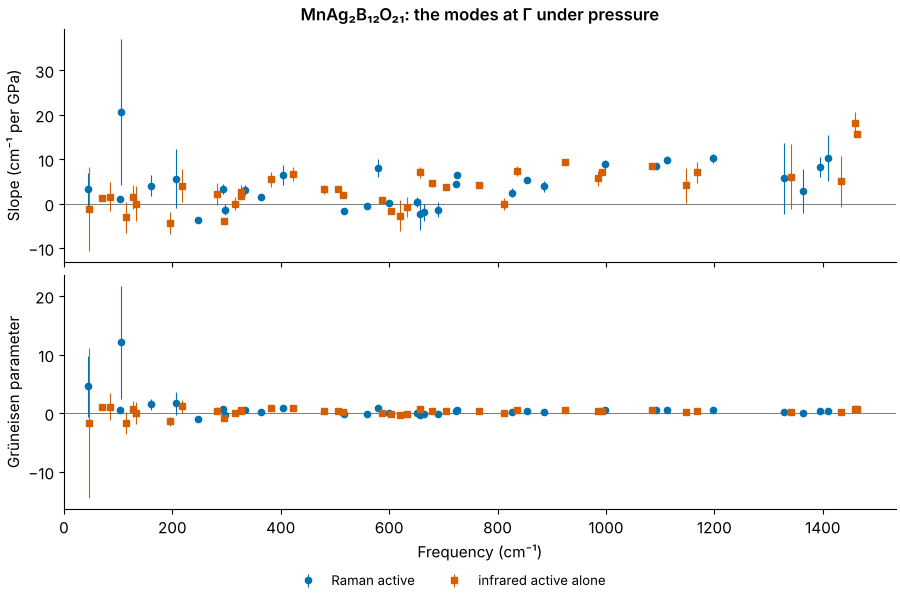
The slope with pressure (top) and the Grüneisen parameter (bottom) of each mode at Γ of polymorph S1 of MnAg2B12O21. An error bar is half the difference between the slopes from squeezing and from stretching.

The error bars are numerical, and rounded up. They leave out the functional's own error, which is usually the larger, and all effects of temperature.


```
Our DFT code, r²SCAN+rVV10+U with spin, the forces in the squeezed cell: 36 atoms (P-3 at rest), 6×4×4 k-points, 500 eV, 6 s (median of 37 runs) on one NVIDIA H100 GPU
Our DFT code, r²SCAN+rVV10+U with spin, the forces in the stretched cell: 36 atoms (P-3 at rest), 6×4×4 k-points, 500 eV, 6 s (median of 37 runs) on one NVIDIA H100 GPU
```

## Thermal expansion and heat capacity of polymorph S1

The phonons here are calculated in the learned interatomic potential that was used for the structure search.

A harmonic crystal doesn't expand. A real one does because its frequencies change with strain, so that straining it can lower the phonons' free energy at the cost of some elastic energy. Two routes are taken. The first expands to first order about the static structure, which gives every direction. The second finds the least of the free energy over several volumes, which also gives the bulk modulus against temperature, but it keeps the static shape of the cell at each volume. Neither includes the change of frequency that the phonons' own amplitudes bring.

### Polymorph S1

The structure (P-3, 36 atoms) was taken from DFT and relaxed again in the learned potential, since phonons need a structure at rest in the forces that are used. Its volume went from 10.024 to 10.052 Å³ per atom, a change of 0.3%, and the furthest that an atom moved within the cell was 0.038 Å. The conventional cell is then a = 9.378, b = 9.378 and c = 4.751 Å, with α = 90.0°, β = 90.0° and γ = 120.0°.

The force constants come from moving each of the 36 atoms of the primitive cell by ±0.02 Å along three axes, in a supercell of 3528 atoms whose shortest repeat is 34.1 Å. On a mesh of 12×6×6 wave vectors, which avoids Γ, the frequencies reach 45.86 THz and average 19.38 THz. As interpolated, the lowest is imaginary, at 0.12i THz, and the 0.00% of the modes that are imaginary or under 0.1 THz are left out of every sum.

The softest interpolated modes were calculated again in supercells that hold their wave vectors, which are given in the conventional cell's reciprocal axes.

| q | Atoms in the supercell | Lowest mode as interpolated (THz) | Calculated directly (THz) |
| --- | --- | --- | --- |
| (0, 1/2, 0) | 72 | 0.21i | 0.22i |
| (1/2, 1/2, 0) | 72 | 0.30i | 0.21i |

The mesh's modes are spread as follows, per atom of the crystal. Each mode is divided among the elements by their shares of its kinetic energy.

| Frequency (THz) | All | B | O | Mn | Ag |
| --- | --- | --- | --- | --- | --- |
| 0.00 to 1.53 | 0.0633 | 0.0048 | 0.0161 | 0.0012 | 0.0412 |
| 1.53 to 3.06 | 0.1941 | 0.0201 | 0.0779 | 0.0061 | 0.0900 |
| 3.06 to 4.59 | 0.1811 | 0.0186 | 0.1161 | 0.0138 | 0.0326 |
| 4.59 to 6.12 | 0.0864 | 0.0125 | 0.0689 | 0.0041 | 0.0009 |
| 6.12 to 7.64 | 0.1267 | 0.0161 | 0.1063 | 0.0035 | 0.0008 |
| 7.64 to 9.17 | 0.1631 | 0.0212 | 0.1348 | 0.0063 | 0.0007 |
| 9.17 to 10.70 | 0.1761 | 0.0249 | 0.1300 | 0.0208 | 0.0003 |
| 10.70 to 12.23 | 0.0853 | 0.0102 | 0.0630 | 0.0121 | 0.0000 |
| 12.23 to 13.76 | 0.0907 | 0.0126 | 0.0725 | 0.0056 | 0.0000 |
| 13.76 to 15.29 | 0.0914 | 0.0229 | 0.0646 | 0.0039 | 0.0000 |
| 15.29 to 16.82 | 0.0793 | 0.0181 | 0.0611 | 0.0002 | 0.0000 |
| 16.82 to 18.35 | 0.1415 | 0.0593 | 0.0820 | 0.0002 | 0.0000 |
| 18.35 to 19.87 | 0.1998 | 0.1058 | 0.0937 | 0.0003 | 0.0000 |
| 19.87 to 21.40 | 0.1935 | 0.0576 | 0.1345 | 0.0014 | 0.0000 |
| 21.40 to 22.93 | 0.1056 | 0.0314 | 0.0740 | 0.0002 | 0.0000 |
| 22.93 to 24.46 | 0.0538 | 0.0175 | 0.0357 | 0.0005 | 0.0000 |
| 24.46 to 25.99 | 0.1178 | 0.0357 | 0.0806 | 0.0016 | 0.0000 |
| 25.99 to 27.52 | 0.1006 | 0.0407 | 0.0595 | 0.0004 | 0.0000 |
| 29.05 to 30.58 | 0.1049 | 0.0610 | 0.0434 | 0.0005 | 0.0000 |
| 30.58 to 32.10 | 0.0639 | 0.0361 | 0.0276 | 0.0002 | 0.0000 |
| 32.10 to 33.63 | 0.0637 | 0.0371 | 0.0262 | 0.0004 | 0.0000 |
| 33.63 to 35.16 | 0.0692 | 0.0420 | 0.0271 | 0.0000 | 0.0000 |
| 35.16 to 36.69 | 0.0631 | 0.0393 | 0.0239 | 0.0000 | 0.0000 |
| 36.69 to 38.22 | 0.0487 | 0.0349 | 0.0139 | 0.0000 | 0.0000 |
| 38.22 to 39.75 | 0.0031 | 0.0023 | 0.0008 | 0.0000 | 0.0000 |
| 39.75 to 41.28 | 0.0644 | 0.0474 | 0.0170 | 0.0000 | 0.0000 |
| 41.28 to 42.81 | 0.0993 | 0.0680 | 0.0313 | 0.0000 | 0.0000 |
| 42.81 to 44.33 | 0.0863 | 0.0567 | 0.0296 | 0.0000 | 0.0000 |
| 44.33 to 45.86 | 0.0833 | 0.0452 | 0.0381 | 0.0000 | 0.0000 |

#### Heat capacity and entropy

With x = hν/kT, a mode adds k·x²eˣ/(eˣ − 1)² to the heat capacity, k[x/(eˣ − 1) − ln(1 − e⁻ˣ)] to the entropy, and hν/2 + kT ln(1 − e⁻ˣ) to the free energy. These are averaged over the mesh, and given per atom. The mean square frequency is 536.92 THz², which corresponds to a Debye temperature of (h/k)·√(5⟨ν²⟩/3) = 1436 K.

| T (K) | Free energy (meV) | Energy (meV) | Entropy (k) | Cv (k) | Cv (J/(g K)) |
| --- | --- | --- | --- | --- | --- |
| 0 | 120.22 | 120.22 | 0.0000 | 0.0000 | 0.0000 |
| 30 | 120.18 | 120.33 | 0.0599 | 0.1304 | 0.0530 |
| 40 | 120.10 | 120.48 | 0.1077 | 0.2048 | 0.0832 |
| 50 | 119.99 | 120.68 | 0.1611 | 0.2756 | 0.1120 |
| 75 | 119.49 | 121.46 | 0.3042 | 0.4391 | 0.1785 |
| 100 | 118.68 | 122.57 | 0.4516 | 0.5917 | 0.2405 |
| 125 | 117.54 | 124.00 | 0.5994 | 0.7371 | 0.2996 |
| 150 | 116.09 | 125.74 | 0.7463 | 0.8775 | 0.3567 |
| 200 | 112.25 | 130.10 | 1.0356 | 1.1435 | 0.4648 |
| 250 | 107.18 | 135.56 | 1.3173 | 1.3853 | 0.5631 |
| 300 | 100.91 | 142.00 | 1.5892 | 1.5991 | 0.6500 |
| 350 | 93.50 | 149.30 | 1.8500 | 1.7847 | 0.7254 |
| 400 | 84.99 | 157.34 | 2.0990 | 1.9438 | 0.7901 |
| 450 | 75.43 | 166.01 | 2.3359 | 2.0793 | 0.8452 |
| 500 | 64.88 | 175.23 | 2.5611 | 2.1942 | 0.8919 |
| 600 | 40.98 | 194.95 | 2.9780 | 2.3744 | 0.9651 |
| 700 | 13.67 | 216.01 | 3.3543 | 2.5049 | 1.0182 |
| 800 | −16.73 | 238.03 | 3.6954 | 2.6008 | 1.0572 |
| 900 | −49.93 | 260.76 | 4.0061 | 2.6727 | 1.0864 |
| 1000 | −85.70 | 284.04 | 4.2906 | 2.7275 | 1.1087 |

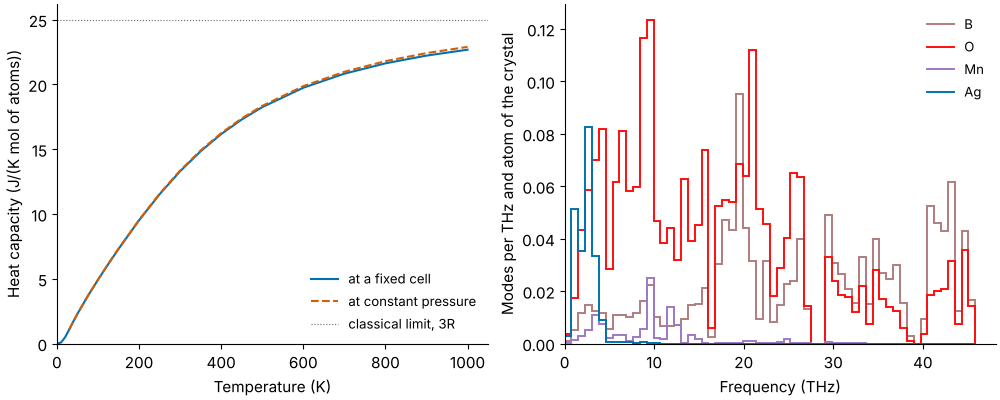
The lattice's heat capacity in S1 (left), and the density of the phonons from which it comes, divided among the elements by their shares of each mode's kinetic energy (right).

#### Stiffness

The cell was strained by ±0.6% in each of the six Voigt directions, with shears as engineering strains, and its atoms were relaxed each time. x, y and z are the Cartesian axes in which the conventional cell's unit vectors are a = (1.000, 0.000, 0.000), b = (−0.500, 0.866, 0.000), c = (0.000, 0.000, 1.000). Stresses are in GPa, and positive in tension.

| Strain | xx | yy | zz | yz | xz | xy | Energy (meV/atom) | Largest shift (Å) |
| --- | --- | --- | --- | --- | --- | --- | --- | --- |
| +xx | 0.706 | 0.231 | 0.372 | −0.121 | 0.032 | −0.001 | 0.134 | 0.047 |
| −xx | −0.740 | −0.248 | −0.387 | 0.139 | −0.031 | −0.001 | 0.138 | 0.043 |
| +yy | 0.231 | 0.706 | 0.372 | 0.121 | −0.029 | 0.000 | 0.134 | 0.044 |
| −yy | −0.248 | −0.740 | −0.387 | −0.140 | 0.035 | −0.001 | 0.138 | 0.041 |
| +zz | 0.371 | 0.371 | 0.610 | 0.000 | 0.000 | 0.000 | 0.116 | 0.022 |
| −zz | −0.388 | −0.388 | −0.630 | 0.000 | 0.000 | 0.000 | 0.118 | 0.021 |
| +yz | −0.133 | 0.132 | 0.002 | 0.461 | 0.000 | −0.031 | 0.092 | 0.012 |
| −yz | 0.129 | −0.129 | 0.002 | −0.464 | 0.000 | 0.033 | 0.093 | 0.012 |
| +xz | 0.033 | −0.034 | 0.002 | 0.002 | 0.462 | −0.131 | 0.092 | 0.011 |
| −xz | −0.030 | 0.031 | 0.002 | 0.002 | −0.462 | 0.130 | 0.092 | 0.011 |
| +xy | −0.002 | −0.002 | 0.000 | −0.032 | −0.132 | 0.242 | 0.051 | 0.017 |
| −xy | −0.002 | −0.002 | 0.000 | 0.032 | 0.129 | −0.241 | 0.051 | 0.018 |

Each column of the stiffness is the difference between two such stresses over 0.012. So C₁₁ = (0.706 − (−0.740))/0.012 = 120.5 GPa. Making the matrix symmetric and giving it the relaxed structure's symmetry changes no entry by more than 0.1 GPa.

| C (GPa) | xx | yy | zz | yz | xz | xy |
| --- | --- | --- | --- | --- | --- | --- |
| xx | 120.5 | 40.0 | 63.2 | −21.7 | 5.3 | 0.0 |
| yy | 40.0 | 120.5 | 63.2 | 21.7 | −5.3 | 0.0 |
| zz | 63.2 | 63.2 | 103.4 | 0.0 | 0.0 | 0.0 |
| yz | −21.7 | 21.7 | 0.0 | 77.0 | 0.0 | −5.3 |
| xz | 5.3 | −5.3 | 0.0 | 0.0 | 77.0 | −21.7 |
| xy | 0.0 | 0.0 | 0.0 | −5.3 | −21.7 | 40.2 |

Its least eigenvalue is 29.7 GPa, so it resists every strain. Its inverse is the compliance S, and one over the sum of S's upper left nine entries is the static bulk modulus under even pressure, 75.2 GPa.

#### Grüneisen parameters

The force constants were calculated again in each of the twelve strained cells. A mode with eigenvector e and angular frequency ω then has γᵢ = −⟨e|∂D/∂εᵢ|e⟩/(2ω²) = −∂ln ω/∂εᵢ, where D is the dynamical matrix, and its volume parameter is the mean of γ along x, y and z. The optical modes at Γ are these. Each tensor is given the relaxed structure's symmetry, since a supercell can have less. Modes within 0.005 THz share their mean. No separate long-range electric term is added to the phonons, so the splitting of longitudinal from transverse optical modes is missing at Γ and rough near it.

| Mode | THz | Mostly | γ xx | γ yy | γ zz | γ volume |
| --- | --- | --- | --- | --- | --- | --- |
| 4 | 1.05 | O 77% | −13.20 | −13.20 | −16.89 | −14.43 |
| 5 | 1.06 | O 77% | −10.91 | −10.91 | −16.17 | −12.66 |
| 6 | 1.20 | Ag 95% | 5.39 | 5.39 | −1.00 | 3.26 |
| 7 | 1.82 | Ag 70% | 3.31 | 3.31 | −2.05 | 1.52 |
| 8 | 2.94 | O 67% | 0.45 | 0.45 | −1.73 | −0.28 |
| 9 | 3.01 | Ag 98% | 1.20 | 1.20 | −0.35 | 0.69 |
| 10 | 3.01 | Ag 98% | 1.20 | 1.20 | −0.35 | 0.69 |
| 11 | 3.34 | Ag 47% | −0.47 | −0.47 | −2.59 | −1.17 |
| 12 | 3.35 | Ag 48% | −0.55 | −0.55 | −2.63 | −1.24 |
| 13 | 3.79 | O 84% | 9.48 | 9.48 | 6.61 | 8.53 |
| 14 | 3.90 | O 74% | 0.45 | 0.45 | −2.68 | −0.59 |
| 15 | 3.91 | O 74% | 0.37 | 0.37 | −2.36 | −0.54 |
| 16 | 4.64 | O 71% | −0.79 | −0.79 | −1.60 | −1.06 |
| 17 | 5.19 | O 77% | 1.83 | 1.83 | 0.08 | 1.24 |
| 18 | 5.20 | O 77% | 1.81 | 1.81 | 0.01 | 1.21 |
| 19 | 5.96 | O 89% | −0.97 | −0.97 | −2.35 | −1.43 |
| 20 | 6.55 | O 78% | 1.07 | 1.07 | 0.20 | 0.78 |
| 21 | 6.55 | O 78% | 1.01 | 1.01 | 0.04 | 0.69 |
| 22 | 6.91 | O 94% | 0.55 | 0.55 | 0.82 | 0.64 |
| 23 | 6.91 | O 94% | 0.55 | 0.55 | 0.82 | 0.64 |
| 24 | 7.30 | O 78% | −0.42 | −0.42 | −0.85 | −0.57 |
| 25 | 8.65 | O 85% | −0.90 | −0.90 | −0.39 | −0.73 |
| 26 | 8.67 | O 84% | −0.61 | −0.61 | −0.85 | −0.69 |
| 27 | 8.68 | O 83% | −0.61 | −0.61 | −0.85 | −0.69 |
| 28 | 8.98 | O 82% | 0.22 | 0.22 | 0.07 | 0.17 |
| 29 | 8.98 | O 82% | 0.22 | 0.22 | 0.07 | 0.17 |
| 30 | 9.04 | O 75% | 0.41 | 0.41 | 0.59 | 0.47 |
| 31 | 9.60 | O 77% | 0.82 | 0.82 | 0.40 | 0.68 |
| 32 | 9.73 | O 63% | 0.43 | 0.43 | 0.48 | 0.45 |
| 33 | 9.73 | O 63% | 0.43 | 0.43 | 0.48 | 0.45 |
| 34 | 9.83 | O 79% | 0.29 | 0.29 | 0.34 | 0.30 |
| 35 | 10.65 | O 83% | 0.51 | 0.51 | 0.66 | 0.56 |
| 36 | 10.66 | O 83% | 0.51 | 0.51 | 0.66 | 0.56 |
| 37 | 11.63 | O 87% | 0.47 | 0.47 | 0.52 | 0.49 |
| 38 | 11.68 | O 64% | 0.94 | 0.94 | 0.88 | 0.92 |
| 39 | 11.68 | O 64% | 0.94 | 0.94 | 0.88 | 0.92 |
| 40 | 12.17 | O 58% | 0.96 | 0.96 | 0.81 | 0.91 |
| 41 | 13.62 | O 89% | 0.82 | 0.82 | 0.84 | 0.83 |
| 42 | 13.63 | O 89% | 0.80 | 0.80 | 0.83 | 0.81 |
| 43 | 14.35 | O 70% | 0.46 | 0.46 | 0.51 | 0.48 |
| 44 | 14.35 | O 70% | 0.46 | 0.46 | 0.51 | 0.48 |
| 45 | 15.17 | O 72% | 0.23 | 0.23 | 0.28 | 0.25 |
| 46 | 15.18 | O 72% | 0.23 | 0.23 | 0.28 | 0.25 |
| 47 | 15.32 | O 77% | −0.01 | −0.01 | −0.01 | −0.01 |
| 48 | 15.34 | O 82% | 0.29 | 0.29 | 0.32 | 0.30 |
| 49 | 16.94 | O 60% | −0.09 | −0.09 | −0.06 | −0.08 |
| 50 | 17.90 | O 56% | 0.06 | 0.06 | 0.02 | 0.04 |
| 51 | 18.02 | O 57% | −0.03 | −0.03 | 0.01 | −0.01 |
| 52 | 18.03 | O 57% | −0.03 | −0.03 | 0.01 | −0.01 |
| 53 | 18.23 | O 54% | 0.08 | 0.08 | 0.12 | 0.10 |
| 54 | 18.23 | O 54% | 0.08 | 0.08 | 0.12 | 0.10 |
| 55 | 18.76 | O 87% | 0.77 | 0.77 | 0.60 | 0.71 |
| 56 | 18.86 | B 73% | −0.28 | −0.28 | −0.31 | −0.29 |
| 57 | 19.23 | B 61% | −0.14 | −0.14 | −0.19 | −0.16 |
| 58 | 19.24 | B 61% | −0.14 | −0.14 | −0.19 | −0.16 |
| 59 | 19.87 | O 67% | 0.02 | 0.02 | 0.01 | 0.01 |
| 60 | 19.87 | O 67% | 0.02 | 0.02 | 0.01 | 0.01 |
| 61 | 20.14 | B 53% | −0.20 | −0.20 | −0.12 | −0.18 |
| 62 | 20.15 | B 53% | −0.20 | −0.20 | −0.12 | −0.18 |
| 63 | 20.17 | B 72% | −0.26 | −0.26 | −0.29 | −0.27 |
| 64 | 20.64 | O 73% | 0.33 | 0.33 | 0.29 | 0.31 |
| 65 | 20.64 | O 73% | 0.33 | 0.33 | 0.29 | 0.31 |
| 66 | 21.03 | O 84% | 0.35 | 0.35 | 0.27 | 0.32 |
| 67 | 21.03 | O 84% | 0.35 | 0.35 | 0.27 | 0.32 |
| 68 | 21.36 | O 88% | 0.19 | 0.19 | 0.25 | 0.21 |
| 69 | 21.44 | O 87% | 0.34 | 0.34 | 0.23 | 0.31 |
| 70 | 22.19 | O 65% | 0.36 | 0.36 | 0.29 | 0.34 |
| 71 | 22.19 | O 65% | 0.36 | 0.36 | 0.29 | 0.34 |
| 72 | 22.66 | O 52% | 0.46 | 0.46 | 0.29 | 0.40 |
| 73 | 24.52 | O 60% | 0.34 | 0.34 | 0.23 | 0.31 |
| 74 | 24.52 | O 60% | 0.34 | 0.34 | 0.23 | 0.31 |
| 75 | 25.41 | O 69% | 0.10 | 0.10 | 0.09 | 0.09 |
| 76 | 25.41 | O 69% | 0.10 | 0.10 | 0.09 | 0.09 |
| 77 | 25.46 | O 68% | 0.02 | 0.02 | −0.06 | −0.01 |
| 78 | 26.43 | O 60% | 0.43 | 0.43 | 0.35 | 0.40 |
| 79 | 26.43 | O 60% | 0.43 | 0.43 | 0.35 | 0.40 |
| 80 | 26.59 | O 58% | 0.45 | 0.45 | 0.33 | 0.41 |
| 81 | 27.07 | O 76% | 0.25 | 0.25 | 0.44 | 0.31 |
| 82 | 29.10 | B 64% | 0.54 | 0.54 | 0.61 | 0.56 |
| 83 | 29.10 | B 64% | 0.54 | 0.54 | 0.59 | 0.56 |
| 84 | 30.00 | O 59% | 0.34 | 0.34 | 0.41 | 0.37 |
| 85 | 30.55 | B 53% | 0.49 | 0.49 | 0.65 | 0.54 |
| 86 | 30.71 | B 64% | 0.57 | 0.57 | 0.71 | 0.62 |
| 87 | 30.71 | B 64% | 0.57 | 0.57 | 0.71 | 0.62 |
| 88 | 33.38 | B 62% | 0.52 | 0.52 | 0.63 | 0.56 |
| 89 | 33.39 | B 62% | 0.52 | 0.52 | 0.62 | 0.55 |
| 90 | 33.46 | B 71% | 0.58 | 0.58 | 0.64 | 0.60 |
| 91 | 35.06 | B 82% | 0.44 | 0.44 | 0.53 | 0.47 |
| 92 | 35.09 | O 65% | 0.25 | 0.25 | 0.40 | 0.30 |
| 93 | 35.09 | O 65% | 0.25 | 0.25 | 0.40 | 0.30 |
| 94 | 35.70 | B 57% | 0.42 | 0.42 | 0.59 | 0.48 |
| 95 | 36.95 | B 82% | 0.51 | 0.51 | 0.51 | 0.51 |
| 96 | 36.95 | B 82% | 0.51 | 0.51 | 0.51 | 0.51 |
| 97 | 40.55 | B 75% | 0.27 | 0.27 | 0.35 | 0.30 |
| 98 | 41.01 | B 66% | 0.29 | 0.29 | 0.42 | 0.33 |
| 99 | 41.02 | B 66% | 0.29 | 0.29 | 0.42 | 0.33 |
| 100 | 41.40 | B 72% | 0.15 | 0.15 | 0.39 | 0.23 |
| 101 | 41.40 | B 72% | 0.15 | 0.15 | 0.39 | 0.23 |
| 102 | 42.78 | B 68% | 0.35 | 0.35 | 0.56 | 0.42 |
| 103 | 43.38 | B 68% | 0.37 | 0.37 | 0.53 | 0.43 |
| 104 | 43.39 | B 68% | 0.38 | 0.38 | 0.53 | 0.43 |
| 105 | 43.86 | B 55% | 0.48 | 0.48 | 0.75 | 0.57 |
| 106 | 44.48 | B 52% | 0.69 | 0.69 | 1.05 | 0.81 |
| 107 | 44.48 | B 52% | 0.69 | 0.69 | 1.05 | 0.81 |
| 108 | 44.59 | B 63% | 0.32 | 0.32 | 0.50 | 0.38 |

Over the whole mesh, with the branches numbered by frequency at each wave vector:

| Branch | Range (THz) | Mean γ | Its standard deviation | Heat capacity at 300 K (k) | Mostly |
| --- | --- | --- | --- | --- | --- |
| 1 | 0.12i to 1.52 | −5.84 | 18.35 | 0.993 | Ag 62% |
| 2 | 0.43 to 1.74 | −0.80 | 2.38 | 0.996 | Ag 75% |
| 3 | 0.76 to 2.22 | −0.23 | 1.12 | 0.994 | Ag 56% |
| 4 | 1.07 to 2.38 | −1.19 | 1.38 | 0.992 | O 55% |
| 5 | 1.14 to 2.64 | −0.52 | 1.30 | 0.990 | O 50% |
| 6 | 1.30 to 2.77 | −0.21 | 1.13 | 0.988 | O 48% |
| 7 | 1.90 to 2.83 | 0.40 | 0.81 | 0.986 | Ag 44% |
| 8 | 2.59 to 2.97 | 0.47 | 0.34 | 0.983 | Ag 63% |
| 9 | 2.81 to 3.14 | 0.32 | 0.43 | 0.981 | Ag 59% |
| 10 | 2.99 to 3.39 | 0.43 | 0.50 | 0.980 | Ag 53% |
| 11 | 3.05 to 3.57 | 0.30 | 0.70 | 0.978 | O 49% |
| 12 | 3.14 to 3.76 | 0.47 | 0.97 | 0.974 | O 61% |
| 13 | 3.63 to 4.05 | 0.24 | 1.02 | 0.970 | O 74% |
| 14 | 3.77 to 4.30 | −0.20 | 0.76 | 0.967 | O 75% |
| 15 | 3.91 to 4.41 | 0.33 | 1.12 | 0.964 | O 71% |
| 16 | 4.00 to 4.86 | −0.46 | 0.78 | 0.959 | O 76% |
| 17 | 4.71 to 5.62 | 0.86 | 0.27 | 0.944 | O 78% |
| 18 | 5.13 to 6.02 | 1.10 | 0.32 | 0.935 | O 81% |
| 19 | 5.48 to 6.26 | 0.93 | 0.46 | 0.927 | O 81% |
| 20 | 6.00 to 6.73 | 0.69 | 0.33 | 0.919 | O 83% |
| 21 | 6.13 to 6.78 | 0.74 | 0.30 | 0.914 | O 86% |
| 22 | 6.55 to 7.28 | 0.21 | 0.35 | 0.905 | O 86% |
| 23 | 6.95 to 7.62 | 0.04 | 0.30 | 0.894 | O 82% |
| 24 | 7.29 to 7.87 | −0.31 | 0.29 | 0.884 | O 82% |
| 25 | 7.75 to 8.60 | −0.19 | 0.20 | 0.872 | O 81% |
| 26 | 8.10 to 8.67 | −0.39 | 0.17 | 0.862 | O 80% |
| 27 | 8.15 to 8.70 | −0.42 | 0.28 | 0.858 | O 82% |
| 28 | 8.61 to 8.95 | −0.16 | 0.23 | 0.851 | O 85% |
| 29 | 8.81 to 8.98 | −0.01 | 0.14 | 0.847 | O 86% |
| 30 | 8.94 to 9.36 | 0.21 | 0.13 | 0.837 | O 82% |
| 31 | 9.21 to 9.61 | 0.25 | 0.15 | 0.831 | O 75% |
| 32 | 9.52 to 9.74 | 0.55 | 0.07 | 0.824 | O 64% |
| 33 | 9.58 to 9.82 | 0.53 | 0.07 | 0.821 | O 68% |
| 34 | 9.68 to 10.05 | 0.56 | 0.07 | 0.818 | O 73% |
| 35 | 9.78 to 10.54 | 0.63 | 0.06 | 0.806 | O 81% |
| 36 | 10.29 to 10.94 | 0.62 | 0.07 | 0.790 | O 77% |
| 37 | 11.07 to 11.52 | 0.69 | 0.06 | 0.767 | O 84% |
| 38 | 11.63 to 12.29 | 0.77 | 0.05 | 0.746 | O 68% |
| 39 | 11.80 to 12.39 | 0.77 | 0.05 | 0.737 | O 69% |
| 40 | 12.21 to 12.76 | 0.86 | 0.03 | 0.724 | O 69% |
| 41 | 13.03 to 13.58 | 0.68 | 0.04 | 0.696 | O 86% |
| 42 | 13.10 to 13.63 | 0.72 | 0.04 | 0.690 | O 87% |
| 43 | 14.29 to 14.58 | 0.61 | 0.03 | 0.654 | O 68% |
| 44 | 14.34 to 14.74 | 0.61 | 0.06 | 0.650 | O 67% |
| 45 | 14.98 to 15.39 | 0.25 | 0.02 | 0.628 | O 76% |
| 46 | 15.17 to 15.43 | 0.31 | 0.02 | 0.621 | O 78% |
| 47 | 15.33 to 16.13 | 0.23 | 0.08 | 0.609 | O 77% |
| 48 | 15.39 to 16.26 | 0.13 | 0.08 | 0.604 | O 77% |
| 49 | 16.60 to 16.96 | −0.12 | 0.07 | 0.563 | O 62% |
| 50 | 16.74 to 17.83 | 0.00 | 0.06 | 0.552 | O 65% |
| 51 | 16.95 to 17.90 | 0.07 | 0.05 | 0.540 | O 61% |
| 52 | 17.75 to 18.01 | 0.05 | 0.03 | 0.529 | O 57% |
| 53 | 18.14 to 18.41 | −0.06 | 0.05 | 0.513 | B 52% |
| 54 | 18.19 to 18.48 | −0.01 | 0.05 | 0.510 | B 51% |
| 55 | 18.71 to 19.02 | 0.46 | 0.19 | 0.493 | O 74% |
| 56 | 18.91 to 19.19 | −0.09 | 0.14 | 0.487 | B 58% |
| 57 | 19.06 to 19.30 | −0.10 | 0.13 | 0.480 | B 59% |
| 58 | 19.23 to 19.43 | −0.12 | 0.11 | 0.476 | B 61% |
| 59 | 19.37 to 19.85 | −0.02 | 0.13 | 0.468 | B 55% |
| 60 | 19.47 to 20.00 | −0.07 | 0.12 | 0.463 | B 57% |
| 61 | 19.55 to 20.15 | −0.20 | 0.05 | 0.458 | B 65% |
| 62 | 19.82 to 20.34 | 0.06 | 0.10 | 0.452 | O 62% |
| 63 | 19.92 to 20.41 | 0.05 | 0.10 | 0.448 | O 62% |
| 64 | 20.32 to 21.02 | 0.24 | 0.04 | 0.432 | O 80% |
| 65 | 20.71 to 21.14 | 0.25 | 0.03 | 0.423 | O 73% |
| 66 | 20.98 to 21.20 | 0.26 | 0.03 | 0.418 | O 75% |
| 67 | 21.06 to 21.37 | 0.21 | 0.05 | 0.413 | O 81% |
| 68 | 21.27 to 21.51 | 0.20 | 0.04 | 0.408 | O 84% |
| 69 | 21.44 to 21.64 | 0.20 | 0.04 | 0.404 | O 86% |
| 70 | 22.10 to 22.63 | 0.32 | 0.03 | 0.379 | O 61% |
| 71 | 22.25 to 23.09 | 0.37 | 0.04 | 0.369 | O 57% |
| 72 | 22.64 to 23.92 | 0.26 | 0.06 | 0.353 | O 66% |
| 73 | 23.64 to 24.60 | 0.24 | 0.05 | 0.325 | O 65% |
| 74 | 24.22 to 24.88 | 0.29 | 0.03 | 0.317 | O 61% |
| 75 | 24.29 to 25.44 | 0.23 | 0.10 | 0.308 | O 64% |
| 76 | 25.41 to 25.83 | 0.12 | 0.03 | 0.289 | O 72% |
| 77 | 25.51 to 25.93 | 0.14 | 0.05 | 0.286 | O 75% |
| 78 | 25.73 to 26.45 | 0.27 | 0.05 | 0.278 | O 65% |
| 79 | 26.12 to 26.61 | 0.36 | 0.03 | 0.270 | O 61% |
| 80 | 26.27 to 26.72 | 0.37 | 0.02 | 0.266 | O 62% |
| 81 | 26.65 to 27.17 | 0.41 | 0.02 | 0.257 | O 53% |
| 82 | 29.11 to 29.50 | 0.57 | 0.02 | 0.206 | B 61% |
| 83 | 29.23 to 29.72 | 0.54 | 0.02 | 0.203 | B 58% |
| 84 | 29.67 to 30.29 | 0.60 | 0.05 | 0.194 | B 57% |
| 85 | 29.86 to 31.17 | 0.49 | 0.07 | 0.186 | B 55% |
| 86 | 30.54 to 31.84 | 0.55 | 0.04 | 0.174 | B 61% |
| 87 | 30.80 to 32.04 | 0.46 | 0.04 | 0.166 | B 53% |
| 88 | 31.87 to 33.50 | 0.49 | 0.03 | 0.149 | B 56% |
| 89 | 32.26 to 33.62 | 0.52 | 0.03 | 0.141 | B 56% |
| 90 | 33.48 to 34.05 | 0.61 | 0.02 | 0.134 | B 67% |
| 91 | 34.41 to 35.16 | 0.45 | 0.05 | 0.119 | B 61% |
| 92 | 34.80 to 35.45 | 0.44 | 0.06 | 0.116 | B 58% |
| 93 | 35.19 to 36.04 | 0.44 | 0.04 | 0.109 | B 61% |
| 94 | 35.75 to 36.83 | 0.44 | 0.04 | 0.103 | B 63% |
| 95 | 36.35 to 37.24 | 0.42 | 0.06 | 0.096 | B 67% |
| 96 | 36.97 to 38.98 | 0.41 | 0.04 | 0.088 | B 74% |
| 97 | 40.30 to 40.94 | 0.30 | 0.02 | 0.064 | B 74% |
| 98 | 40.86 to 41.23 | 0.30 | 0.03 | 0.061 | B 73% |
| 99 | 40.99 to 41.58 | 0.29 | 0.05 | 0.059 | B 71% |
| 100 | 41.40 to 42.27 | 0.30 | 0.04 | 0.056 | B 69% |
| 101 | 41.47 to 42.43 | 0.37 | 0.04 | 0.054 | B 68% |
| 102 | 42.26 to 42.93 | 0.40 | 0.04 | 0.051 | B 67% |
| 103 | 42.83 to 43.34 | 0.40 | 0.04 | 0.048 | B 66% |
| 104 | 43.04 to 43.66 | 0.39 | 0.04 | 0.047 | B 66% |
| 105 | 43.32 to 44.20 | 0.33 | 0.05 | 0.045 | B 65% |
| 106 | 44.49 to 44.88 | 0.76 | 0.05 | 0.040 | B 54% |
| 107 | 44.56 to 45.03 | 0.73 | 0.09 | 0.040 | B 55% |
| 108 | 44.59 to 45.86 | 0.80 | 0.04 | 0.037 | B 54% |

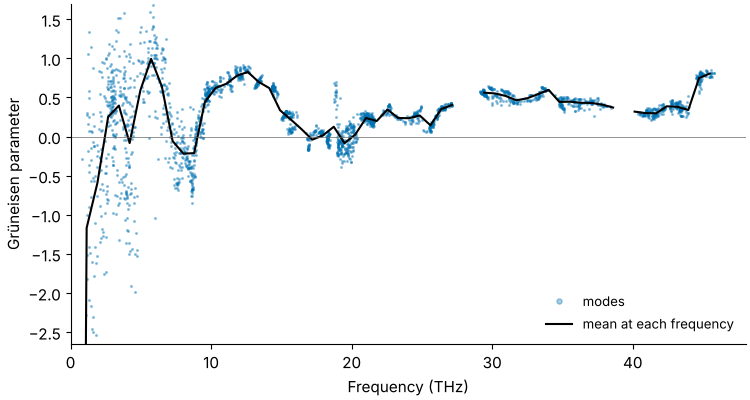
The volume Grüneisen parameters of 2,500 modes of S1 picked at random from the mesh, of which 32 lie outside the plot. A positive one softens as the crystal swells. Modes with a negative one hold 27.9% of the heat capacity at 300 K.

#### Expansion to first order

Warming at a fixed cell builds up a thermal pressure, positive in compression, whose slope with temperature is Σ c·γᵢ/V over the modes, where c is a mode's heat capacity. Letting the cell yield turns that into α = S·Σ c·γ/V. At 300 K, Cv = 1.5991 k per atom and V = 10.052 Å³ per atom, so Cv/V = 2.1965 MPa/K.

| Direction | γ, weighted by heat capacity | Thermal pressure's slope (MPa/K) | α (10⁻⁶/K) |
| --- | --- | --- | --- |
| xx | 0.309 | 0.679 | 12.50 |
| yy | 0.309 | 0.679 | 12.50 |
| zz | −0.268 | −0.588 | −20.99 |
| yz | 0.000 | 0.000 | 0.00 |
| xz | 0.000 | 0.000 | 0.00 |
| xy | 0.000 | 0.000 | 0.00 |

The first three add up to a volume coefficient of 4.0×10⁻⁶/K, and the shears are engineering strains. The tensor's principal values are −21.0, 12.5, 12.5×10⁻⁶/K. Zero-point motion alone swells the static cell by 0.88% in volume. The heat capacity at constant pressure adds T·V·α·C·α, which is 0.0064 k per atom at 300 K.

| T (K) | γ = αBV/Cv | α along a (10⁻⁶/K) | along b | along c | α volume | Volume over the static one (%) | Cp (J/(K mol of atoms)) |
| --- | --- | --- | --- | --- | --- | --- | --- |
| 30 | −1.363 | 2.42 | 2.42 | −8.08 | −3.25 | 0.875 | 1.085 |
| 40 | −0.846 | 3.66 | 3.66 | −10.49 | −3.16 | 0.872 | 1.704 |
| 50 | −0.581 | 4.81 | 4.81 | −12.54 | −2.93 | 0.868 | 2.294 |
| 75 | −0.266 | 7.00 | 7.00 | −16.14 | −2.13 | 0.862 | 3.657 |
| 100 | −0.119 | 8.46 | 8.46 | −18.20 | −1.29 | 0.858 | 4.931 |
| 125 | −0.034 | 9.46 | 9.46 | −19.39 | −0.46 | 0.856 | 6.145 |
| 150 | 0.019 | 10.21 | 10.21 | −20.11 | 0.31 | 0.855 | 7.317 |
| 200 | 0.081 | 11.25 | 11.25 | −20.81 | 1.69 | 0.861 | 9.539 |
| 250 | 0.115 | 11.97 | 11.97 | −21.02 | 2.91 | 0.872 | 11.561 |
| 300 | 0.138 | 12.50 | 12.50 | −20.99 | 4.02 | 0.890 | 13.349 |
| 350 | 0.154 | 12.92 | 12.92 | −20.81 | 5.03 | 0.912 | 14.903 |
| 400 | 0.167 | 13.25 | 13.25 | −20.57 | 5.93 | 0.940 | 16.237 |
| 450 | 0.177 | 13.52 | 13.52 | −20.30 | 6.73 | 0.971 | 17.375 |
| 500 | 0.185 | 13.73 | 13.73 | −20.03 | 7.43 | 1.007 | 18.342 |
| 600 | 0.197 | 14.06 | 14.06 | −19.55 | 8.56 | 1.087 | 19.863 |
| 700 | 0.205 | 14.28 | 14.28 | −19.15 | 9.40 | 1.177 | 20.971 |
| 800 | 0.211 | 14.44 | 14.44 | −18.84 | 10.04 | 1.274 | 21.793 |
| 900 | 0.215 | 14.56 | 14.56 | −18.59 | 10.52 | 1.377 | 22.414 |
| 1000 | 0.218 | 14.64 | 14.64 | −18.40 | 10.89 | 1.484 | 22.893 |

Under 30 K the mesh is too coarse for the few modes that count.

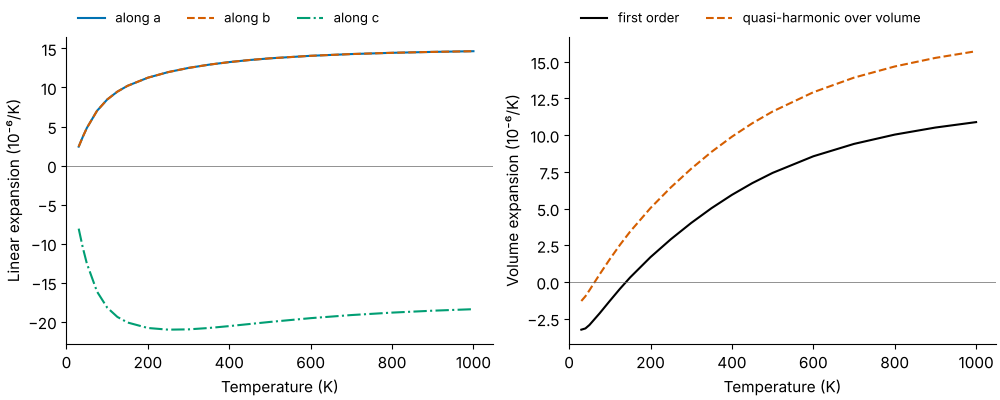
The coefficients of thermal expansion of S1, along the conventional cell's axes to first order (left) and of its volume (right). The quasi-harmonic curve ends where its least free energy leaves the volumes in the fit, or at 1,000 K.

#### The quasi-harmonic approximation over volume

At each of these volumes the cell's shape and the atoms were relaxed in the static potential, and the phonons were calculated again. Energies are in meV per atom, the static one being measured from the static minimum.

| Change (%) | Volume (Å³/atom) | Static energy | Static pressure (GPa) | Lowest mode (THz) | Mean (THz) | Phonons' free energy at 0 K | 300 K | 600 K | 900 K | In the fit |
| --- | --- | --- | --- | --- | --- | --- | --- | --- | --- | --- |
| −3.5 | 9.700 | 3.15 | 2.994 | 0.79i | 19.626 | 121.75 | 102.77 | 43.66 | −46.21 | no |
| −2.0 | 9.851 | 0.99 | 1.617 | 0.59i | 19.518 | 121.08 | 101.86 | 42.23 | −48.26 | yes |
| −1.0 | 9.951 | 0.24 | 0.779 | 0.42i | 19.447 | 120.64 | 101.40 | 41.66 | −49.02 | yes |
| 0.0 | 10.052 | 0.00 | 0.000 | 0.11i | 19.380 | 120.22 | 100.91 | 40.98 | −49.94 | yes |
| 1.0 | 10.152 | 0.23 | −0.724 | 0.21 | 19.314 | 119.81 | 100.48 | 40.42 | −50.67 | yes |
| 2.0 | 10.253 | 0.90 | −1.395 | 0.21 | 19.249 | 119.41 | 100.04 | 39.85 | −51.41 | yes |
| 3.5 | 10.403 | 2.65 | −2.316 | 0.26 | 19.156 | 118.84 | 99.40 | 39.02 | −52.49 | yes |
| 5.0 | 10.554 | 5.23 | −3.160 | 0.28 | 19.064 | 118.26 | 98.71 | 38.08 | −53.73 | yes |
| 7.0 | 10.755 | 10.48 | −5.298 | 0.30 | 18.854 | 116.96 | 97.58 | 36.97 | −54.98 | no |
| 9.5 | 11.007 | 20.87 | −7.906 | 0.33 | 18.573 | 115.22 | 95.86 | 35.03 | −57.34 | no |

Modes that are imaginary or under 0.1 THz are left out of the sums, and take their entropy with them. So the fit uses the longest run of volumes round the static one in which a real lowest mode keeps a third of its frequency, the share that is left out changes by under 0.05%, the cell relaxed, and the results lie on smooth curves.

The static energy is fitted by a third-order Birch–Murnaghan curve, which gives the calculated pressures within 0.02 GPa, and the phonons' free energy by a parabola, which misses it at 300 K by at most 0.024 meV per atom. Their sum F is least at the equilibrium volume. There B = V·∂²F/∂V², α = (∂s/∂V)/B with s the entropy, and Cp = Cv + T·V·B·α².

| T (K) | Volume (Å³/atom) | B (GPa) | α volume (10⁻⁶/K) | The same to first order | Cp (J/(K mol of atoms)) |
| --- | --- | --- | --- | --- | --- |
| 0 | 10.1416 | 72.6 | 0.0 | 0.0 | 0.000 |
| 50 | 10.1413 | 72.4 | −0.6 | −2.9 | 2.298 |
| 75 | 10.1413 | 72.3 | 0.5 | −2.1 | 3.662 |
| 100 | 10.1414 | 72.2 | 1.6 | −1.3 | 4.934 |
| 125 | 10.1420 | 72.2 | 2.5 | −0.5 | 6.146 |
| 150 | 10.1427 | 72.1 | 3.4 | 0.3 | 7.315 |
| 200 | 10.1449 | 71.9 | 5.0 | 1.7 | 9.532 |
| 250 | 10.1478 | 71.7 | 6.4 | 2.9 | 11.548 |
| 300 | 10.1515 | 71.5 | 7.7 | 4.0 | 13.333 |
| 350 | 10.1557 | 71.2 | 8.9 | 5.0 | 14.882 |
| 400 | 10.1604 | 71.0 | 9.9 | 5.9 | 16.212 |
| 450 | 10.1657 | 70.8 | 10.8 | 6.7 | 17.346 |
| 500 | 10.1713 | 70.6 | 11.6 | 7.4 | 18.308 |
| 600 | 10.1838 | 70.1 | 12.9 | 8.6 | 19.820 |
| 700 | 10.1975 | 69.7 | 13.9 | 9.4 | 20.919 |
| 800 | 10.2121 | 69.2 | 14.7 | 10.0 | 21.730 |
| 900 | 10.2274 | 68.8 | 15.3 | 10.5 | 22.341 |
| 1000 | 10.2435 | 68.4 | 15.7 | 10.9 | 22.811 |

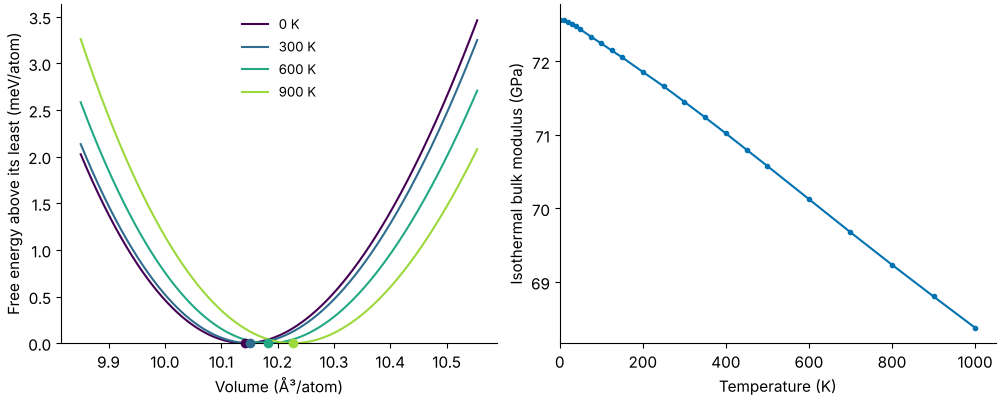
The fitted quasi-harmonic free energy of S1 against volume, each curve measured from its own lowest value, with a dot on each minimum that lies inside the range (left). The bulk modulus is the curvature at the minimum (right).

#### Error bars

The first-order calculation was repeated with a supercell of 1800 atoms, a mesh of 8×4×4 and strains of ±1.0%. Its lowest mode is 0.09i THz. At 300 K the two runs give the following.

| Run | α along a (10⁻⁶/K) | along b | along c | α volume | γ = αBV/Cv | Static B (GPa) | Cp (J/(K mol of atoms)) | Entropy (J/(K mol of atoms)) |
| --- | --- | --- | --- | --- | --- | --- | --- | --- |
| Main | 12.50 | 12.50 | −20.99 | 4.02 | 0.14 | 75.17 | 13.35 | 13.21 |
| Repeated | 12.35 | 12.35 | −21.79 | 2.90 | 0.10 | 75.30 | 13.35 | 13.20 |

The fit over volume was repeated without an outer volume.

| Fit | B (GPa) | α volume (10⁻⁶/K) |
| --- | --- | --- |
| All volumes | 71.45 | 7.71 |
| Without the smallest | 71.24 | 7.74 |
| Without the largest | 72.43 | 7.32 |

The potential was tested against r²SCAN+rVV10 (with parallel spins, and U = 1.60 eV on Mn, from the calculation of U) in a cell of 36 atoms of S1, at rest and with every atom moved at random by about 0.06 Å along each axis, one way and then the opposite way. The part of the forces that changes sign is harmonic, and the part that keeps its sign is anharmonic.

| Part | DFT's rms force (eV/Å) | The potential's over DFT's, by least squares | Rms miss |
| --- | --- | --- | --- |
| Harmonic | 2.0848 | 1.04 | 5% |
| Anharmonic | 0.6908 | 1.04 | 6% |

Scaling each set of constants to match DFT gives a further row. The expansion goes as the cubic constants over the square of the harmonic ones, γ as their plain ratio, B as the harmonic ones, and the entropy as −1.5R times their logarithm.

| Value | Source | Arithmetic | Change |
| --- | --- | --- | --- |
| Volume expansion, first order (10⁻⁶/K) | supercell, mesh and strain | 2.90 − 4.02 | −1.12 |
| Volume expansion, first order (10⁻⁶/K) | the two theories | 7.71 − 4.02 | 3.69 |
| Volume expansion, first order (10⁻⁶/K) | the potential against DFT | 4.02 × (1.04²/1.04 − 1) | 0.16 |
| Volume expansion, quasi-harmonic over volume (10⁻⁶/K) | the two theories | 4.02 − 7.71 | −3.69 |
| Volume expansion, quasi-harmonic over volume (10⁻⁶/K) | the fit's range | 7.32 − 7.71 | −0.39 |
| Volume expansion, quasi-harmonic over volume (10⁻⁶/K) | the potential against DFT | 7.71 × (1.04²/1.04 − 1) | 0.31 |
| Grüneisen parameter, αBV/Cv | supercell, mesh and strain | 0.10 − 0.14 | −0.04 |
| Grüneisen parameter, αBV/Cv | the two theories | 3.69 × 0.0342, which is BV/Cv in 10⁶ K | 0.13 |
| Grüneisen parameter, αBV/Cv | the potential against DFT | 0.14 × (1.04/1.04 − 1) | 0.00 |
| Cp (J/(K mol of atoms)) | supercell, mesh and strain | 13.35 − 13.35 | 0.00 |
| Cp (J/(K mol of atoms)) | the expansion's bar | 2 × 3.86/45.99 × 0.05, which is Cp − Cv; 45.99 is the sum of the principal expansions without their signs | 0.01 |
| Vibrational entropy (J/(K mol of atoms)) | supercell, mesh and strain | 13.20 − 13.21 | −0.01 |
| Vibrational entropy (J/(K mol of atoms)) | the potential against DFT | 1.5R × ln 1.04 | 0.49 |
| Static bulk modulus (GPa) | supercell, mesh and strain | 75.30 − 75.17 | 0.13 |
| Static bulk modulus (GPa) | the potential against DFT | 75.17 × (1/1.04 − 1) | −2.89 |
| Bulk modulus, quasi-harmonic over volume (GPa) | the fit's range | 72.43 − 71.45 | 0.98 |
| Bulk modulus, quasi-harmonic over volume (GPa) | the potential against DFT | 71.45 × (1/1.04 − 1) | −2.75 |

A value's bar is the root of the sum of the squares of its changes, and at least one in the last place that is printed.

### The polymorph's values

| At 300 K | Value | Error bar | The bar covers |
| --- | --- | --- | --- |
| Volume expansion, first order (10⁻⁶/K) | 4.0 | ±3.9 | supercell, mesh and strain; the two theories; the potential against DFT |
| Volume expansion, quasi-harmonic over volume (10⁻⁶/K) | 7.7 | ±3.7 | the two theories; the fit's range; the potential against DFT |
| Grüneisen parameter, αBV/Cv | 0.14 | ±0.14 | supercell, mesh and strain; the two theories; the potential against DFT |
| Cp (J/(K mol of atoms)) | 13.35 | ±0.01 | supercell, mesh and strain; the expansion's bar |
| Vibrational entropy (J/(K mol of atoms)) | 13.21 | ±0.49 | supercell, mesh and strain; the potential against DFT |
| Static bulk modulus (GPa) | 75.2 | ±2.9 | supercell, mesh and strain; the potential against DFT |
| Bulk modulus, quasi-harmonic over volume (GPa) | 71.5 | ±2.9 | the fit's range; the potential against DFT |
| Cp (J/(g K)) | 0.653 | ±0.001 | supercell, mesh and strain; the expansion's bar |
| Debye temperature of the hot limit, from the mean square frequency (K) | 1436 | not calculated | nothing |

The linear expansion of S1 at 300 K, to first order and in 10⁻⁶/K, is:

| Run | Along a | Along b | Along c | Least principal value | Middle | Greatest |
| --- | --- | --- | --- | --- | --- | --- |
| Main | 12.5 | 12.5 | −21.0 | −21.0 | 12.5 | 12.5 |
| Repeated with other settings | 12.3 | 12.3 | −21.8 | −21.8 | 12.3 | 12.3 |

As a test, six supercells were drawn from the harmonic phonons' own distribution of displacements, with zero-point motion. This is the rms force that the harmonic constants miss in them, as a share of the whole, at the first of 100, 300 and 600 K where it passes 40%. The test's supercell is smaller than the phonons', and has harmonic constants of its own. A large share need not shift an element's mean frequency much.

| T (K) | All atoms of S1 | B | O | Mn | Ag |
| --- | --- | --- | --- | --- | --- |
| 600 | 31% | 28% | 33% | 28% | 50% |

No bar covers anharmonicity beyond the quasi-harmonic level or the functional's error. The test against DFT enters only as overall ratios of the forces in a fixed cell, and strains nothing, so the potential's error can be far over these bars, most of all in the bulk modulus. Even at 100 K the two routes give −1.3 and 1.6 × 10⁻⁶/K for S1, so their difference may be partly numerical. With the force constants interpolated between the supercell's own wave vectors, S1 has imaginary modes down to 0.30i THz, which are left out of any sum that meets them. At q = (0, 1/2, 0) in the conventional cell's reciprocal axes, interpolation gives 0.21i THz, and a supercell that holds that wave vector gives 0.22i THz. So the potential has a weak instability there, and values that hang on the lowest modes are unsure. The potential has no spins, so magnetic order, its heat capacity and its coupling to the lattice are left out. For Ag in S1 50% of the rms force isn't harmonic at 600 K, so that element's motion is rough from there. No separate long-range electric term is added to the phonons, so the splitting of longitudinal from transverse optical modes is missing at Γ and rough near it. Values above room temperature assume that the phase survives.

## Optical properties of MnAg2B12O21 in polymorph S1

It is one ordered structure, in space group P-3.

#### Set-up

The cell has 36 atoms, and these vectors in Å, which fix the axes x, y and z and all fractional coordinates: a₁ = (0.0000, 0.0000, 4.7570); a₂ = (9.3595, 0.0000, 0.0000); a₃ = (-4.6797, 8.1055, 0.0000). The ground state is that of r²SCAN+rVV10 in VASP, at 600 eV on a 4×2×2 mesh, with 215 valence electrons. A Hubbard U − J of 1.6 eV on the d shell of Mn is added, as calculated in VASP for this composition, chosen within the range tried to match HSE06's moment, and the structure is kept as it was relaxed, without a U and with the relaxation's own spins. The spins are parallel, as in the relaxation, which need not be the lowest order.

```
       N       E                     dE             d eps       ncg     rms          rms(c)
DAV:   1     0.383057831627E+04    0.38306E+04   -0.11704E+05  4424   0.190E+03
DAV:   2     0.145024324675E+03   -0.36856E+04   -0.34230E+04  5024   0.100E+03
DAV:   3    -0.420262848153E+03   -0.56529E+03   -0.54031E+03  6392   0.374E+02
DAV:   4    -0.459131860767E+03   -0.38869E+02   -0.38003E+02  6696   0.116E+02
DAV:   5    -0.461209749022E+03   -0.20779E+01   -0.20290E+01  5896   0.217E+01
DAV:   6    -0.461443565455E+03   -0.23382E+00   -0.23087E+00  6632   0.920E+00    0.375E+01
DAV:   7    -0.352299115781E+03    0.10914E+03   -0.53183E+01  5920   0.588E+01    0.269E+01
DAV:   8    -0.347565376772E+03    0.47337E+01   -0.24392E+01  6544   0.256E+01    0.161E+01
DAV:   9    -0.343859414474E+03    0.37060E+01   -0.11644E+01  6496   0.351E+01    0.959E+00
DAV:  10    -0.343829219420E+03    0.30195E-01   -0.15423E+00  6376   0.150E+01    0.649E+00
DAV:  11    -0.343727161600E+03    0.10206E+00   -0.19388E+00  6296   0.152E+01    0.295E+00
DAV:  12    -0.343787765167E+03   -0.60604E-01   -0.25029E-01  6264   0.367E+00    0.146E+00
DAV:  13    -0.343804007064E+03   -0.16242E-01   -0.10865E-01  6464   0.414E+00    0.503E-01
DAV:  14    -0.343803946005E+03    0.61058E-04   -0.13192E-02  6424   0.145E+00    0.250E-01
DAV:  15    -0.343805217520E+03   -0.12715E-02   -0.51738E-03  6208   0.739E-01    0.130E-01
DAV:  16    -0.343805290942E+03   -0.73422E-04   -0.95161E-04  6328   0.330E-01    0.741E-02
DAV:  17    -0.343805289570E+03    0.13723E-05   -0.60822E-04  6272   0.330E-01    0.313E-02
DAV:  18    -0.343805323071E+03   -0.33501E-04   -0.12279E-04  4856   0.611E-02    0.199E-02
DAV:  19    -0.343805330966E+03   -0.78952E-05   -0.14302E-05  2952   0.505E-02
   1 F= -.34380533E+03 E0= -.34380533E+03  d E =-.135817E-57  mag=     2.9997
```

Its density was then held while many empty bands were found on other meshes. ε₂ is the sum of the squared dipoles of all the vertical transitions at each energy, integrated by tetrahedra, and ε₁ follows from it by the Kramers–Kronig relation. This treats electrons and holes as independent, so it has no excitons, no local fields and no transitions that need a phonon. These are the optical run's main settings.

```
ENCUT = 600
NBANDS = 223
ISMEAR = -5
SIGMA = 0.03
ISPIN = 2
LDAU = True
LDAUL = -1 -1 2 -1
LDAUU = 0.0 0.0 1.6 0.0
METAGGA = R2SCAN
LUSE_VDW = True
BPARAM = 11.95
CPARAM = 0.0093
ICHARG = 11
LOPTICS = True
OMEGAMAX = 120
NEDOS = 12001
CSHIFT = 1e-06
```

#### Convergence

On the 4×3×3 mesh VASP's real part begins with the static tensor:

```
  frequency dependent      REAL DIELECTRIC FUNCTION (independent particle, no local field effects) density-density
     E(ev)        X           Y           Z          XY          YZ          ZX
    0.000000    3.983312    3.983312    2.778073   -0.000000   -0.000000   -0.000000
```

On the 6×4×4 mesh VASP's real part begins with the static tensor:

```
  frequency dependent      REAL DIELECTRIC FUNCTION (independent particle, no local field effects) density-density
     E(ev)        X           Y           Z          XY          YZ          ZX
    0.000000    4.010257    4.010257    2.783457    0.000000    0.000000   -0.000000
```

| Mesh | Distinct points | Bands | Complete to (eV) | Least direct gap (eV) | ε₁(0) along x | Along y | Along z | Mean |
| --- | --- | --- | --- | --- | --- | --- | --- | --- |
| 4×3×3 | 11 | 224 | 24.92 | 0.807 | 3.983 | 3.983 | 2.778 | 3.582 |
| 6×4×4 | 20 | 224 | 24.89 | 0.815 | 4.010 | 4.010 | 2.784 | 3.601 |

A run is complete up to its top band's lowest level, measured from the valence top. VASP rounds the number of bands up to suit its processors, so two meshes can have unlike numbers. The finer mesh is the one used from here on. As a check, the static limit was also summed directly from the dipoles at the mesh's points, as ε = 1 + (8π e²/V) Σ w r²/ΔE, where r² is the squared dipole as a mean over x, y and z, with e² = 14.400 eV Å, V = 360.88 Å³ and w each point's weight with its spins. That gives 3.588, against 3.601 from VASP. Up to 22 eV, where both runs are complete, this sum is 3.428 on the coarser mesh and 3.428 on the finer. The table shows how this sum and the oscillator strengths build up with the transitions' energy.

| Up to (eV) | ε₁(0) so far | Electrons' worth of strength |
| --- | --- | --- |
| 1 | 1.253 | 0.06 |
| 2 | 1.414 | 0.11 |
| 3 | 1.667 | 0.48 |
| 4 | 1.797 | 0.90 |
| 5 | 1.934 | 1.62 |
| 6 | 1.986 | 2.02 |
| 7 | 2.048 | 2.70 |
| 8 | 2.124 | 3.84 |
| 10 | 2.436 | 10.34 |
| 12 | 2.650 | 17.10 |
| 14 | 2.843 | 25.65 |
| 16 | 3.026 | 36.39 |
| 18 | 3.203 | 49.83 |
| 20 | 3.339 | 62.66 |
| 22 | 3.428 | 72.84 |
| 24 | 3.490 | 81.39 |
| 26 | 3.533 | 88.35 |
| 28 | 3.558 | 92.99 |
| 30 | 3.569 | 95.43 |
| all | 3.588 | 103.45 |

A complete set of bands would give about the cell's 215 electrons, so 112 are missing, all in transitions above 24.89 eV. One electron's strength at the energy ΔE adds (4π e² ħ²/mV)/ΔE² = 3.82 eV²/ΔE² to the static permittivity. So the permittivity here is too low, by at most 112 × 3.82/24.89² = 0.69, and by less as far as those transitions lie higher.

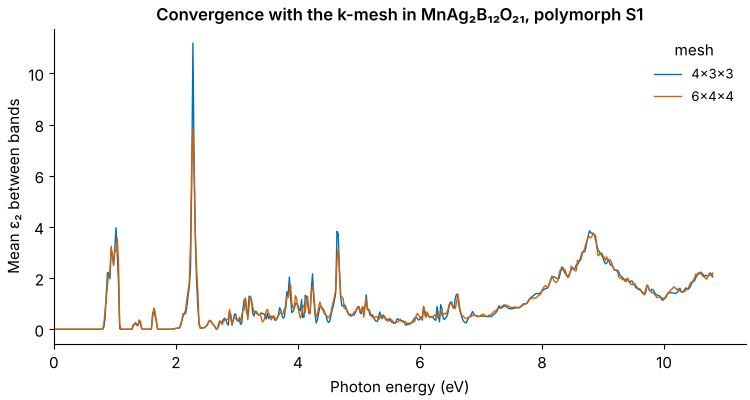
The mean ε₂ of transitions between bands on each k-mesh, as calculated, with no shift and no further smoothing.

#### The gap

The band edges were sought on the finer mesh and in a further run at the held density, at Γ and at the points where the band edges lay without a U. These are VASP's levels in eV round the gap, where the edges and the least direct gap lie.

```
 spin component 1
 k-point     2 :       0.2000    0.3333    0.3333
  band No.  band energies     occupation
    108       2.2566      1.00000
    109       2.4913      1.00000
    110       3.3052      0.00000
    111       3.3052      0.00000
 spin component 1
 k-point     3 :       0.0000    0.0000    0.0000
  band No.  band energies     occupation
    108       2.3353      1.00000
    109       2.3353      1.00000
    110       3.2591      0.00000
    111       3.2591      0.00000
```

So r²SCAN+rVV10+U has the valence top at (0.2, 0.333, 0.333), spin 1 and the conduction bottom at Γ, spin 1, and its gap is 3.2591 − 2.4913 = 0.768 eV. The least direct gap is 0.814 eV, at (0.2, 0.333, 0.333), spin 1.

A semilocal functional tends to make gaps too narrow, so the levels were calculated again in the hybrid HSE06, with no U. A gap needs fewer k-points than a spectrum does. It was run at 500 eV on a 3×2×2 mesh, with the points where the band edges lay without a U added at no weight where the mesh lacks them. r²SCAN+U was run first with the same settings and no rVV10, to give the starting orbitals and a gap to compare with.

```
 spin component 1
 k-point     1 :       0.0000    0.0000    0.0000
  band No.  band energies     occupation
    108       2.3402      1.00000
    109       2.3402      1.00000
    110       3.2669      0.00000
    111       3.2669      0.00000
 k-point     2 :       0.3333    0.0000    0.0000
  band No.  band energies     occupation
    108       2.3740      1.00000
    109       2.3740      1.00000
    110       3.3113      0.00000
    111       3.3113      0.00000
 k-point     3 :       0.0000    0.5000    0.0000
  band No.  band energies     occupation
    108       2.3649      1.00000
    109       2.3799      1.00000
    110       3.2977      0.00000
    111       3.3130      0.00000
 k-point     4 :       0.3333    0.5000    0.0000
  band No.  band energies     occupation
    108       2.3508      1.00000
    109       2.4490      1.00000
    110       3.2932      0.00000
    111       3.3141      0.00000
 k-point     5 :       0.2000    0.3333    0.3333
  band No.  band energies     occupation
    108       2.2616      1.00000
    109       2.4962      1.00000
    110       3.3121      0.00000
    111       3.3121      0.00000
 spin component 2
 k-point     1 :       0.0000    0.0000    0.0000
  band No.  band energies     occupation
    105       2.3245      1.00000
    106       2.3245      1.00000
    107       4.3572      0.00000
    108       4.5367      0.00000
 k-point     2 :       0.3333    0.0000    0.0000
  band No.  band energies     occupation
    105       2.3560      1.00000
    106       2.3560      1.00000
    107       4.4661      0.00000
    108       4.5477      0.00000
 k-point     3 :       0.0000    0.5000    0.0000
  band No.  band energies     occupation
    105       2.3509      1.00000
    106       2.3754      1.00000
    107       4.3727      0.00000
    108       4.5343      0.00000
 k-point     4 :       0.3333    0.5000    0.0000
  band No.  band energies     occupation
    105       2.3348      1.00000
    106       2.4340      1.00000
    107       4.4741      0.00000
    108       4.5383      0.00000
 k-point     5 :       0.2000    0.3333    0.3333
  band No.  band energies     occupation
    105       2.2543      1.00000
    106       2.4808      1.00000
    107       4.4237      0.00000
    108       4.5410      0.00000
```

Its gap is 3.2669 − 2.4962 = 0.771 eV, and its least direct gap among these few points 0.816 eV. The hybrid then took these settings and cycles.

```
ENCUT = 500
NBANDS = 128
ISPIN = 2
GGA = PE
LHFCALC = True
HFSCREEN = 0.20787
PRECFOCK = Fast
```

```
       N       E                     dE             d eps       ncg     rms          rms(c)
DAV:   1    -0.328406349767E+03   -0.32841E+03   -0.30153E+00  3728   0.147E+01    0.168E+00
DAV:   2    -0.328392403986E+03    0.13946E-01   -0.19595E-01  4144   0.713E+00    0.102E+00
DAV:   3    -0.328384323036E+03    0.80809E-02   -0.41263E-02  4768   0.315E+00    0.686E-01
DAV:   4    -0.328380494204E+03    0.38288E-02   -0.16001E-02  4720   0.118E+00    0.380E-01
DAV:   5    -0.328380004743E+03    0.48946E-03   -0.53400E-03  4624   0.767E-01    0.234E-01
DAV:   6    -0.328379822693E+03    0.18205E-03   -0.42353E-04  1792   0.250E-01    0.173E-01
DAV:   7    -0.328379624046E+03    0.19865E-03   -0.29271E-04  1888   0.252E-01
   1 F= -.32837962E+03 E0= -.32837962E+03  d E =-.204241E-26  mag=     3.0000
```

These are its levels at every point that was run.

```
 spin component 1
 k-point     1 :       0.0000    0.0000    0.0000
  band No.  band energies     occupation
    108       1.2890      1.00000
    109       1.2890      1.00000
    110       3.4846      0.00000
    111       3.4846      0.00000
 k-point     2 :       0.3333    0.0000    0.0000
  band No.  band energies     occupation
    108       1.3272      1.00000
    109       1.3272      1.00000
    110       3.5316      0.00000
    111       3.5316      0.00000
 k-point     3 :       0.0000    0.5000    0.0000
  band No.  band energies     occupation
    108       1.3176      1.00000
    109       1.3404      1.00000
    110       3.5128      0.00000
    111       3.5305      0.00000
 k-point     4 :       0.3333    0.5000    0.0000
  band No.  band energies     occupation
    108       1.2950      1.00000
    109       1.4135      1.00000
    110       3.5201      0.00000
    111       3.5344      0.00000
 k-point     5 :       0.2000    0.3333    0.3333
  band No.  band energies     occupation
    108       1.2004      1.00000
    109       1.4680      1.00000
    110       3.5297      0.00000
    111       3.5297      0.00000
 spin component 2
 k-point     1 :       0.0000    0.0000    0.0000
  band No.  band energies     occupation
    105       1.2800      1.00000
    106       1.2800      1.00000
    107       4.5821      0.00000
    108       4.7020      0.00000
 k-point     2 :       0.3333    0.0000    0.0000
  band No.  band energies     occupation
    105       1.3131      1.00000
    106       1.3131      1.00000
    107       4.6982      0.00000
    108       4.7124      0.00000
 k-point     3 :       0.0000    0.5000    0.0000
  band No.  band energies     occupation
    105       1.3092      1.00000
    106       1.3368      1.00000
    107       4.5966      0.00000
    108       4.6994      0.00000
 k-point     4 :       0.3333    0.5000    0.0000
  band No.  band energies     occupation
    105       1.2864      1.00000
    106       1.4033      1.00000
    107       4.7039      0.00000
    108       4.7060      0.00000
 k-point     5 :       0.2000    0.3333    0.3333
  band No.  band energies     occupation
    105       1.1961      1.00000
    106       1.4582      1.00000
    107       4.6498      0.00000
    108       4.7062      0.00000
```

The valence top lies at (0.2, 0.333, 0.333) in spin 1 and the conduction bottom at Γ in spin 1, so the gap is 3.4846 − 1.4680 = 2.017 eV. Among these points the least direct gap is 2.062 eV, at (0.2, 0.333, 0.333). At the same settings the hybrid thus changes the gap by +1.246 eV. Those settings, with no rVV10, a lower cutoff and fewer points, take the gap from r²SCAN+rVV10+U's 0.768 to 0.771 eV, which no error bar here covers. Against the gap of the spectrum's own bands, HSE06's lies 2.0166 − 0.7678 = 1.2488 eV higher. Moving all their empty levels up by that puts their least direct gap at 0.814 + 1.249 = 2.06 eV.

These are the gaps within each spin, from the levels of those two runs.

| Spin | r²SCAN+U (eV) | HSE06 (eV) | Change |
| --- | --- | --- | --- |
| 1 | 0.771 | 2.017 | +1.246 |
| 2 | 1.876 | 3.124 | +1.248 |

For an error bar both were run again on a 2×1×1 mesh. First r²SCAN+U, then HSE06:

```
 spin component 1
 k-point     3 :       0.2000    0.3333    0.3333
  band No.  band energies     occupation
    108       2.2495      1.00000
    109       2.4857      1.00000
    110       3.3229      0.00000
    111       3.3229      0.00000
 spin component 1
 k-point     1 :       0.0000    0.0000    0.0000
  band No.  band energies     occupation
    108       2.3289      1.00000
    109       2.3289      1.00000
    110       3.2776      0.00000
    111       3.2776      0.00000
```

```
 spin component 1
 k-point     3 :       0.2000    0.3333    0.3333
  band No.  band energies     occupation
    108       1.2059      1.00000
    109       1.4760      0.99940
    110       3.5309      0.00000
    111       3.5309      0.00000
 spin component 1
 k-point     1 :       0.0000    0.0000    0.0000
  band No.  band energies     occupation
    108       1.2776      1.00000
    109       1.2776      1.00000
    110       3.5107      0.00000
    111       3.5107      0.00000
```

Here the gaps are 3.2776 − 2.4857 = 0.792 eV and 3.5107 − 1.4760 = 2.035 eV, so the hybrid's change is +1.243 eV. HSE06's gaps on the two meshes differ by |2.0166 − 2.0347| = 0.0181 eV.

Heavy atoms' orbitals make up part of the band edges, so r²SCAN+U was also run with spinors and spin–orbit coupling, self-consistently on a 3×2×2 mesh with the points where the band edges lay without a U added, and with the spins along z. Without the coupling it gave edges that are already printed above. These are the edges with it, where each level holds one electron.

```
 k-point    13 :       0.2000    0.3333    0.3333
  band No.  band energies     occupation
    212       2.3549      1.00000
    213       2.3665      1.00000
    214       2.5366      1.00000
    215       2.5509      1.00000
    216       3.3022      0.00000
    217       3.3303      0.00000
    218       4.4320      0.00000
    219       4.5468      0.00000
 k-point     1 :       0.0000    0.0000    0.0000
  band No.  band energies     occupation
    212       2.3891      1.00000
    213       2.4014      1.00000
    214       2.4451      1.00000
    215       2.4583      1.00000
    216       3.2557      0.00000
    217       3.2861      0.00000
    218       4.3652      0.00000
    219       4.5426      0.00000
```

The gap goes from 3.2669 − 2.4962 = 0.771 eV to 3.2557 − 2.5509 = 0.705 eV, a change of -0.066 eV. Added to HSE06's gap, that gives 1.95 eV. The spectrum below leaves the coupling out.

#### Which transitions are allowed

A transition's oscillator strength along an axis is f = ΔE |r|² / (ħ²/2m), with r the dipole between its two states, read from VASP's file WAVEDER. It is added up over degenerate levels, for one spin. ħ²/2m is 3.810 eV Å². Here and below, physical constants are CODATA's. V1 is the highest filled band and C1 the lowest empty one. Here a transition counts as allowed if f reaches 0.05 along some axis, as forbidden if it stays under 0.001, and as weak in between. These are the lowest at the points of the further run, among those from at most the 11 highest filled bands to at most the 7 lowest empty ones, with r²SCAN+rVV10+U's own energies.

At (0.333, 0.25, 0.25):

| ΔE (eV) | Spin | From | To | r² along x, y, z (Å²) | f along x | f along y | f along z | Kind |
| --- | --- | --- | --- | --- | --- | --- | --- | --- |
| 0.815 | 1 | V1 (Ag d 75% and O p 23%) | C1 (Mn d 50% and O p 47%) | 0.0680, 0.0662, 0.0019 | 0.0146 | 0.0142 | 0.0004 | weak |
| 0.828 | 1 | V1 (Ag d 75% and O p 23%) | C2 (Mn d 49% and O p 47%) | 0.0856, 0.1291, 0.0005 | 0.0186 | 0.0280 | 0.0001 | weak |
| 0.981 | 1 | V2 (Ag d 80% and O p 17%) | C1 (Mn d 50% and O p 47%) | 0.1182, 0.2254, 0.0326 | 0.0305 | 0.0581 | 0.0084 | allowed |
| 0.994 | 1 | V2 (Ag d 80% and O p 17%) | C2 (Mn d 49% and O p 47%) | 0.0340, 0.0117, 0.0326 | 0.0089 | 0.0031 | 0.0085 | weak |
| 1.010 | 1 | V3 (Ag d 79% and O p 18%) | C1 (Mn d 50% and O p 47%) | 0.0390, 0.0490, 0.0133 | 0.0103 | 0.0130 | 0.0035 | weak |
| 1.022 | 1 | V3 (Ag d 79% and O p 18%) | C2 (Mn d 49% and O p 47%) | 0.0119, 0.0026, 0.0124 | 0.0032 | 0.0007 | 0.0033 | weak |
| 1.033 | 1 | V4 (Ag d 80% and O p 17%) | C1 (Mn d 50% and O p 47%) | 0.0095, 0.0018, 0.0093 | 0.0026 | 0.0005 | 0.0025 | weak |
| 1.046 | 1 | V4 (Ag d 80% and O p 17%) | C2 (Mn d 49% and O p 47%) | 0.0049, 0.0234, 0.0170 | 0.0013 | 0.0064 | 0.0047 | weak |
| 1.332 | 1 | V5 (Ag d 84% and O p 14%) | C1 (Mn d 50% and O p 47%) | 0.0043, 0.0000, 0.0009 | 0.0015 | 0.0000 | 0.0003 | weak |
| 1.341 | 1 | V6 (Ag d 83% and O p 16%) | C1 (Mn d 50% and O p 47%) | 0.0030, 0.0187, 0.0012 | 0.0010 | 0.0066 | 0.0004 | weak |
| 1.345 | 1 | V5 (Ag d 84% and O p 14%) | C2 (Mn d 49% and O p 47%) | 0.0000, 0.0023, 0.0000 | 0.0000 | 0.0008 | 0.0000 | forbidden |
| 1.353 | 1 | V6 (Ag d 83% and O p 16%) | C2 (Mn d 49% and O p 47%) | 0.0046, 0.0003, 0.0005 | 0.0016 | 0.0001 | 0.0002 | weak |

At (0.2, 0.333, 0.333):

| ΔE (eV) | Spin | From | To | r² along x, y, z (Å²) | f along x | f along y | f along z | Kind |
| --- | --- | --- | --- | --- | --- | --- | --- | --- |
| 0.814 | 1 | V1 (Ag d 75% and O p 24%) | C1+2 (Mn d 49% and O p 47%) | 0.2554, 0.2553, 0.0000 | 0.0546 | 0.0545 | 0.0000 | allowed |
| 1.049 | 1 | V2 (Ag d 81% and O p 17%) | C1+2 (Mn d 49% and O p 47%) | 0.0470, 0.0468, 0.0000 | 0.0129 | 0.0129 | 0.0000 | weak |
| 1.055 | 1 | V3+4 (Ag d 81% and O p 15%) | C1+2 (Mn d 49% and O p 47%) | 0.1932, 0.1935, 0.0432 | 0.0535 | 0.0536 | 0.0120 | allowed |
| 1.372 | 1 | V5+6+7 (Ag d 84% and O p 15%) | C1+2 (Mn d 49% and O p 47%) | 0.0049, 0.0049, 0.0088 | 0.0018 | 0.0018 | 0.0032 | weak |
| 1.648 | 1 | V8 (Ag d 94%) | C1+2 (Mn d 49% and O p 47%) | 0.0177, 0.0177, 0.0000 | 0.0076 | 0.0076 | 0.0000 | weak |
| 1.664 | 1 | V9+10 (Ag d 94%) | C1+2 (Mn d 49% and O p 47%) | 0.0047, 0.0047, 0.0009 | 0.0021 | 0.0021 | 0.0004 | weak |
| 1.923 | 2 | V1 (Ag d 75% and O p 24%) | C1 (Mn d 91%) | 0.0000, 0.0000, 0.0011 | 0.0000 | 0.0000 | 0.0005 | forbidden |
| 2.051 | 2 | V1 (Ag d 75% and O p 24%) | C2+3 (Mn d 91%) | 0.0505, 0.0505, 0.0000 | 0.0272 | 0.0272 | 0.0000 | weak |
| 2.150 | 2 | V2+3 (Ag d 82% and O p 15%) | C1 (Mn d 91%) | 0.0054, 0.0054, 0.0000 | 0.0031 | 0.0031 | 0.0000 | weak |
| 2.164 | 2 | V4 (Ag d 81% and O p 17%) | C1 (Mn d 91%) | 0.0000, 0.0000, 0.0022 | 0.0000 | 0.0000 | 0.0013 | weak |
| 2.278 | 2 | V2+3 (Ag d 82% and O p 15%) | C2+3 (Mn d 91%) | 0.0131, 0.0131, 0.0095 | 0.0078 | 0.0078 | 0.0057 | weak |
| 2.292 | 2 | V4 (Ag d 81% and O p 17%) | C2+3 (Mn d 91%) | 0.0027, 0.0027, 0.0000 | 0.0016 | 0.0016 | 0.0000 | weak |

At Γ:

| ΔE (eV) | Spin | From | To | r² along x, y, z (Å²) | f along x | f along y | f along z | Kind |
| --- | --- | --- | --- | --- | --- | --- | --- | --- |
| 0.924 | 1 | V1+2 (Ag d 80% and O p 18%) | C1+2 (Mn d 50% and O p 46%) | 0.7028, 0.7028, 0.1164 | 0.1704 | 0.1704 | 0.0282 | allowed |
| 0.996 | 1 | V3+4 (Ag d 79% and O p 18%) | C1+2 (Mn d 50% and O p 46%) | 0.0000, 0.0000, 0.0000 | 0.0000 | 0.0000 | 0.0000 | forbidden |
| 1.289 | 1 | V5+6 (Ag d 84% and O p 14%) | C1+2 (Mn d 50% and O p 46%) | 0.0134, 0.0134, 0.0012 | 0.0045 | 0.0045 | 0.0004 | weak |
| 1.367 | 1 | V7 (Ag d 82% and O p 18%) | C1+2 (Mn d 50% and O p 46%) | 0.0297, 0.0297, 0.0000 | 0.0106 | 0.0107 | 0.0000 | weak |
| 1.604 | 1 | V8+9 (Ag d 93%) | C1+2 (Mn d 50% and O p 46%) | 0.0000, 0.0000, 0.0000 | 0.0000 | 0.0000 | 0.0000 | forbidden |
| 1.685 | 1 | V10 (Ag d 97%) | C1+2 (Mn d 50% and O p 46%) | 0.0000, 0.0000, 0.0000 | 0.0000 | 0.0000 | 0.0000 | forbidden |
| 2.009 | 2 | V1+2 (Ag d 80% and O p 18%) | C1 (Mn d 91%) | 0.0146, 0.0146, 0.0000 | 0.0077 | 0.0077 | 0.0000 | weak |
| 2.067 | 2 | V3+4 (Ag d 80% and O p 17%) | C1 (Mn d 91%) | 0.0000, 0.0000, 0.0000 | 0.0000 | 0.0000 | 0.0000 | forbidden |
| 2.104 | 1 | V11 (O p 98%) | C1+2 (Mn d 50% and O p 46%) | 0.9051, 0.9051, 0.0000 | 0.4999 | 0.4999 | 0.0000 | allowed |
| 2.203 | 2 | V1+2 (Ag d 80% and O p 18%) | C2+3 (Mn d 91%) | 0.0476, 0.0476, 0.0228 | 0.0275 | 0.0275 | 0.0132 | weak |
| 2.261 | 2 | V3+4 (Ag d 80% and O p 17%) | C2+3 (Mn d 91%) | 0.0000, 0.0000, 0.0000 | 0.0000 | 0.0000 | 0.0000 | forbidden |
| 2.362 | 2 | V5+6 (Ag d 84% and O p 14%) | C1 (Mn d 91%) | 0.0096, 0.0096, 0.0000 | 0.0060 | 0.0060 | 0.0000 | weak |

The lowest transition, at (0.2, 0.333, 0.333), goes from Ag d 75% and O p 24% to Mn d 49% and O p 47%. It is allowed, with f = 0.055 along x.

#### The spectrum

These are rows of VASP's imaginary part, every 0.1 eV and then every 0.5, on the 6×4×4 mesh, from just under the gap, before any shift.

```
  frequency dependent IMAGINARY DIELECTRIC FUNCTION (independent particle, no local field effects) density-density
     E(ev)      X         Y         Z        XY        YZ        ZX
    0.600000    0.000000    0.000000    0.000000    0.000000    0.000000    0.000000
    0.700000    0.000000    0.000000    0.000000    0.000000    0.000000    0.000000
    0.800000    0.000000    0.000000    0.000000    0.000000    0.000000    0.000000
    0.900000    3.159156    3.159156    0.626691   -0.000000    0.000000    0.000000
    1.000000    3.575398    3.575398    1.878097    0.000000    0.000000    0.000000
    1.100000    0.000000    0.000000    0.000000    0.000000    0.000000    0.000000
    1.200000    0.000000    0.000000    0.000000    0.000000    0.000000    0.000000
    1.300000    0.401025    0.401025    0.060741    0.000000    0.000000    0.000000
    1.400000    0.413918    0.413918    0.083006    0.000000   -0.000000    0.000000
    1.500000    0.000000    0.000000    0.000000    0.000000    0.000000    0.000000
    1.600000    0.000000    0.000000    0.000000    0.000000    0.000000    0.000000
    1.700000    0.000000    0.000000    0.000000    0.000000    0.000000    0.000000
    1.800000    0.000000    0.000000    0.000000    0.000000    0.000000    0.000000
    1.900000    0.000000    0.000000    0.000000    0.000000    0.000000    0.000000
    2.000000    0.042379    0.042379    0.009670    0.000000    0.000000    0.000000
    2.100000    0.517994    0.517994    0.126004    0.000000    0.000000   -0.000000
    2.200000    2.092217    2.092217    0.233216   -0.000000    0.000000    0.000000
    2.300000    9.226868    9.226868    0.061748    0.000000   -0.000000    0.000000
    2.400000    0.039954    0.039954    0.027941    0.000000    0.000000    0.000000
    2.500000    0.201012    0.201012    0.026565    0.000000   -0.000000    0.000000
    2.600000    0.304075    0.304075    0.044237   -0.000000    0.000000   -0.000000
    2.700000    0.283868    0.283868    0.126091    0.000000    0.000000   -0.000000
    2.800000    0.514507    0.514507    0.138366   -0.000000    0.000000    0.000000
    2.900000    0.552232    0.552232    0.163397    0.000000   -0.000000    0.000000
    3.000000    0.449955    0.449955    0.217297    0.000000    0.000000   -0.000000
    3.100000    0.943274    0.943274    0.470289   -0.000000    0.000000    0.000000
    3.200000    1.118852    1.118852    0.607619    0.000000    0.000000   -0.000000
    3.300000    0.818033    0.818033    0.318500    0.000000    0.000000    0.000000
    3.400000    0.589469    0.589469    0.204125   -0.000000    0.000000    0.000000
    3.500000    1.011626    1.011626    0.335425   -0.000000    0.000000   -0.000000
    3.600000    0.642171    0.642171    0.351083   -0.000000    0.000000    0.000000
    3.700000    0.890522    0.890522    0.082589   -0.000000   -0.000000    0.000000
    3.800000    0.950537    0.950537    0.198803    0.000000   -0.000000    0.000000
    3.900000    1.259540    1.259540    0.371968   -0.000000    0.000000   -0.000000
    4.000000    1.060803    1.060803    0.371995   -0.000000    0.000000    0.000000
    4.100000    1.461037    1.461037    0.251886    0.000000   -0.000000   -0.000000
    4.200000    0.706577    0.706577    0.220246    0.000000   -0.000000    0.000000
    4.300000    0.607271    0.607271    0.095360   -0.000000   -0.000000    0.000000
    4.400000    1.087726    1.087726    0.135525    0.000000    0.000000    0.000000
    4.500000    0.614395    0.614395    0.097215   -0.000000    0.000000    0.000000
    4.600000    1.836112    1.836112    0.193558   -0.000000    0.000000    0.000000
    4.700000    1.748337    1.748337    0.187179    0.000000    0.000000    0.000000
    4.800000    1.064500    1.064500    0.148391   -0.000000    0.000000    0.000000
    4.900000    0.758130    0.758130    0.155833   -0.000000    0.000000   -0.000000
    5.000000    1.244171    1.244171    0.117869   -0.000000    0.000000   -0.000000
    5.100000    0.915255    0.915255    0.096500    0.000000   -0.000000   -0.000000
    5.200000    0.684078    0.684078    0.109312   -0.000000    0.000000    0.000000
    5.300000    0.578022    0.578022    0.308163   -0.000000   -0.000000    0.000000
    5.400000    0.552036    0.552036    0.348499    0.000000    0.000000    0.000000
    5.500000    0.468020    0.468020    0.390347   -0.000000   -0.000000   -0.000000
    5.600000    0.328911    0.328911    0.166321    0.000000    0.000000    0.000000
    5.700000    0.341885    0.341885    0.131717   -0.000000    0.000000    0.000000
    5.800000    0.252737    0.252737    0.123193   -0.000000   -0.000000    0.000000
    5.900000    0.326703    0.326703    0.220582   -0.000000   -0.000000    0.000000
    6.000000    0.559953    0.559953    0.253411    0.000000    0.000000    0.000000
    6.100000    0.555810    0.555810    0.277289    0.000000   -0.000000    0.000000
    6.200000    0.624568    0.624568    0.223633    0.000000   -0.000000   -0.000000
    6.300000    0.953120    0.953120    0.224991    0.000000    0.000000   -0.000000
    6.400000    0.786603    0.786603    0.193031   -0.000000    0.000000    0.000000
    6.500000    0.999585    0.999585    1.006952   -0.000000    0.000000    0.000000
    6.600000    1.106882    1.106882    0.762279    0.000000    0.000000   -0.000000
    6.700000    0.708004    0.708004    0.156550    0.000000   -0.000000   -0.000000
    6.800000    0.590543    0.590543    0.196518   -0.000000    0.000000    0.000000
    6.900000    0.685618    0.685618    0.266230   -0.000000   -0.000000    0.000000
    7.000000    0.691575    0.691575    0.332010    0.000000    0.000000    0.000000
    7.100000    0.556339    0.556339    0.365155   -0.000000    0.000000    0.000000
    7.200000    0.748919    0.748919    0.466050    0.000000   -0.000000    0.000000
    7.300000    0.889025    0.889025    0.679548    0.000000    0.000000    0.000000
    7.400000    1.013420    1.013420    0.784932    0.000000    0.000000    0.000000
    7.500000    0.936252    0.936252    0.657199    0.000000   -0.000000    0.000000
    7.600000    0.991938    0.991938    0.558387   -0.000000    0.000000    0.000000
    7.700000    1.083511    1.083511    0.732023   -0.000000    0.000000    0.000000
    7.800000    1.300574    1.300574    0.939051    0.000000    0.000000    0.000000
    7.900000    1.406255    1.406255    0.835737    0.000000    0.000000   -0.000000
    8.000000    1.711417    1.711417    1.173816    0.000000    0.000000    0.000000
    8.100000    1.768823    1.768823    1.344801   -0.000000    0.000000   -0.000000
    8.200000    2.083643    2.083643    1.528561    0.000000    0.000000   -0.000000
    8.300000    2.732742    2.732742    1.511918   -0.000000    0.000000    0.000000
    8.400000    2.418007    2.418007    1.552701    0.000000    0.000000    0.000000
    8.500000    2.640179    2.640179    1.930750    0.000000   -0.000000    0.000000
    8.600000    2.837683    2.837683    2.330203    0.000000    0.000000   -0.000000
    8.700000    3.374326    3.374326    2.592764   -0.000000    0.000000   -0.000000
    8.800000    3.562353    3.562353    3.540596   -0.000000    0.000000    0.000000
    8.900000    3.035912    3.035912    3.253563   -0.000000    0.000000    0.000000
    9.000000    2.831170    2.831170    2.962866   -0.000000    0.000000    0.000000
    9.100000    2.650806    2.650806    2.918779   -0.000000    0.000000   -0.000000
    9.200000    2.263460    2.263460    2.474211    0.000000   -0.000000    0.000000
    9.300000    2.037516    2.037516    2.018951   -0.000000    0.000000    0.000000
    9.400000    1.787707    1.787707    2.421005   -0.000000    0.000000   -0.000000
    9.500000    1.774277    1.774277    1.717203    0.000000    0.000000   -0.000000
    9.600000    1.684493    1.684493    1.497842   -0.000000   -0.000000    0.000000
    9.700000    1.690519    1.690519    1.312457   -0.000000   -0.000000   -0.000000
    9.800000    1.509751    1.509751    1.195039   -0.000000    0.000000    0.000000
    9.900000    1.180488    1.180488    1.305465   -0.000000    0.000000   -0.000000
   10.000000    1.103258    1.103258    1.514310    0.000000    0.000000    0.000000
   10.100000    1.320098    1.320098    1.809733   -0.000000    0.000000   -0.000000
   10.200000    1.452277    1.452277    1.782785    0.000000   -0.000000    0.000000
   10.300000    1.471328    1.471328    1.427814    0.000000   -0.000000    0.000000
   10.400000    1.518304    1.518304    1.784466    0.000000    0.000000    0.000000
   10.500000    1.887879    1.887879    2.316406    0.000000   -0.000000    0.000000
   10.600000    2.013878    2.013878    2.515878    0.000000    0.000000    0.000000
   10.700000    2.038113    2.038113    1.776891    0.000000   -0.000000   -0.000000
   10.800000    2.363047    2.363047    1.927066    0.000000    0.000000    0.000000
   11.000000    1.849321    1.849321    1.498677   -0.000000    0.000000    0.000000
   11.500000    2.035038    2.035038    1.427642   -0.000000    0.000000    0.000000
   12.000000    1.928070    1.928070    1.852645   -0.000000    0.000000   -0.000000
   12.500000    1.821816    1.821816    2.082769   -0.000000    0.000000    0.000000
   13.000000    2.280661    2.280661    2.053268   -0.000000    0.000000    0.000000
   13.500000    2.033297    2.033297    1.989427   -0.000000    0.000000    0.000000
   14.000000    1.863498    1.863498    2.024897   -0.000000    0.000000   -0.000000
   14.500000    2.251035    2.251035    2.159766    0.000000   -0.000000    0.000000
   15.000000    2.149406    2.149406    2.112897   -0.000000    0.000000   -0.000000
   15.500000    2.209896    2.209896    2.362308   -0.000000    0.000000    0.000000
   16.000000    2.088218    2.088218    2.091643   -0.000000   -0.000000    0.000000
   16.500000    2.215704    2.215704    2.396935   -0.000000   -0.000000    0.000000
   17.000000    2.643474    2.643474    2.281226    0.000000    0.000000    0.000000
   17.500000    2.589252    2.589252    2.243853   -0.000000    0.000000    0.000000
   18.000000    2.183845    2.183845    2.114561   -0.000000    0.000000    0.000000
   18.500000    2.143664    2.143664    1.898802    0.000000    0.000000    0.000000
   19.000000    2.063782    2.063782    1.750497    0.000000    0.000000    0.000000
   19.500000    1.935453    1.935453    1.920367   -0.000000    0.000000    0.000000
   20.000000    1.918621    1.918621    1.755699   -0.000000    0.000000    0.000000
   20.500000    1.675129    1.675129    1.594695   -0.000000    0.000000   -0.000000
   21.000000    1.417166    1.417166    1.494556    0.000000    0.000000    0.000000
   21.500000    1.149009    1.149009    1.297604   -0.000000    0.000000    0.000000
   22.000000    1.181369    1.181369    1.261417    0.000000   -0.000000    0.000000
   22.500000    1.171510    1.171510    1.193213   -0.000000    0.000000    0.000000
   23.000000    1.128409    1.128409    1.146079    0.000000    0.000000   -0.000000
   23.500000    1.092565    1.092565    1.127031   -0.000000    0.000000    0.000000
```

Every transition under 30 eV was moved up by the 1.249 eV that brings the gap to HSE06's, with its dipole kept, and ε₁ was found again. That takes the mean static permittivity from 3.60 to 3.06, with principal values from 2.55 to 3.32.

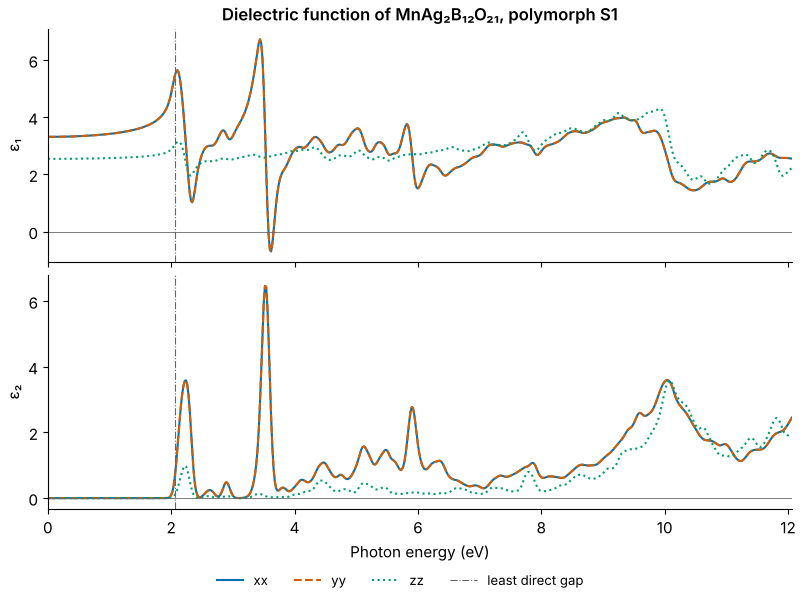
The real (top) and imaginary (bottom) diagonal parts of the dielectric tensor from independent transitions in r²SCAN+rVV10+U, moved up by 1.25 eV to HSE06's gap, smoothed by 0.05 eV.

The table gives the tensor that results, in the axes above, each value as a mean over 0.02 eV. The complex index is n + ik = √ε, the absorption coefficient is α = 4πk/λ, and the reflectance face on is |(√ε − 1)/(√ε + 1)|². In the table n, k and α are those of the mean of the tensor's diagonal, and R is the mean over its three principal polarisations.

| Energy (eV) | ε₁ xx | ε₁ yy | ε₁ zz | ε₂ xx | ε₂ yy | ε₂ zz | n | k | α (1/µm) | R (%) |
| --- | --- | --- | --- | --- | --- | --- | --- | --- | --- | --- |
| 0.0 | 3.32 | 3.32 | 2.55 | 0.00 | 0.00 | 0.00 | 1.749 | 0.000 | 0.00 | 7.4 |
| 0.5 | 3.34 | 3.34 | 2.55 | 0.00 | 0.00 | 0.00 | 1.754 | 0.000 | 0.00 | 7.5 |
| 1.0 | 3.42 | 3.42 | 2.57 | 0.00 | 0.00 | 0.00 | 1.771 | 0.000 | 0.00 | 7.7 |
| 1.1 | 3.45 | 3.45 | 2.58 | 0.00 | 0.00 | 0.00 | 1.777 | 0.000 | 0.00 | 7.8 |
| 1.2 | 3.48 | 3.48 | 2.59 | 0.00 | 0.00 | 0.00 | 1.783 | 0.000 | 0.00 | 7.9 |
| 1.3 | 3.52 | 3.52 | 2.59 | 0.00 | 0.00 | 0.00 | 1.791 | 0.000 | 0.00 | 8.0 |
| 1.4 | 3.56 | 3.56 | 2.61 | 0.00 | 0.00 | 0.00 | 1.801 | 0.000 | 0.00 | 8.1 |
| 1.5 | 3.62 | 3.62 | 2.62 | 0.00 | 0.00 | 0.00 | 1.813 | 0.000 | 0.00 | 8.3 |
| 1.6 | 3.70 | 3.70 | 2.64 | 0.00 | 0.00 | 0.00 | 1.828 | 0.000 | 0.00 | 8.5 |
| 1.7 | 3.80 | 3.80 | 2.66 | 0.00 | 0.00 | 0.00 | 1.849 | 0.000 | 0.00 | 8.8 |
| 1.8 | 3.94 | 3.94 | 2.69 | 0.00 | 0.00 | 0.00 | 1.878 | 0.000 | 0.00 | 9.2 |
| 1.9 | 4.18 | 4.18 | 2.74 | 0.00 | 0.00 | 0.00 | 1.924 | 0.000 | 0.00 | 9.9 |
| 2.0 | 4.68 | 4.68 | 2.85 | 0.00 | 0.00 | 0.00 | 2.018 | 0.000 | 0.00 | 11.2 |
| 2.1 | 6.18 | 6.18 | 3.22 | 1.39 | 1.39 | 0.14 | 2.289 | 0.213 | 4.53 | 15.3 |
| 2.2 | 4.04 | 4.04 | 2.88 | 4.09 | 4.09 | 1.07 | 2.053 | 0.750 | 16.73 | 16.6 |
| 2.3 | 0.15 | 0.15 | 1.62 | 4.38 | 4.38 | 0.36 | 1.368 | 1.110 | 25.88 | 19.5 |
| 2.4 | 1.96 | 1.96 | 2.27 | 0.00 | 0.00 | 0.00 | 1.435 | 0.000 | 0.00 | 3.2 |
| 2.5 | 2.75 | 2.75 | 2.42 | 0.00 | 0.00 | 0.00 | 1.625 | 0.000 | 0.00 | 5.7 |
| 2.6 | 2.98 | 2.98 | 2.47 | 0.22 | 0.22 | 0.08 | 1.677 | 0.053 | 1.39 | 6.4 |
| 2.7 | 2.93 | 2.93 | 2.46 | 0.02 | 0.02 | 0.00 | 1.665 | 0.005 | 0.14 | 6.2 |
| 2.8 | 3.43 | 3.43 | 2.54 | 0.00 | 0.00 | 0.00 | 1.769 | 0.000 | 0.00 | 7.7 |
| 2.9 | 3.24 | 3.24 | 2.54 | 1.06 | 1.06 | 0.13 | 1.746 | 0.214 | 6.29 | 8.1 |
| 3.0 | 3.38 | 3.38 | 2.53 | 0.00 | 0.00 | 0.00 | 1.761 | 0.000 | 0.00 | 7.6 |
| 3.1 | 3.75 | 3.75 | 2.58 | 0.00 | 0.00 | 0.00 | 1.833 | 0.000 | 0.00 | 8.6 |
| 3.2 | 4.18 | 4.18 | 2.63 | 0.01 | 0.01 | 0.00 | 1.913 | 0.002 | 0.06 | 9.7 |
| 3.3 | 4.94 | 4.94 | 2.69 | 0.09 | 0.09 | 0.02 | 2.047 | 0.016 | 0.53 | 11.6 |
| 3.4 | 6.22 | 6.22 | 2.64 | 0.98 | 0.98 | 0.14 | 2.248 | 0.156 | 5.37 | 14.3 |
| 3.5 | 8.44 | 8.44 | 2.57 | 7.60 | 7.60 | 0.07 | 2.714 | 0.938 | 33.27 | 23.5 |
| 3.6 | -2.32 | -2.32 | 2.63 | 2.81 | 2.81 | 0.00 | 0.813 | 1.154 | 42.09 | 34.0 |
| 3.7 | 1.29 | 1.29 | 2.67 | 0.06 | 0.06 | 0.03 | 1.324 | 0.020 | 0.73 | 2.2 |
| 3.8 | 2.14 | 2.14 | 2.72 | 0.46 | 0.46 | 0.05 | 1.532 | 0.104 | 4.02 | 4.7 |
| 3.9 | 2.39 | 2.39 | 2.78 | 0.09 | 0.09 | 0.01 | 1.587 | 0.020 | 0.78 | 5.2 |
| 4.0 | 2.82 | 2.82 | 2.80 | 0.28 | 0.28 | 0.10 | 1.679 | 0.065 | 2.65 | 6.5 |
| 4.1 | 3.10 | 3.10 | 2.87 | 0.55 | 0.55 | 0.09 | 1.743 | 0.115 | 4.79 | 7.6 |
| 4.2 | 3.07 | 3.07 | 2.89 | 0.48 | 0.48 | 0.29 | 1.740 | 0.119 | 5.07 | 7.5 |
| 4.3 | 3.26 | 3.26 | 2.95 | 0.51 | 0.51 | 0.12 | 1.781 | 0.107 | 4.68 | 8.0 |
| 4.4 | 2.99 | 2.99 | 2.69 | 1.21 | 1.21 | 0.70 | 1.728 | 0.302 | 13.47 | 8.3 |
| 4.5 | 2.64 | 2.64 | 2.51 | 1.20 | 1.20 | 0.52 | 1.639 | 0.297 | 13.55 | 7.1 |
| 4.6 | 2.77 | 2.77 | 2.49 | 0.73 | 0.73 | 0.30 | 1.647 | 0.177 | 8.25 | 6.4 |
| 4.7 | 3.25 | 3.25 | 2.69 | 0.56 | 0.56 | 0.13 | 1.754 | 0.118 | 5.64 | 7.7 |
| 4.8 | 2.92 | 2.92 | 2.65 | 0.54 | 0.54 | 0.24 | 1.687 | 0.130 | 6.32 | 6.8 |
| 4.9 | 3.42 | 3.42 | 2.58 | 0.48 | 0.48 | 0.23 | 1.775 | 0.111 | 5.51 | 7.9 |
| 5.0 | 3.58 | 3.58 | 2.84 | 0.83 | 0.83 | 0.16 | 1.833 | 0.166 | 8.40 | 9.0 |
| 5.1 | 3.53 | 3.53 | 2.79 | 1.76 | 1.76 | 0.57 | 1.849 | 0.370 | 19.12 | 10.4 |
| 5.2 | 3.04 | 3.04 | 2.68 | 1.46 | 1.46 | 0.44 | 1.739 | 0.322 | 16.96 | 8.7 |
| 5.3 | 3.13 | 3.13 | 2.55 | 0.67 | 0.67 | 0.20 | 1.721 | 0.149 | 8.01 | 7.3 |
| 5.4 | 3.02 | 3.02 | 2.62 | 1.67 | 1.67 | 0.40 | 1.736 | 0.360 | 19.71 | 9.0 |
| 5.5 | 2.47 | 2.47 | 2.40 | 2.09 | 2.09 | 0.42 | 1.633 | 0.469 | 26.15 | 9.2 |
| 5.6 | 2.95 | 2.95 | 2.60 | 1.39 | 1.39 | 0.14 | 1.707 | 0.285 | 16.19 | 8.1 |
| 5.7 | 2.78 | 2.78 | 2.62 | 0.79 | 0.79 | 0.12 | 1.661 | 0.170 | 9.83 | 6.7 |
| 5.8 | 3.88 | 3.88 | 2.71 | 1.09 | 1.09 | 0.16 | 1.880 | 0.207 | 12.18 | 9.8 |
| 5.9 | 3.06 | 3.06 | 2.72 | 4.36 | 4.36 | 0.15 | 1.886 | 0.783 | 46.85 | 16.3 |
| 6.0 | 1.34 | 1.34 | 2.68 | 1.41 | 1.41 | 0.18 | 1.384 | 0.360 | 21.89 | 6.6 |
| 6.1 | 1.98 | 1.98 | 2.74 | 0.76 | 0.76 | 0.11 | 1.505 | 0.180 | 11.15 | 4.9 |
| 6.2 | 2.45 | 2.45 | 2.75 | 1.02 | 1.02 | 0.15 | 1.613 | 0.225 | 14.16 | 6.5 |
| 6.3 | 2.23 | 2.23 | 2.82 | 1.22 | 1.22 | 0.13 | 1.580 | 0.270 | 17.23 | 6.7 |
| 6.4 | 1.87 | 1.87 | 2.82 | 1.09 | 1.09 | 0.19 | 1.503 | 0.263 | 17.03 | 5.8 |
| 6.5 | 2.07 | 2.07 | 2.96 | 0.64 | 0.64 | 0.11 | 1.545 | 0.150 | 9.88 | 5.1 |
| 6.6 | 2.30 | 2.30 | 2.97 | 0.59 | 0.59 | 0.31 | 1.596 | 0.156 | 10.46 | 5.7 |
| 6.7 | 2.24 | 2.24 | 2.82 | 0.43 | 0.43 | 0.23 | 1.564 | 0.116 | 7.86 | 5.1 |
| 6.8 | 2.39 | 2.39 | 2.77 | 0.37 | 0.37 | 0.24 | 1.590 | 0.102 | 7.02 | 5.3 |
| 6.9 | 2.66 | 2.66 | 2.90 | 0.40 | 0.40 | 0.15 | 1.658 | 0.095 | 6.67 | 6.3 |
| 7.0 | 2.65 | 2.65 | 2.94 | 0.38 | 0.38 | 0.14 | 1.660 | 0.089 | 6.35 | 6.3 |
| 7.1 | 2.94 | 2.94 | 3.10 | 0.29 | 0.29 | 0.14 | 1.733 | 0.070 | 5.04 | 7.3 |
| 7.2 | 3.10 | 3.10 | 3.10 | 0.64 | 0.64 | 0.48 | 1.769 | 0.166 | 12.13 | 8.1 |
| 7.3 | 3.19 | 3.19 | 3.08 | 0.83 | 0.83 | 0.33 | 1.786 | 0.185 | 13.67 | 8.4 |
| 7.4 | 2.90 | 2.90 | 2.99 | 0.60 | 0.60 | 0.28 | 1.719 | 0.143 | 10.74 | 7.3 |
| 7.5 | 3.04 | 3.04 | 3.09 | 0.70 | 0.70 | 0.21 | 1.755 | 0.153 | 11.64 | 7.9 |
| 7.6 | 3.16 | 3.16 | 3.25 | 0.81 | 0.81 | 0.24 | 1.795 | 0.173 | 13.29 | 8.5 |
| 7.7 | 3.17 | 3.17 | 3.66 | 0.93 | 0.93 | 0.31 | 1.837 | 0.196 | 15.31 | 9.3 |
| 7.8 | 3.00 | 3.00 | 3.06 | 0.85 | 0.85 | 0.82 | 1.754 | 0.239 | 18.86 | 8.2 |
| 7.9 | 2.43 | 2.43 | 2.65 | 1.08 | 1.08 | 0.44 | 1.604 | 0.269 | 21.53 | 6.6 |
| 8.0 | 2.83 | 2.83 | 3.06 | 0.55 | 0.55 | 0.18 | 1.709 | 0.126 | 10.20 | 7.1 |
| 8.1 | 3.04 | 3.04 | 3.25 | 0.67 | 0.67 | 0.23 | 1.770 | 0.147 | 12.09 | 8.0 |
| 8.2 | 3.06 | 3.06 | 3.35 | 0.64 | 0.64 | 0.24 | 1.783 | 0.142 | 11.80 | 8.2 |
| 8.3 | 3.14 | 3.14 | 3.43 | 0.62 | 0.62 | 0.44 | 1.806 | 0.156 | 13.13 | 8.5 |
| 8.4 | 3.40 | 3.40 | 3.53 | 0.64 | 0.64 | 0.39 | 1.863 | 0.150 | 12.79 | 9.3 |
| 8.5 | 3.51 | 3.51 | 3.65 | 0.83 | 0.83 | 0.59 | 1.895 | 0.197 | 16.99 | 10.0 |
| 8.6 | 3.53 | 3.53 | 3.56 | 1.03 | 1.03 | 0.69 | 1.897 | 0.241 | 20.99 | 10.2 |
| 8.7 | 3.43 | 3.43 | 3.44 | 1.02 | 1.02 | 0.67 | 1.868 | 0.242 | 21.36 | 9.8 |
| 8.8 | 3.54 | 3.54 | 3.53 | 1.02 | 1.02 | 0.56 | 1.894 | 0.230 | 20.49 | 10.2 |
| 8.9 | 3.69 | 3.69 | 3.76 | 0.99 | 0.99 | 0.63 | 1.939 | 0.224 | 20.24 | 10.8 |
| 9.0 | 3.81 | 3.81 | 3.95 | 1.20 | 1.20 | 0.66 | 1.981 | 0.258 | 23.56 | 11.6 |
| 9.1 | 3.86 | 3.86 | 3.83 | 1.35 | 1.35 | 0.96 | 1.986 | 0.307 | 28.29 | 11.9 |
| 9.2 | 3.95 | 3.95 | 4.10 | 1.57 | 1.57 | 0.85 | 2.027 | 0.327 | 30.52 | 12.6 |
| 9.3 | 3.92 | 3.92 | 4.09 | 1.78 | 1.78 | 1.53 | 2.037 | 0.417 | 39.27 | 13.3 |
| 9.4 | 3.99 | 3.99 | 3.99 | 2.25 | 2.25 | 1.50 | 2.055 | 0.486 | 46.29 | 14.2 |
| 9.5 | 4.03 | 4.03 | 3.88 | 2.08 | 2.08 | 1.47 | 2.048 | 0.458 | 44.08 | 13.8 |
| 9.6 | 3.51 | 3.51 | 3.96 | 2.75 | 2.75 | 1.57 | 2.002 | 0.588 | 57.25 | 14.7 |
| 9.7 | 3.61 | 3.61 | 4.25 | 2.41 | 2.41 | 1.62 | 2.026 | 0.529 | 52.05 | 14.3 |
| 9.8 | 3.57 | 3.57 | 4.22 | 2.47 | 2.47 | 1.92 | 2.026 | 0.564 | 56.02 | 14.6 |
| 9.9 | 3.54 | 3.54 | 4.28 | 3.14 | 3.14 | 2.28 | 2.066 | 0.692 | 69.40 | 16.5 |
| 10.0 | 2.91 | 2.91 | 4.12 | 3.64 | 3.64 | 3.39 | 2.023 | 0.880 | 89.17 | 18.6 |
| 10.1 | 2.12 | 2.12 | 2.96 | 3.67 | 3.67 | 3.83 | 1.848 | 1.008 | 103.21 | 19.1 |
| 10.2 | 1.83 | 1.83 | 2.51 | 2.91 | 2.91 | 3.00 | 1.680 | 0.876 | 90.55 | 15.6 |
| 10.3 | 1.66 | 1.66 | 2.31 | 2.72 | 2.72 | 2.87 | 1.615 | 0.856 | 89.40 | 14.8 |
| 10.4 | 1.38 | 1.38 | 1.84 | 2.43 | 2.43 | 2.72 | 1.498 | 0.843 | 88.86 | 13.8 |
| 10.5 | 1.39 | 1.39 | 1.74 | 2.10 | 2.10 | 2.16 | 1.433 | 0.740 | 78.72 | 11.4 |
| 10.6 | 1.52 | 1.52 | 2.01 | 1.79 | 1.79 | 2.19 | 1.457 | 0.660 | 70.90 | 10.0 |
| 10.7 | 1.75 | 1.75 | 1.56 | 1.76 | 1.76 | 1.85 | 1.439 | 0.621 | 67.38 | 9.2 |
| 10.8 | 1.73 | 1.73 | 1.68 | 1.72 | 1.72 | 1.54 | 1.431 | 0.581 | 63.55 | 8.4 |
| 10.9 | 1.80 | 1.80 | 1.99 | 1.52 | 1.52 | 1.20 | 1.450 | 0.487 | 53.79 | 7.1 |
| 11.0 | 1.72 | 1.72 | 2.17 | 1.70 | 1.70 | 1.31 | 1.468 | 0.534 | 59.49 | 8.1 |
| 11.1 | 1.69 | 1.69 | 2.48 | 1.38 | 1.38 | 1.26 | 1.471 | 0.456 | 51.35 | 7.0 |
| 11.2 | 1.99 | 1.99 | 2.64 | 1.11 | 1.11 | 1.51 | 1.539 | 0.405 | 46.00 | 6.9 |
| 11.3 | 2.45 | 2.45 | 2.77 | 1.22 | 1.22 | 1.59 | 1.650 | 0.407 | 46.63 | 8.2 |
| 11.4 | 2.46 | 2.46 | 2.55 | 1.48 | 1.48 | 1.93 | 1.654 | 0.493 | 56.97 | 9.2 |
| 11.5 | 2.46 | 2.46 | 2.33 | 1.48 | 1.48 | 1.57 | 1.622 | 0.465 | 54.18 | 8.5 |
| 11.6 | 2.60 | 2.60 | 2.79 | 1.47 | 1.47 | 1.59 | 1.692 | 0.447 | 52.59 | 9.1 |
| 11.7 | 2.75 | 2.75 | 2.85 | 1.77 | 1.77 | 2.00 | 1.749 | 0.527 | 62.51 | 10.7 |
| 11.8 | 2.62 | 2.62 | 2.52 | 2.00 | 2.00 | 2.54 | 1.728 | 0.630 | 75.40 | 11.9 |
| 11.9 | 2.57 | 2.57 | 1.80 | 2.01 | 2.01 | 2.13 | 1.645 | 0.623 | 75.19 | 11.1 |
| 12.0 | 2.51 | 2.51 | 2.12 | 2.25 | 2.25 | 1.90 | 1.670 | 0.639 | 77.71 | 11.4 |
| 12.5 | 2.04 | 2.04 | 2.09 | 2.02 | 2.02 | 1.47 | 1.551 | 0.591 | 74.91 | 9.6 |
| 13.0 | 1.90 | 1.90 | 2.63 | 1.94 | 1.94 | 1.85 | 1.583 | 0.603 | 79.44 | 10.2 |
| 13.5 | 1.80 | 1.80 | 2.48 | 1.78 | 1.78 | 1.89 | 1.541 | 0.590 | 80.70 | 9.5 |
| 14.0 | 2.07 | 2.07 | 2.08 | 2.10 | 2.10 | 2.36 | 1.595 | 0.684 | 97.10 | 11.4 |
| 14.5 | 1.64 | 1.64 | 1.97 | 2.04 | 2.04 | 2.10 | 1.493 | 0.691 | 101.59 | 10.8 |
| 15.0 | 1.75 | 1.75 | 1.80 | 1.82 | 1.82 | 2.02 | 1.474 | 0.639 | 97.15 | 9.7 |
| 15.5 | 1.88 | 1.88 | 1.94 | 1.88 | 1.88 | 2.14 | 1.523 | 0.646 | 101.52 | 10.2 |
| 16.0 | 1.59 | 1.59 | 1.76 | 2.28 | 2.28 | 2.33 | 1.495 | 0.767 | 124.34 | 12.2 |
| 16.5 | 1.50 | 1.50 | 1.54 | 2.17 | 2.17 | 2.24 | 1.445 | 0.759 | 126.94 | 11.8 |
| 17.0 | 1.38 | 1.38 | 1.40 | 2.19 | 2.19 | 2.29 | 1.416 | 0.784 | 135.06 | 12.2 |
| 17.5 | 1.41 | 1.41 | 1.51 | 2.15 | 2.15 | 2.45 | 1.434 | 0.785 | 139.15 | 12.3 |
| 18.0 | 1.43 | 1.43 | 1.07 | 2.53 | 2.53 | 2.43 | 1.437 | 0.869 | 158.63 | 14.2 |
| 18.5 | 0.98 | 0.98 | 1.10 | 2.57 | 2.57 | 2.25 | 1.358 | 0.908 | 170.24 | 14.9 |
| 19.0 | 0.49 | 0.49 | 0.45 | 2.58 | 2.58 | 2.15 | 1.215 | 1.002 | 192.90 | 17.7 |
| 19.5 | 0.45 | 0.45 | 0.64 | 2.15 | 2.15 | 2.10 | 1.164 | 0.917 | 181.30 | 15.7 |
| 20.0 | 0.34 | 0.34 | 0.33 | 2.20 | 2.20 | 1.97 | 1.114 | 0.952 | 192.98 | 17.1 |
| 20.5 | 0.22 | 0.22 | 0.52 | 2.11 | 2.11 | 1.78 | 1.083 | 0.925 | 192.17 | 16.6 |
| 21.0 | 0.13 | 0.13 | 0.29 | 1.92 | 1.92 | 1.88 | 1.024 | 0.929 | 197.81 | 17.4 |
| 21.5 | -0.03 | -0.03 | 0.19 | 1.89 | 1.89 | 1.70 | 0.966 | 0.943 | 205.52 | 18.7 |
| 22.0 | -0.17 | -0.17 | 0.00 | 1.59 | 1.59 | 1.68 | 0.868 | 0.931 | 207.56 | 20.4 |
| 22.5 | -0.20 | -0.20 | -0.01 | 1.27 | 1.27 | 1.33 | 0.761 | 0.846 | 192.82 | 20.3 |
| 23.0 | 0.01 | 0.01 | 0.12 | 1.16 | 1.16 | 1.17 | 0.780 | 0.747 | 174.23 | 16.3 |
| 23.5 | 0.08 | 0.08 | 0.13 | 1.20 | 1.20 | 1.20 | 0.807 | 0.743 | 176.92 | 15.4 |
| 24.0 | 0.00 | 0.00 | 0.17 | 1.11 | 1.11 | 1.15 | 0.770 | 0.731 | 177.86 | 16.1 |
| 24.5 | 0.00 | 0.00 | -0.02 | 1.05 | 1.05 | 1.23 | 0.742 | 0.747 | 185.49 | 17.4 |
| 25.0 | -0.01 | -0.01 | -0.03 | 1.03 | 1.03 | 1.00 | 0.709 | 0.720 | 182.33 | 17.5 |

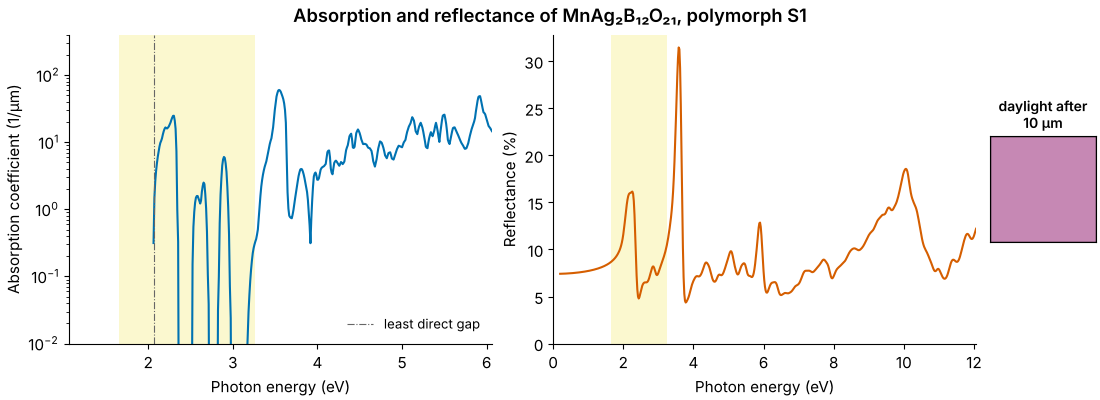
The absorption coefficient of the mean permittivity (left), and the reflectance face on as a mean over polarisations, smoothed by 0.05 eV (middle), moved up by 1.25 eV to HSE06's gap. Yellow marks the visible range. The square is the colour of daylight after 10 µm of the crystal, with no loss to reflection.

Daylight that has passed 10 µm of the crystal has the CIELAB coordinates L* 64, a* 30, b* -14, which is violet. With no shift it has L* 27, a* 70, b* 24, which is dark red. Daylight and the eye are the CIE's standards, D65 and the observer of 1931.

These are the most prominent peaks of the mean ε₂ between bands below 12 eV, after smoothing by 0.1 eV. The shares are those of the transitions within 0.25 eV of each, by the shells on which they start and end.

| Energy (eV) | ε₂ | Largest shares |
| --- | --- | --- |
| 2.22 | 1.96 | Ag d → Mn d 39%, Ag d → O p 37% and O p → Mn d 9% |
| 3.52 | 2.72 | O p → Mn d 43%, O p → O p 39% and Ag d → Mn d 10% |
| 4.46 | 0.78 | O p → Mn d 40%, O p → O p 36% and Ag d → Mn d 9% |
| 5.92 | 1.40 | O p → Mn d 61% and O p → O p 25% |
| 7.80 | 0.84 | O p → Mn d 50% and O p → O p 19% |
| 10.06 | 3.36 | O p → B p 39% and O p → O p 22% |

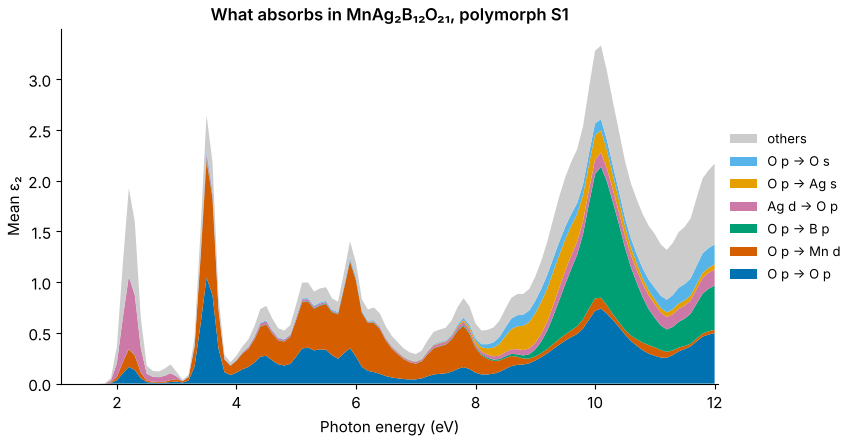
The mean ε₂, moved up by 1.25 eV to HSE06's gap, smoothed by 0.1 eV and split by the shells on which its transitions start and end. The shares are those at the coarser mesh's points, by the states' weights in the atoms' spheres.

#### Energy loss and films

A fast electron loses energy in proportion to −Im(1/ε), which peaks at a plasmon, where ε₁ passes through zero. A peak at which ε₁ stays far from zero comes from transitions between bands, and the main plasmon can lie above the range shown. Local fields, which are left out, move such peaks, and transitions above 30 eV count here only by their static part. The curve is highest near the end of its range, and isn't reliable there, since local fields can damp such a rise strongly and the calculated bands are running out.

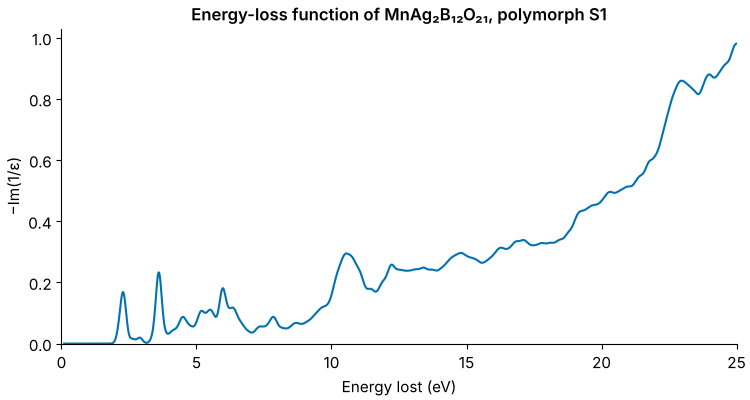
The loss function of the mean permittivity, as fast electrons would see it at small angles, moved up by 1.25 eV to HSE06's gap, smoothed by 0.1 eV.

| Peak (eV) | −Im(1/ε) | ε₁ there | ε₂ there |
| --- | --- | --- | --- |
| 2.28 | 0.17 | 1.89 | 3.34 |
| 3.60 | 0.23 | -0.67 | 1.88 |
| 5.98 | 0.18 | 1.78 | 1.24 |
| 10.56 | 0.29 | 1.67 | 1.96 |

A free-standing film of thickness d passes the share |(1 − r²) e^(iδ) / (1 − r² e^(2iδ))|² of the light, with r = (√ε − 1)/(√ε + 1) and δ = 2π √ε d/λ. The table gives it in %, for the mean permittivity.

| Wavelength (nm) | 50 nm | 200 nm | 1000 nm |
| --- | --- | --- | --- |
| 193 | 44.2 | 4.2 | 0.0 |
| 248 | 56.1 | 16.1 | 0.0 |
| 355 | 16.5 | 0.2 | 0.0 |
| 405 | 72.4 | 86.7 | 97.9 |
| 486 | 76.0 | 63.6 | 28.5 |
| 589 | 45.0 | 23.4 | 0.4 |
| 656 | 76.4 | 88.8 | 90.8 |
| 1064 | 91.4 | 78.4 | 77.4 |
| 1550 | 95.8 | 74.1 | 83.0 |
| 2500 | 98.4 | 82.7 | 75.8 |

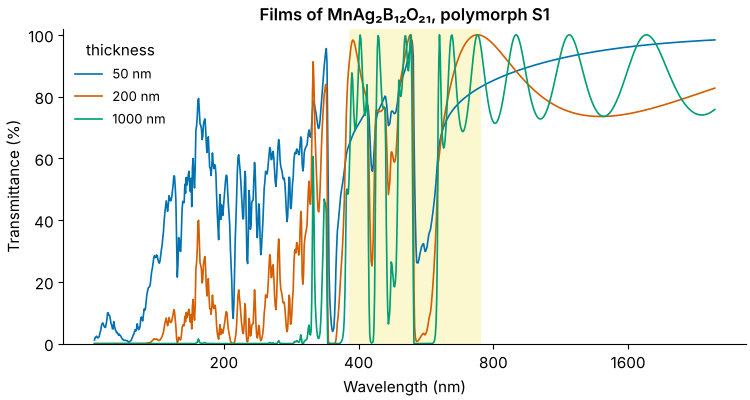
The transmittance of free-standing films of fine grains, with their interference fringes, moved up by 1.25 eV to HSE06's gap. Yellow marks the visible range.

#### Refractive index

Under the gap the principal indices are the roots of the tensor's eigenvalues, and the birefringence is the greatest less the least. The lattice's part, which lowers the index in the infrared, is left out.

| Wavelength (nm) | Least | Middle | Greatest | Mean | Birefringence |
| --- | --- | --- | --- | --- | --- |
| 656 | 1.655 | 2.038 | 2.038 | 1.910 | 0.383 |
| 1064 | 1.607 | 1.862 | 1.862 | 1.777 | 0.255 |
| 1550 | 1.600 | 1.838 | 1.838 | 1.759 | 0.237 |
| 2500 | 1.597 | 1.827 | 1.827 | 1.751 | 0.230 |
| 5000 | 1.596 | 1.822 | 1.822 | 1.747 | 0.226 |

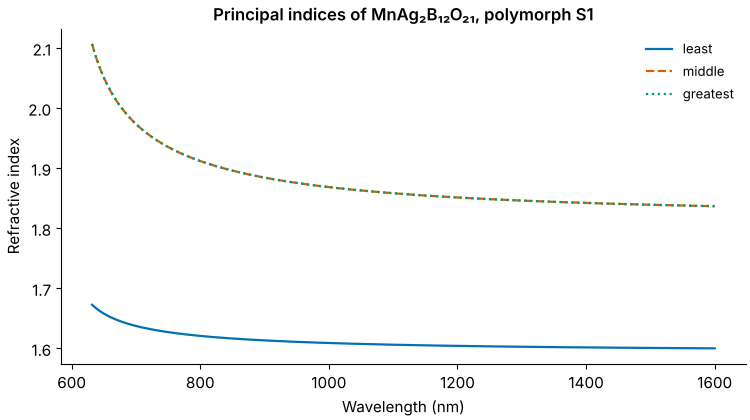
The three principal refractive indices where the crystal doesn't absorb by direct transitions, moved up by 1.25 eV to HSE06's gap. The lattice's part is left out.

Up to 1.55 eV the mean permittivity fits Sellmeier's form n² = 2.6575 + 0.4019 λ²/(λ² − 0.24681), with λ in µm, and misses by 3.4e-04 as a root mean square. From it come the group index, n − λ dn/dλ, and the dispersion of the group velocity, λ³/(2πc²) d²n/dλ². The lattice's part, which turns the dispersion negative in the infrared, is left out.

| Wavelength (nm) | Index | Group index | Dispersion (fs²/mm) |
| --- | --- | --- | --- |
| 1064 | 1.781 | 1.861 | 617 |
| 1550 | 1.762 | 1.791 | 275 |
| 2500 | 1.754 | 1.764 | 137 |

#### As a solar absorber

A film of thickness d with a mirror behind it absorbs the share 1 − exp(−2αd) of each energy in the standard spectrum AM1.5G (ASTM G173, 1000 W/m²), which gives its short-circuit current J. Its dark current is taken as the emission of a perfect absorber with its gap of 2.0166 eV, without spin–orbit coupling, at 300 K: J₀ = 2πq (kT)³ (x² + 2x + 2) exp(−x)/(h³c²) = 2.27e-28 mA/cm², with q the electron's charge and x the gap over kT. So a weak edge lowers the current, and isn't allowed to raise the open-circuit voltage, V = kT ln(J/J₀ + 1)/q. The efficiency is the greatest power on the diode's curve, J × V × the fill factor, over the sunlight's. All the sunlight above the gap would give 14.2 mA/cm² and 22.5%, which is Shockley and Queisser's limit. Defects, reflection and transport are left out.

| Thickness (nm) | J (mA/cm²) | Share of the light above the gap (%) | V (V) | Fill factor | Efficiency (%) |
| --- | --- | --- | --- | --- | --- |
| 50 | 4.03 | 28 | 1.682 | 0.921 | 6.2 |
| 100 | 5.33 | 37 | 1.689 | 0.922 | 8.3 |
| 200 | 6.43 | 45 | 1.694 | 0.922 | 10.0 |
| 500 | 7.65 | 54 | 1.698 | 0.922 | 12.0 |
| 1000 | 8.32 | 58 | 1.700 | 0.922 | 13.0 |
| 2000 | 8.72 | 61 | 1.702 | 0.922 | 13.7 |
| 5000 | 9.04 | 64 | 1.703 | 0.922 | 14.2 |

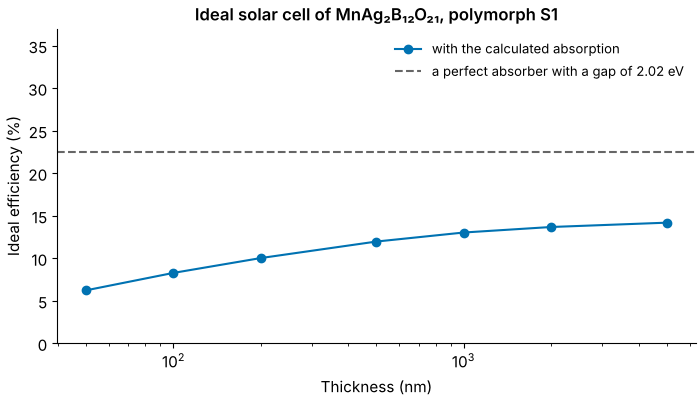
An ideal solar cell's efficiency against the film's thickness, with two passes of the light and a perfect absorber's dark current.

#### Error bars

Each value was found again from the coarser mesh's spectrum, and with the gap raised by its own error bar. Its error bar is the root of the sum of the two changes' squares. That covers the sampling of the Brillouin zone alone. The last column has each value with r²SCAN+rVV10+U's own gap, and so shows how much it hangs on the functional. Neither covers excitons, local fields or the lattice's motion.

|  | Finer mesh | Coarser mesh | Gap raised by its error bar | ± | With no shift |
| --- | --- | --- | --- | --- | --- |
| Mean electronic permittivity after the shift | 3.059 | 3.048 | 3.054 | 0.013 | 3.601 |
| Least principal permittivity | 2.546 | 2.542 | 2.543 | 0.004 | 2.784 |
| Greatest principal permittivity | 3.316 | 3.300 | 3.309 | 0.017 | 4.010 |
| Mean index at 1064 nm | 1.7768 | 1.7731 | 1.7747 | 0.0042 | – |
| Birefringence at 1064 nm without local fields | 0.2545 | 0.2508 | 0.2530 | 0.0041 | – |
| Energy at which absorption first reaches 1 per µm (eV) | 2.069 | 2.076 | 2.088 | 0.020 | 0.834 |
| Absorption 0.5 eV above the least direct gap (1/µm) | 1.49 | 1.32 | 1.49 | 0.17 | 0.73 |
| Absorption 1 eV above the least direct gap (1/µm) | 0.00 | 0.00 | 0.00 | 0.00 | 0.00 |
| Ideal solar efficiency of a 500 nm film (%) | 11.97 | 11.53 | 11.80 | 0.48 | 10.89 |
| Ideal solar efficiency of a 2 µm film (%) | 13.68 | 13.21 | 13.47 | 0.51 | 13.60 |
| Solar limit of a perfect absorber with the same gap (%) | 22.48 | 22.48 | 22.08 | 0.39 | 25.37 |
| Reflectance at 589 nm (%) | 15.42 | 16.00 | 14.79 | 0.86 | 13.62 |

The error bar of HSE06's gaps is the 0.0181 eV between its two meshes, and covers the mesh alone.

#### Limits

The shift rests on HSE06. Another hybrid can give another gap, which the error bars don't cover.

Local fields differ between the axes, so they can change the birefringence by far more than its error bar here. A self-consistent response to a field includes them, and this spectrum doesn't.

Transitions within an open shell (d–d or f–f), which are weak but can set a crystal's colour, aren't described by independent electrons. Nor are the multiplets and the pull of a hole left in such a shell, so an edge that starts on one is rough.



Further known sources of error: the limited number of empty bands.

## Carrier masses and polarons of MnAg2B12O21 (S1)

The bands are VASP's, in r²SCAN, with a Hubbard U where the polymorph has one.

The values are those of state S1, which stands for the polymorph.

### The bands

The cell, in Å, is the one relaxed in r²SCAN+rVV10, with 36 atoms. Tensors below are in its Cartesian frame, directions in square brackets are the nearest short multiples of its vectors, within 8°, and k-points are fractions of its reciprocal vectors.

```
    0.0000     0.0000     4.7570
    9.3595     0.0000     0.0000
   -4.6797     8.1055     0.0000
```

The density was found in r²SCAN+U without spin–orbit coupling, in VASP, with plane waves to 500 eV on a 6×3×3 mesh. rVV10, which serves the forces, is left out. U − J is 1.6 eV on Mn d, as fixed by matching HSE06's moment in this compound. The moments were started parallel, which needn't be the lowest order, and the cell ended with 3.0 μB. That state is kept at every temperature. That parts the two spins' edges by 15 meV for holes and 1090 meV for electrons. Once heat disorders the moments both spins would count alike, which can double a band's effective density of states and add up to (k/e) ln 2 to the size of its Seebeck coefficient.

VASP printed these iterations, with the energy, its change and the residuals:

```
       N       E                     dE             d eps       ncg     rms          rms(c)
DAV:   1     0.337831438410E+04    0.33783E+04   -0.10731E+05 10912   0.166E+03
DAV:   2     0.494323120889E+02   -0.33289E+04   -0.30943E+04 12842   0.855E+02
DAV:   3    -0.431436825229E+03   -0.48087E+03   -0.46013E+03 16568   0.327E+02
DAV:   4    -0.465602061289E+03   -0.34165E+02   -0.33387E+02 17560   0.102E+02
DAV:   5    -0.467373358329E+03   -0.17713E+01   -0.17246E+01 14312   0.174E+01
DAV:   6    -0.467599715343E+03   -0.22636E+00   -0.22357E+00 17320   0.872E+00    0.373E+01
DAV:   7    -0.358409473861E+03    0.10919E+03   -0.53543E+01 15704   0.577E+01    0.270E+01
DAV:   8    -0.353574276599E+03    0.48352E+01   -0.27816E+01 17000   0.237E+01    0.162E+01
DAV:   9    -0.349823178521E+03    0.37511E+01   -0.12225E+01 17024   0.345E+01    0.959E+00
DAV:  10    -0.349837651283E+03   -0.14473E-01   -0.15925E+00 16744   0.155E+01    0.648E+00
DAV:  11    -0.349756694610E+03    0.80957E-01   -0.19852E+00 16536   0.156E+01    0.298E+00
DAV:  12    -0.349828038337E+03   -0.71344E-01   -0.24373E-01 15996   0.327E+00    0.147E+00
DAV:  13    -0.349845379415E+03   -0.17341E-01   -0.10894E-01 16816   0.397E+00    0.501E-01
DAV:  14    -0.349845853369E+03   -0.47395E-03   -0.13463E-02 16588   0.137E+00    0.250E-01
DAV:  15    -0.349847498026E+03   -0.16447E-02   -0.54224E-03 15750   0.795E-01    0.139E-01
DAV:  16    -0.349847577108E+03   -0.79082E-04   -0.99476E-04 15264   0.341E-01    0.793E-02
DAV:  17    -0.349847584504E+03   -0.73960E-05   -0.66962E-04 13588   0.354E-01    0.317E-02
DAV:  18    -0.349847650432E+03   -0.65927E-04   -0.20106E-04  9136   0.761E-02    0.232E-02
DAV:  19    -0.349847655904E+03   -0.54724E-05   -0.30132E-05  7188   0.878E-02
   1 F= -.34984766E+03 E0= -.34984766E+03  d E =-.121727E-26  mag=     2.9998
```

Transport needs the bands' slopes within a few kT of each edge, which a uniform mesh smooths over where a valley is narrow. So the levels were found on an 8×6×6 mesh. No band bends sharply enough near an edge to need a finer spacing there. The mesh has 58 distinct k-points. 20 valence and 3 conduction levels come within 1.2 eV of the edges, and BoltzTraP2 fitted each by a Fourier series that reaches 90 Å in real space.

These are the levels in eV that VASP returned at those k-points, beginning with the nearest to either edge. V1 is the highest valence level and C1 the lowest conduction level.

| k | V3 | V2 | V1 | C1 | C2 | C3 |
| --- | --- | --- | --- | --- | --- | --- |
| (0, 0, 0) | 2.3241 | 2.3398 | 2.3398 | 3.2674 | 3.2674 | 4.3569 |
| (0.25, 0.333, 0.333) | 2.2703 | 2.4855 | 2.5008 | 3.3112 | 3.3113 | 4.4439 |
| (0, 0, 0.167) | 2.3410 | 2.3417 | 2.3531 | 3.2751 | 3.2787 | 4.3609 |
| (0.125, 0, 0) | 2.3353 | 2.3522 | 2.3522 | 3.2757 | 3.2757 | 4.3783 |
| (0.125, 0, −0.167) | 2.3324 | 2.3635 | 2.3786 | 3.2780 | 3.2882 | 4.3818 |
| (0.375, 0.333, 0.333) | 2.3030 | 2.4754 | 2.4899 | 3.3060 | 3.3060 | 4.4906 |
| (0.125, 0, 0.167) | 2.3359 | 2.3642 | 2.3776 | 3.2810 | 3.2852 | 4.3817 |
| (0.125, 0.333, −0.167) | 2.3530 | 2.3552 | 2.3672 | 3.2865 | 3.2998 | 4.3858 |
| (0, 0.167, 0.167) | 2.3316 | 2.3726 | 2.3839 | 3.2880 | 3.2949 | 4.3668 |
| (0.25, 0.167, 0.333) | 2.3053 | 2.4655 | 2.4807 | 3.3049 | 3.3119 | 4.4417 |
| (0.25, 0.167, 0.5) | 2.2975 | 2.4649 | 2.4800 | 3.3008 | 3.3162 | 4.4417 |
| (0.125, 0, −0.333) | 2.3274 | 2.3924 | 2.4064 | 3.2895 | 3.3067 | 4.3886 |
| (0.125, 0.333, 0.333) | 2.2537 | 2.4633 | 2.4788 | 3.3134 | 3.3134 | 4.3965 |
| (0.5, 0, 0.5) | 2.3922 | 2.4139 | 2.4285 | 3.2902 | 3.3161 | 4.5090 |
| (0, 0, 0.333) | 2.3547 | 2.3652 | 2.3729 | 3.2906 | 3.3018 | 4.3687 |
| (0.25, 0, −0.167) | 2.3472 | 2.3826 | 2.3996 | 3.2907 | 3.3062 | 4.4320 |
| (0.25, 0, −0.333) | 2.3288 | 2.4147 | 2.4301 | 3.2908 | 3.3147 | 4.4371 |
| (0.25, 0.333, −0.167) | 2.3545 | 2.3782 | 2.3941 | 3.2914 | 3.3083 | 4.4347 |
| (0.125, 0.167, 0.167) | 2.3105 | 2.4086 | 2.4224 | 3.2921 | 3.2991 | 4.3880 |
| (0.375, 0.5, −0.167) | 2.3801 | 2.3888 | 2.4025 | 3.2921 | 3.3106 | 4.4873 |
| (0.375, 0, 0.5) | 2.3623 | 2.4301 | 2.4452 | 3.2924 | 3.3151 | 4.4884 |
| (0.25, 0.5, −0.167) | 2.3540 | 2.3822 | 2.3957 | 3.2931 | 3.3100 | 4.4374 |
| (0.125, 0, 0.333) | 2.3374 | 2.3937 | 2.4037 | 3.2942 | 3.3018 | 4.3886 |
| (0.375, 0, −0.333) | 2.3617 | 2.4131 | 2.4276 | 3.2944 | 3.3204 | 4.4866 |
| (0.5, 0.167, 0.5) | 2.3761 | 2.4216 | 2.4362 | 3.2945 | 3.3121 | 4.5089 |
| (0.5, 0.167, 0.333) | 2.3729 | 2.4222 | 2.4372 | 3.2947 | 3.3119 | 4.5090 |
| (0.25, 0, 0.167) | 2.3479 | 2.3848 | 2.4018 | 3.2950 | 3.3018 | 4.4320 |
| (0.375, 0.5, −0.333) | 2.3811 | 2.3909 | 2.4065 | 3.2952 | 3.3074 | 4.4872 |
| (0.375, 0.167, 0.333) | 2.3372 | 2.4582 | 2.4735 | 3.3000 | 3.3128 | 4.4893 |
| (0.25, 0, 0.5) | 2.3337 | 2.4311 | 2.4454 | 3.2961 | 3.3136 | 4.4396 |
| (0.25, 0.5, −0.333) | 2.3590 | 2.3838 | 2.3966 | 3.2961 | 3.3068 | 4.4374 |
| (0.25, 0, 0) | 2.3518 | 2.3703 | 2.3703 | 3.2963 | 3.2964 | 4.4295 |
| (0.125, 0.5, −0.167) | 2.3624 | 2.3639 | 2.3725 | 3.2966 | 3.3101 | 4.3898 |
| (0.25, 0.167, 0.167) | 2.3227 | 2.4305 | 2.4461 | 3.2967 | 3.3103 | 4.4370 |
| (0.375, 0.167, 0.5) | 2.3355 | 2.4574 | 2.4721 | 3.2968 | 3.3161 | 4.4893 |
| (0.125, 0, 0.5) | 2.3355 | 2.4058 | 2.4172 | 3.2979 | 3.3133 | 4.3919 |
| (0.125, 0.5, −0.333) | 2.3616 | 2.3633 | 2.3734 | 3.2980 | 3.3086 | 4.3898 |
| (0, 0, 0.5) | 2.3645 | 2.3750 | 2.3795 | 3.2982 | 3.3135 | 4.3724 |
| (0.375, −0.333, −0.333) | 2.3645 | 2.3802 | 2.3940 | 3.2985 | 3.2985 | 4.4875 |
| (0.5, 0, 0.333) | 2.3877 | 2.3993 | 2.4154 | 3.2995 | 3.3191 | 4.5074 |
| (0.375, 0.333, −0.167) | 2.3761 | 2.3796 | 2.3984 | 3.3005 | 3.3153 | 4.4850 |
| (0.25, 0, 0.333) | 2.3398 | 2.4183 | 2.4330 | 3.3006 | 3.3045 | 4.4371 |
| (0.5, 0.333, 0.333) | 2.3442 | 2.4345 | 2.4484 | 3.3007 | 3.3007 | 4.5098 |
| (0.25, −0.333, −0.333) | 2.3567 | 2.3567 | 2.3663 | 3.3009 | 3.3010 | 4.4374 |
| (0, 0.167, 0.5) | 2.3186 | 2.4004 | 2.4138 | 3.3010 | 3.3111 | 4.3724 |
| (0, 0.167, 0.333) | 2.3233 | 2.4001 | 2.4121 | 3.3013 | 3.3109 | 4.3724 |
| (0.375, 0.167, 0.167) | 2.3492 | 2.4260 | 2.4420 | 3.3024 | 3.3186 | 4.4861 |
| (0.125, 0.167, 0.5) | 2.2900 | 2.4421 | 2.4568 | 3.3027 | 3.3137 | 4.3940 |
| (0.375, 0, 0.333) | 2.3615 | 2.4177 | 2.4352 | 3.3031 | 3.3115 | 4.4865 |
| (0.125, 0.167, 0.333) | 2.2952 | 2.4424 | 2.4562 | 3.3052 | 3.3112 | 4.3940 |
| (0.5, 0.167, 0.167) | 2.3785 | 2.3962 | 2.4124 | 3.3056 | 3.3192 | 4.5066 |
| (0.125, −0.333, −0.333) | 2.3237 | 2.3730 | 2.3873 | 3.3061 | 3.3062 | 4.3904 |
| (0.375, 0, −0.167) | 2.3618 | 2.3816 | 2.3980 | 3.3073 | 3.3221 | 4.4829 |
| (0, 0.333, 0.333) | 2.2805 | 2.4189 | 2.4340 | 3.3111 | 3.3111 | 4.3742 |
| (0.375, 0, 0.167) | 2.3589 | 2.3846 | 2.4031 | 3.3131 | 3.3162 | 4.4828 |
| (0.375, 0, 0) | 2.3545 | 2.3719 | 2.3719 | 3.3183 | 3.3184 | 4.4809 |
| (0.5, 0, 0.167) | 2.3675 | 2.3746 | 2.3844 | 3.3183 | 3.3250 | 4.5041 |
| (0.5, 0, 0) | 2.3485 | 2.3642 | 2.3642 | 3.3278 | 3.3279 | 4.5024 |

BoltzTraP2 returned 2.5015 eV for the valence band's top and 3.2674 eV for the conduction band's bottom. Their difference is a gap of 0.766 eV, against 0.893 eV in the run that relaxed the cell, which had rVV10 and other settings, and no Hubbard term. The gap is left as it is, with no hybrid's correction.

A series can swing between its points, so 40 further k-points beside the edges were calculated and kept out of the fit:

| k | V1 calculated | V1 fitted | C1 calculated | C1 fitted |
| --- | --- | --- | --- | --- |
| (−0.004, 0.007, 0.012) | 2.3400 | 2.3399 | 3.2674 | 3.2675 |
| (0.02, −0.019, 0.009) | 2.3408 | 2.3403 | 3.2676 | 3.2677 |
| (0.012, 0.047, −0.032) | 2.3408 | 2.3407 | 3.2679 | 3.2680 |
| (0.051, −0.038, −0.059) | 2.3478 | 2.3466 | 3.2700 | 3.2706 |
| (−0.004, 0.007, 0.178) | 2.3551 | 2.3555 | 3.2764 | 3.2764 |
| (0.02, −0.019, 0.175) | 2.3527 | 2.3536 | 3.2755 | 3.2754 |
| (0.012, 0.047, 0.135) | 2.3555 | 2.3541 | 3.2754 | 3.2751 |
| (0.051, −0.038, 0.108) | 2.3482 | 2.3476 | 3.2707 | 3.2712 |
| (0.121, 0.007, 0.012) | 2.3540 | 2.3519 | 3.2749 | 3.2753 |
| (0.145, −0.019, 0.009) | 2.3579 | 2.3568 | 3.2779 | 3.2781 |
| (0.137, 0.047, −0.032) | 2.3599 | 2.3573 | 3.2766 | 3.2773 |
| (0.176, −0.038, −0.059) | 2.3722 | 2.3710 | 3.2814 | 3.2824 |
| (0.121, 0.007, 0.178) | 2.3803 | 2.3804 | 3.2822 | 3.2820 |
| (0.145, −0.019, 0.175) | 2.3797 | 2.3801 | 3.2820 | 3.2823 |
| (0.137, 0.047, 0.135) | 2.3857 | 2.3849 | 3.2823 | 3.2820 |
| (0.176, −0.038, 0.108) | 2.3737 | 2.3727 | 3.2819 | 3.2827 |
| (0.121, 0.007, −0.155) | 2.3760 | 2.3753 | 3.2771 | 3.2772 |
| (0.145, −0.019, −0.158) | 2.3806 | 2.3811 | 3.2793 | 3.2793 |
| (0.137, 0.047, −0.198) | 2.3897 | 2.3896 | 3.2805 | 3.2805 |
| (0.176, −0.038, −0.226) | 2.3965 | 2.3961 | 3.2846 | 3.2844 |
| (0.121, 0.341, 0.345) | 2.4775 | 2.4777 | 3.3128 | 3.3133 |
| (0.145, 0.315, 0.342) | 2.4839 | 2.4833 | 3.3128 | 3.3132 |
| (0.137, 0.381, 0.301) | 2.4807 | 2.4803 | 3.3120 | 3.3126 |
| (0.176, 0.295, 0.274) | 2.4857 | 2.4849 | 3.3092 | 3.3099 |
| (0.246, 0.174, 0.345) | 2.4832 | 2.4832 | 3.3052 | 3.3054 |
| (0.27, 0.148, 0.342) | 2.4784 | 2.4787 | 3.3038 | 3.3038 |
| (0.262, 0.214, 0.301) | 2.4873 | 2.4871 | 3.3053 | 3.3056 |
| (0.301, 0.129, 0.274) | 2.4638 | 2.4647 | 3.3026 | 3.3024 |
| (0.246, 0.174, −0.488) | 2.4790 | 2.4789 | 3.3008 | 3.3008 |
| (0.27, 0.148, −0.491) | 2.4776 | 2.4778 | 3.2992 | 3.2991 |
| (0.262, 0.214, 0.468) | 2.4889 | 2.4887 | 3.3033 | 3.3040 |
| (0.301, 0.129, 0.441) | 2.4790 | 2.4798 | 3.2994 | 3.2998 |
| (0.246, 0.341, 0.345) | 2.5004 | 2.5003 | 3.3107 | 3.3112 |
| (0.27, 0.315, 0.342) | 2.5011 | 2.5012 | 3.3099 | 3.3102 |
| (0.262, 0.381, 0.301) | 2.4999 | 2.4999 | 3.3091 | 3.3099 |
| (0.301, 0.295, 0.274) | 2.4954 | 2.4953 | 3.3052 | 3.3061 |
| (0.371, 0.341, 0.345) | 2.4905 | 2.4905 | 3.3052 | 3.3060 |
| (0.395, 0.315, 0.342) | 2.4849 | 2.4852 | 3.3041 | 3.3047 |
| (0.387, 0.381, 0.301) | 2.4860 | 2.4860 | 3.3032 | 3.3045 |
| (0.426, 0.295, 0.274) | 2.4719 | 2.4720 | 3.2994 | 3.3005 |

Over all the bands, weighted by how near each level is to its edge, the root mean square miss is 0.9 meV. The series overshoots the calculated edges by 1 meV at most.

### Valleys and band edges

A valley is a minimum of a band's distance from the gap. Minima with a barrier of under 15 meV between them count as one valley, which is placed at a point of symmetry if it holds one, and its depth is that of its lowest point. These lie within 0.3 eV of their edge. Copies are those that symmetry makes, less any that are joined in that way, and more copies or bands hold more carriers at the same energy. Each band here holds one electron to a cell, since the two spins are counted apart.

| Carriers | k | Depth (eV) | Copies | Bands |
| --- | --- | --- | --- | --- |
| holes | (0.274, 0.333, 0.333) | 0.000 | 2 | 1 |
| holes | (0.274, 0.333, 0.333) | 0.015 | 2 | 1 |
| holes | (0.5, 0.5, 0.5) | 0.109 | 1 | 1 |
| holes | (0.5, 0.5, 0) | 0.126 | 1 | 1 |
| holes | (0.369, −0.333, −0.333) | 0.137 | 2 | 2 |
| holes | (0.5, 0, 0) | 0.190 | 1 | 2 |
| electrons | (0, 0, 0) | 0.000 | 1 | 2 |

The highest valence band is 0.16 eV wide among the calculated points, and the lowest conduction band 0.06 eV.

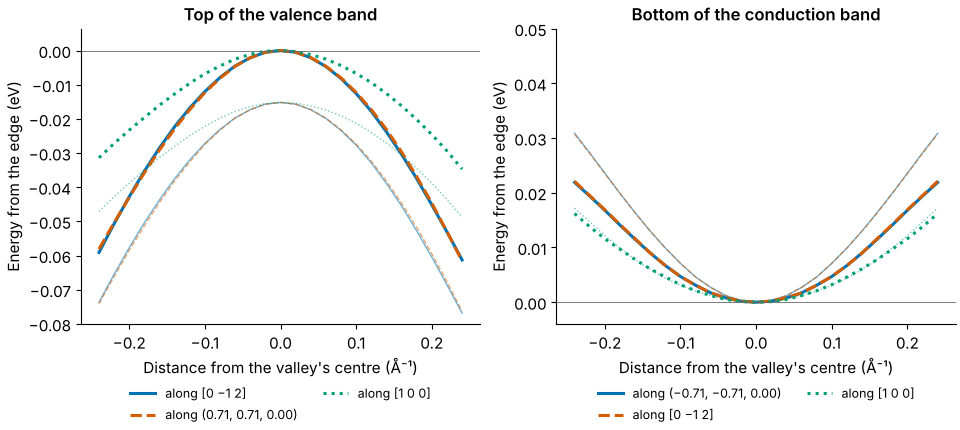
The interpolated bands of MnAg2B12O21 (S1) near each edge, in r²SCAN+U, along the three principal axes of that side's conductivity. Thick lines are the band at the edge, and thin ones any of the next three that come into view. The two panels have their own scales.

The band at the holes' edge, in eV from that edge, through k = (0.274, 0.333, 0.333):

| Distance (Å⁻¹) | Along [0 −1 2] | Along (0.71, 0.71, 0.00) | Along [1 0 0] |
| --- | --- | --- | --- |
| −0.24 | −0.0591 | −0.0581 | −0.0314 |
| −0.22 | −0.0507 | −0.0504 | −0.0272 |
| −0.20 | −0.0428 | −0.0430 | −0.0233 |
| −0.18 | −0.0353 | −0.0358 | −0.0196 |
| −0.16 | −0.0285 | −0.0291 | −0.0160 |
| −0.14 | −0.0223 | −0.0229 | −0.0127 |
| −0.12 | −0.0168 | −0.0173 | −0.0096 |
| −0.10 | −0.0120 | −0.0123 | −0.0068 |
| −0.08 | −0.0079 | −0.0081 | −0.0045 |
| −0.06 | −0.0045 | −0.0046 | −0.0025 |
| −0.04 | −0.0021 | −0.0021 | −0.0011 |
| −0.02 | −0.0005 | −0.0005 | −0.0002 |
| 0.00 | 0.0000 | 0.0000 | 0.0000 |
| 0.02 | −0.0005 | −0.0005 | −0.0003 |
| 0.04 | −0.0021 | −0.0021 | −0.0012 |
| 0.06 | −0.0047 | −0.0046 | −0.0025 |
| 0.08 | −0.0082 | −0.0080 | −0.0044 |
| 0.10 | −0.0126 | −0.0123 | −0.0067 |
| 0.12 | −0.0178 | −0.0173 | −0.0094 |
| 0.14 | −0.0238 | −0.0231 | −0.0126 |
| 0.16 | −0.0304 | −0.0297 | −0.0162 |
| 0.18 | −0.0375 | −0.0369 | −0.0202 |
| 0.20 | −0.0452 | −0.0447 | −0.0246 |
| 0.22 | −0.0531 | −0.0530 | −0.0294 |
| 0.24 | −0.0613 | −0.0616 | −0.0347 |

Its rise is its mean move away from the gap at ±0.04 Å⁻¹, and a parabola has m/mₑ = 3.81 eV Å² × k² over that rise. These masses are the fitted series' at this one point, and the next section's average over all the warm carriers.

| Along | Rise (meV) | Mass (mₑ) |
| --- | --- | --- |
| [0 −1 2] | 2.10 | 2.9 |
| (0.71, 0.71, 0.00) | 2.10 | 2.9 |
| [1 0 0] | 1.15 | 5.3 |

The band at the electrons' edge, in eV from that edge, through k = (0, 0, 0):

| Distance (Å⁻¹) | Along (−0.71, −0.71, 0.00) | Along [0 −1 2] | Along [1 0 0] |
| --- | --- | --- | --- |
| −0.24 | 0.0219 | 0.0221 | 0.0162 |
| −0.22 | 0.0194 | 0.0195 | 0.0138 |
| −0.20 | 0.0168 | 0.0169 | 0.0116 |
| −0.18 | 0.0141 | 0.0142 | 0.0097 |
| −0.16 | 0.0115 | 0.0116 | 0.0078 |
| −0.14 | 0.0090 | 0.0090 | 0.0061 |
| −0.12 | 0.0067 | 0.0067 | 0.0046 |
| −0.10 | 0.0047 | 0.0047 | 0.0032 |
| −0.08 | 0.0031 | 0.0031 | 0.0021 |
| −0.06 | 0.0017 | 0.0017 | 0.0012 |
| −0.04 | 0.0008 | 0.0008 | 0.0005 |
| −0.02 | 0.0002 | 0.0002 | 0.0001 |
| 0.00 | 0.0000 | 0.0000 | 0.0000 |
| 0.02 | 0.0002 | 0.0002 | 0.0001 |
| 0.04 | 0.0008 | 0.0008 | 0.0005 |
| 0.06 | 0.0017 | 0.0017 | 0.0012 |
| 0.08 | 0.0031 | 0.0031 | 0.0021 |
| 0.10 | 0.0047 | 0.0047 | 0.0032 |
| 0.12 | 0.0067 | 0.0067 | 0.0046 |
| 0.14 | 0.0090 | 0.0090 | 0.0061 |
| 0.16 | 0.0115 | 0.0116 | 0.0078 |
| 0.18 | 0.0141 | 0.0142 | 0.0097 |
| 0.20 | 0.0168 | 0.0169 | 0.0116 |
| 0.22 | 0.0194 | 0.0195 | 0.0138 |
| 0.24 | 0.0219 | 0.0221 | 0.0162 |

Its rises and masses are found in the same way. A rise that is smaller than the fit's miss gives only a rough mass.

| Along | Rise (meV) | Mass (mₑ) |
| --- | --- | --- |
| (−0.71, −0.71, 0.00) | 0.80 | 7.6 |
| [0 −1 2] | 0.80 | 7.6 |
| [1 0 0] | 0.50 | 12 |

### Effective masses

The mass that counts for conduction averages over every valley and band that the carriers occupy. With one time τ between collisions, σ = ne²τ/m, so the calculated σ/τ and n give the tensor 1/m without any knowledge of τ.

For holes at 300 K, BoltzTraP2 returned these densities and conductivities, with σ/τ in 10¹⁶ S/(m s):

| Fermi level into the band (eV) | Holes per cm³ | xx | xy | xz | yy | yz | zz |
| --- | --- | --- | --- | --- | --- | --- | --- |
| −0.270 | 1.13×10¹⁶ | 0.0062 | 0.0000 | 0.0000 | 0.0062 | 0.0000 | 0.0034 |
| −0.250 | 2.45×10¹⁶ | 0.0135 | 0.0000 | 0.0000 | 0.0135 | 0.0000 | 0.0074 |
| −0.230 | 5.31×10¹⁶ | 0.0293 | 0.0000 | 0.0000 | 0.0293 | 0.0000 | 0.0161 |
| −0.210 | 1.15×10¹⁷ | 0.0636 | 0.0000 | 0.0000 | 0.0636 | 0.0000 | 0.0350 |
| −0.190 | 2.49×10¹⁷ | 0.1378 | 0.0000 | 0.0000 | 0.1378 | 0.0000 | 0.0759 |
| −0.170 | 5.40×10¹⁷ | 0.2986 | 0.0000 | 0.0000 | 0.2986 | 0.0000 | 0.1644 |
| −0.150 | 1.17×10¹⁸ | 0.6469 | 0.0000 | 0.0000 | 0.6469 | 0.0000 | 0.3561 |
| −0.130 | 2.54×10¹⁸ | 1.4004 | 0.0000 | 0.0000 | 1.4004 | 0.0000 | 0.7710 |
| −0.110 | 5.48×10¹⁸ | 3.0276 | 0.0000 | 0.0000 | 3.0276 | 0.0000 | 1.6670 |
| −0.090 | 1.18×10¹⁹ | 6.5258 | 0.0000 | 0.0000 | 6.5258 | 0.0000 | 3.5936 |
| −0.070 | 2.54×10¹⁹ | 13.9760 | 0.0000 | 0.0000 | 13.9760 | 0.0000 | 7.6983 |
| −0.050 | 5.42×10¹⁹ | 29.5386 | 0.0000 | 0.0000 | 29.5386 | 0.0000 | 16.2799 |

Between those rows, the 1.0×10¹⁷ holes per cm³ of a net doping of 10¹⁷ have this σ/τ, in the same unit:

```
    0.055276     0.000000     0.000000
    0.000000     0.055276     0.000000
    0.000000     0.000000     0.030432
```

Dividing by ne²/mₑ = 0.2818, also in that unit, gives 1/m in 1/mₑ:

```
    0.19616     0.00000     0.00000
    0.00000     0.19616     0.00000
    0.00000     0.00000     0.10799
```

Its principal masses are 5.1 along [0 1 −2], 5.1 along (0.71, 0.71, 0.00) and 9.3 along [1 0 0]. The conductivity mass of grains side by side is their harmonic mean, 6.00 mₑ. The Fermi level lies 0.214 eV from the edge, inside the gap, where one parabolic band of free electrons would hold 6.47×10¹⁵ per cm³. The density-of-states mass is therefore (1.00×10¹⁷/6.47×10¹⁵)^(2/3) = 6.20 mₑ.

With four different tenths of the k-points left out of the fit, though never the two at the edges, the conductivity mass is 5.980, 6.052, 6.039 and 5.978. Its largest change, 0.056 mₑ, is taken as the error from the sampling.

For electrons at 300 K, BoltzTraP2 returned these densities and conductivities, with σ/τ in 10¹⁶ S/(m s):

| Fermi level into the band (eV) | Electrons per cm³ | xx | xy | xz | yy | yz | zz |
| --- | --- | --- | --- | --- | --- | --- | --- |
| −0.306 | 1.12×10¹⁶ | 0.0006 | 0.0000 | 0.0000 | 0.0006 | 0.0000 | 0.0003 |
| −0.286 | 2.44×10¹⁶ | 0.0014 | 0.0000 | 0.0000 | 0.0014 | 0.0000 | 0.0007 |
| −0.266 | 5.28×10¹⁶ | 0.0030 | 0.0000 | 0.0000 | 0.0030 | 0.0000 | 0.0015 |
| −0.246 | 1.14×10¹⁷ | 0.0064 | 0.0000 | 0.0000 | 0.0064 | 0.0000 | 0.0032 |
| −0.226 | 2.48×10¹⁷ | 0.0140 | 0.0000 | 0.0000 | 0.0140 | 0.0000 | 0.0068 |
| −0.206 | 5.38×10¹⁷ | 0.0302 | 0.0000 | 0.0000 | 0.0302 | 0.0000 | 0.0148 |
| −0.186 | 1.17×10¹⁸ | 0.0655 | 0.0000 | 0.0000 | 0.0655 | 0.0000 | 0.0321 |
| −0.166 | 2.53×10¹⁸ | 0.1420 | 0.0000 | 0.0000 | 0.1420 | 0.0000 | 0.0695 |
| −0.146 | 5.47×10¹⁸ | 0.3073 | 0.0000 | 0.0000 | 0.3073 | 0.0000 | 0.1504 |
| −0.126 | 1.18×10¹⁹ | 0.6640 | 0.0000 | 0.0000 | 0.6640 | 0.0000 | 0.3250 |
| −0.106 | 2.56×10¹⁹ | 1.4299 | 0.0000 | 0.0000 | 1.4299 | 0.0000 | 0.6998 |
| −0.086 | 5.51×10¹⁹ | 3.0557 | 0.0000 | 0.0000 | 3.0557 | 0.0000 | 1.4954 |

Between those rows, the 1.0×10¹⁷ electrons per cm³ of a net doping of 10¹⁷ have this σ/τ, in the same unit:

```
    0.005624     0.000000     0.000000
    0.000000     0.005624     0.000000
    0.000000     0.000000     0.002752
```

Dividing by ne²/mₑ = 0.2818, also in that unit, gives 1/m in 1/mₑ:

```
    0.01996     0.00000     0.00000
    0.00000     0.01996     0.00000
    0.00000     0.00000     0.00977
```

Its principal masses are over 30 along (0.71, 0.71, 0.00), over 30 along [0 1 −2] and over 30 along [1 0 0]. The conductivity mass of grains side by side is their harmonic mean, 60.4 mₑ, which says only that the band is flat and its carriers are localised. The Fermi level lies 0.249 eV from the edge, inside the gap, where one parabolic band of free electrons would hold 1.62×10¹⁵ per cm³. The density-of-states mass is therefore (1.00×10¹⁷/1.62×10¹⁵)^(2/3) = 15.6 mₑ.

With four different tenths of the k-points left out of the fit, though never the two at the edges, the conductivity mass is 60.79, 61.28, 60.55 and 60.44. Its largest change, 0.90 mₑ, is taken as the error from the sampling. BoltzTraP2's four fits and sums, for both carriers, took 20 s on 4 CPUs (Intel Xeon).

Hotter carriers reach further from the edge, where a band is no longer a parabola and other valleys begin:

| Carriers | T (K) | Lightest | Middle | Heaviest | Conductivity mass | Density-of-states mass |
| --- | --- | --- | --- | --- | --- | --- |
| holes | 300 | 5.10 | 5.10 | 9.26 | 6.00 | 6.20 |
| holes | 600 | 10.5 | 10.5 | 17.7 | 12.1 | 7.81 |
| holes | 900 | 17.7 | 17.7 | 28.2 | 20.2 | 8.37 |
| electrons | 300 | over 30 | over 30 | over 30 | over 30 | 15.6 |
| electrons | 600 | over 30 | over 30 | over 30 | over 30 | 11.8 |
| electrons | 900 | over 30 | over 30 | over 30 | over 30 | 9.03 |

### Polarons

A carrier in a polar crystal polarises the ions round it, and drags that cloud along. The coupling comes from the gap between the electronic permittivity ε∞ and the static one ε₀, which were calculated with the infrared response:

```
    3.590     0.000     0.000
    0.000     3.590     0.000
    0.000     0.000     2.575
```

```
    6.652     0.000     0.000
    0.000     6.652     0.000
    0.000     0.000     4.802
```

For long waves along x, y and z the longitudinal modes are the zeros of ε(ω), and each contributes a part of 1/ε∞ − 1/ε₀, here divided by three for the mean over the directions. The strongest are:

| Wave along | Energy (meV) | Frequency (THz) | Part of 1/ε∞ − 1/ε₀ |
| --- | --- | --- | --- |
| z | 160.8 | 38.88 | 0.0187 |
| z | 9.6 | 2.33 | 0.0160 |
| z | 186.0 | 44.98 | 0.0124 |
| y | 186.0 | 44.97 | 0.0085 |
| x | 186.0 | 44.97 | 0.0085 |
| x | 151.3 | 36.58 | 0.0083 |
| y | 151.3 | 36.58 | 0.0083 |
| x | 120.7 | 29.20 | 0.0055 |
| y | 120.7 | 29.20 | 0.0055 |
| x | 16.5 | 3.98 | 0.0050 |
| y | 16.5 | 3.98 | 0.0050 |
| y | 170.7 | 41.27 | 0.0050 |
| x | 170.7 | 41.27 | 0.0050 |
| z | 78.4 | 18.96 | 0.0032 |
| z | 10.6 | 2.57 | 0.0027 |
| y | 65.5 | 15.85 | 0.0027 |
| x | 65.5 | 15.85 | 0.0027 |
| z | 104.5 | 25.26 | 0.0017 |
| y | 27.3 | 6.60 | 0.0017 |
| x | 27.3 | 6.60 | 0.0017 |
| y | 14.6 | 3.53 | 0.0015 |
| x | 14.6 | 3.53 | 0.0015 |
| x | 79.4 | 19.19 | 0.0013 |
| y | 79.4 | 19.19 | 0.0013 |
| z | 179.5 | 43.40 | 0.0013 |
| z | 101.4 | 24.51 | 0.0009 |
| z | 16.6 | 4.02 | 0.0008 |
| y | 5.7 | 1.38 | 0.0007 |
| x | 5.7 | 1.38 | 0.0007 |
| z | 62.9 | 15.20 | 0.0006 |

All of them add up to 0.1455. They are replaced by the one phonon that a slow carrier would absorb as often, which is 42.2 meV at 300 K.

The electrons have a mass over 30, so they are localised already, and the models of a polaron and a hydrogen-like dopant don't apply to them.

For holes, with their conductivity mass at 300 K, Fröhlich's coupling is α = (1/ε∞ − 1/ε₀) √(m Ry/ħω) = 0.1455 × √(6.00 × 13.606/0.0422) = 6.40. Feynman's model ties the carrier by a spring to a second particle that stands for the cloud, and chooses its two frequencies v and w, in units of ω, to make the energy least. At 0 K they are 5.05 and 1.76, which binds the polaron by 306 meV. At 300 K the free energy is least for 8.72 and 2.67. The length √(ħ/mω) is 5.5 Å, so the radius is 5.5 × √(3v/(2(v² − w²))) = 2.4 Å. That is under 5 Å, no more than a few bonds, so the continuum fails: its binding isn't to be believed, and its mass and mobility aren't given. Such a carrier is likely to trap itself on one site and move by hopping.

| Carriers | T (K) | Phonon (meV) | α | v | w | Radius (Å) |
| --- | --- | --- | --- | --- | --- | --- |
| holes | 300 | 42.2 | 6.40 | 8.72 | 2.67 | 2.4 |
| holes | 600 | 52.5 | 5.74 | 10.43 | 4.75 | 2.1 |
| holes | 900 | 55.5 | 5.58 | 13.16 | 7.11 | 1.9 |

The model takes one round, parabolic band, with its mass at 300 K in every row, and one phonon, and leaves out the short-range pull of the lattice, which can trap a carrier even where the radius is large.

### The undoped crystal, and its dopants

A band holds carriers as N = 2(m kT/2πħ²)^(3/2) levels at its edge would, with m the density-of-states mass above. Heat then excites nᵢ = √(N_c N_v) exp(−E_g/2kT) of each kind. The gap is 0.766 eV, as these bands have it, and is kept at its value for atoms at rest.

| T (K) | N_c (per cm³) | N_v (per cm³) | E_g/2kT | nᵢ (per cm³) | Fermi level above the valence top (eV) |
| --- | --- | --- | --- | --- | --- |
| 300 | 1.55×10²¹ | 3.88×10²⁰ | 14.81 | 2.86×10¹⁴ | 0.365 |
| 600 | 2.86×10²¹ | 1.55×10²¹ | 7.41 | 1.28×10¹⁸ | 0.367 |
| 900 | 3.54×10²¹ | 3.16×10²¹ | 4.94 | 2.40×10¹⁹ | 0.379 |

A singly charged acceptor that kept the band's shape would hold one of its holes as a hydrogen atom does. With the mean static permittivity of 6.036, it is bound by 13.606 eV × 6.00/6.036² = 2240 meV, at a radius of 0.529 Å × 6.036/6.00 = 0.53 Å. That is under 5 Å, too small for this picture, so the real level depends on the dopant and is likely to be deep.

### Limits

A mass's error bar is its largest change when a tenth of the k-points is left out of the fit. That covers the sampling alone, and not the functional or the model. Spin–orbit coupling is left out of S1, though heavy elements make up much of a band edge in the run that relaxed the cell, so that side's mass is uncertain. Any open shell's filling is the one in which the run settled, and wasn't compared with others. No Boltzmann mobility is given. Moments that heat has disordered would scatter the carriers and change their bands, which this calculation leaves out. Whether the crystal can be doped is a question for its defects.

Further known sources of error: a numerical error that none of the above covers.

## The gap against temperature of MnAg2B12O21 in polymorph S1

Structure: S1 (P-3), 36 atoms
Spins: parallel (Mn↑), held fully ordered at every temperature; U − J: Mn 1.6 eV, from the calculation of the Hubbard U

Atoms move even at 0 K, and that moves the band edges. The shift is found here by freezing the motion. In a supercell every phonon is given its root mean square amplitude at a temperature, with a random sign, and DFT gives the levels of that one arrangement. Each pattern of signs is calculated forward and reversed, which cancels every term that is odd in the displacements, and several patterns show how much is left of the cross terms between modes. The same signs serve at every temperature. Freezing the atoms is sound between levels that lie far more than a phonon's energy apart, and is rough for closer ones.

The levels are from VASP with r²SCAN+rVV10+U at a cutoff of 500 eV. The density is summed at the one wave vector (¼, ¼, ¼) of the supercell, which can split degenerate levels a little, and the wave vectors of the band edges are added with no weight. The weighted point alone sets the Fermi level, so the occupations that VASP prints at the others mean nothing, and the edges are found by counting bands. Only differences from the same supercell at rest are used. A single edge's shift is measured from the cell's mean electrostatic potential, and only the gap's is free of that reference.

### The magnetic state

The crystal's own cell was first run in r²SCAN+rVV10+U with its moment free, at 600 eV and on a 5×3×3 mesh. VASP's last line, and its levels at the edges, were:

```
   1 F= -.34380591E+03 E0= -.34380591E+03  d E =-.129785E-70  mag=     3.0000
 spin component 1
 k-point    10 :       0.2000    0.3333    0.3333
  band No.  band energies     occupation
    108       2.2565      1.00000
    109       2.4912      1.00000
    110       3.3051      0.00000
    111       3.3051      0.00000
 spin component 1
 k-point     1 :       0.0000    0.0000    0.0000
  band No.  band energies     occupation
    108       2.3353      1.00000
    109       2.3353      1.00000
    110       3.2590      0.00000
    111       3.2590      0.00000
```

The moments within the atoms' spheres, in μB, are +2.96 on Mn, and the gap is 0.768 eV. Every supercell is held at this cell's net moment, 3 μB for each cell in it, and takes these edges' wave vectors. The supercells' energies can't be compared with this one, as their cutoff and wave vectors differ.

### The supercells and their phonons

A displaced supercell samples only the phonons whose waves fit it, so it should be wide in every direction. Among the multiples of the cell of its size, the roundest was taken, and a smaller one to show how much the size matters.

| Supercell | Atoms | Rows, in the cell's vectors | Lengths (Å) | Volume (Å³) |
| --- | --- | --- | --- | --- |
| Main | 72 | 0 0 1; 2 0 0; 1 1 0 | 9.36, 9.51, 10.50 | 722 |
| Small | 36 | 1 0 0; 0 1 0; 0 0 1 | 4.76, 9.36, 9.36 | 361 |

The phonons come from PET-MAD, a potential learned from r²SCAN, which is the one meant here unless another is named, by displacements of 0.02 Å at DFT's lattice. Its atoms were first relaxed, and moved by at most 0.083 Å. The modes are then laid on DFT's own positions. The main supercell has 213 modes besides the translations, of which 2 lie under 0.25 THz or are imaginary and are given no amplitude. Their frequencies in THz are:

```
0.38i 0.26i 0.92 0.95 1.41 1.67 1.71 2.23 2.27 2.32 2.63 2.68 2.77 2.95 2.96 3.09
3.09 3.10 3.27 3.33 3.35 3.40 3.50 3.79 3.79 4.10 4.20 4.33 4.53 4.98 4.99 5.13
5.75 6.10 6.17 6.20 6.41 6.60 6.60 6.69 6.71 6.73 6.82 7.15 7.80 7.83 8.45 8.58
8.62 8.64 8.65 8.70 8.74 8.76 8.82 8.92 9.03 9.17 9.29 9.40 9.42 9.43 9.47 9.61
9.80 9.98 10.35 10.39 10.40 11.36 11.38 11.44 11.46 11.48 11.52 11.63 12.17 12.41 12.69 12.71
12.72 13.66 13.72 13.75 13.78 14.91 15.01 15.05 15.21 15.24 15.26 15.39 15.68 16.84 16.84 17.20
17.45 17.49 17.56 17.59 17.62 17.63 17.66 17.74 17.74 17.97 18.15 18.26 18.43 18.45 18.48 18.57
18.58 18.74 18.77 18.96 19.19 19.21 19.22 19.74 19.75 19.76 19.78 20.38 20.39 20.57 20.77 20.79
20.85 20.87 20.94 21.27 21.30 21.48 21.50 21.95 22.02 22.05 23.19 23.78 23.82 24.36 25.29 25.30
25.75 25.77 25.79 25.82 25.82 25.89 26.13 26.41 26.44 26.86 27.03 27.08 27.10 27.16 27.38 28.64
28.69 28.72 28.82 28.97 28.99 29.08 29.16 29.30 29.33 29.43 30.05 31.33 31.47 31.57 31.78 31.82
31.96 32.72 32.88 33.17 34.19 34.21 34.24 34.26 34.48 34.70 34.72 34.97 35.08 39.69 39.90 40.00
40.26 40.28 40.37 40.40 40.42 40.64 41.17 41.39 41.51 42.04 42.11 42.29 42.31 42.32 42.59 43.46
43.82 43.85 43.91 43.92 44.00
```

A mode of angular frequency ω has the mean square amplitude σ² = (ħ/2ω) coth(ħω/2kT), in coordinates weighted by the square root of the mass. Summed over the modes, that gives each element's root mean square displacement along one axis, in pm:

| T (K) | B | O | Mn | Ag |
| --- | --- | --- | --- | --- |
| 0 | 5.1 | 5.6 | 3.7 | 4.6 |
| 75 | 5.5 | 6.1 | 4.4 | 6.8 |
| 150 | 6.2 | 7.2 | 5.5 | 9.3 |
| 300 | 7.7 | 9.3 | 7.3 | 13.1 |
| 600 | 10.2 | 12.7 | 10.2 | 18.4 |

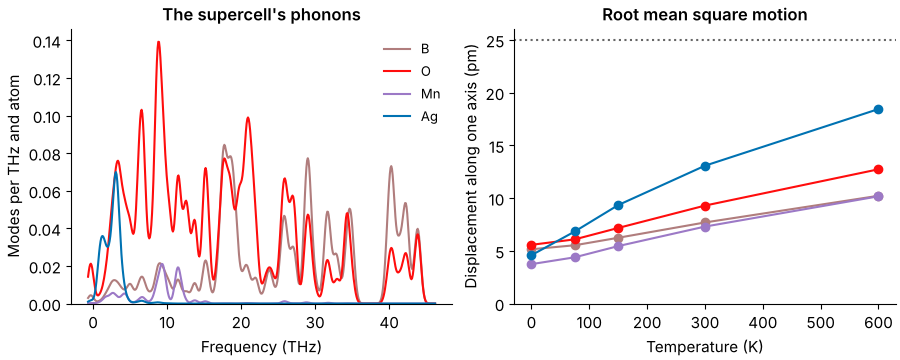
The phonons from which the supercell of 72 atoms is displaced, divided among the elements by their shares of each mode's kinetic energy (left), and each element's harmonic motion (right). Temperatures at which any element passes the dotted line aren't used.

Harmonic motion is taken as a guide only up to 25 pm, and the supercells are displaced as at 0, 300 and 600 K.

### The main supercell, of 72 atoms

At rest its 430 electrons fill 218 and 212 bands in the two spins. VASP's settings, its cycles and its levels round the gap were:

```
ENCUT = 500
EDIFF = 2.16e-05
NBANDS = 283
ISMEAR = 0
SIGMA = 0.02
ISPIN = 2
NUPDOWN = 6
LDAU = True
LDAUL = -1 -1 2 -1
LDAUU = 0.0 0.0 1.6 0.0
METAGGA = R2SCAN
LUSE_VDW = True
BPARAM = 11.95
CPARAM = 0.0093
ISYM = -1
```

```
       N       E                     dE             d eps       ncg     rms          rms(c)
DAV:   1     0.666550223811E+04    0.66655E+04   -0.21496E+05  4320   0.165E+03
DAV:   2     0.147909195132E+03   -0.65176E+04   -0.60417E+04  3940   0.847E+02
DAV:   3    -0.832577309508E+03   -0.98049E+03   -0.92948E+03  6455   0.323E+02
DAV:   4    -0.916830764743E+03   -0.84253E+02   -0.81996E+02  6820   0.126E+02
DAV:   5    -0.921689208979E+03   -0.48584E+01   -0.46936E+01  5070   0.195E+01
DAV:   6    -0.922685288407E+03   -0.99608E+00   -0.97980E+00  6680   0.136E+01    0.524E+01
DAV:   7    -0.704213375168E+03    0.21847E+03   -0.99950E+01  5970   0.577E+01    0.371E+01
DAV:   8    -0.693759129110E+03    0.10454E+02   -0.44289E+01  6450   0.212E+01    0.222E+01
DAV:   9    -0.687280377842E+03    0.64788E+01   -0.21501E+01  6390   0.342E+01    0.137E+01
DAV:  10    -0.687514775836E+03   -0.23440E+00   -0.31545E+00  6250   0.177E+01    0.908E+00
DAV:  11    -0.687248843350E+03    0.26593E+00   -0.32507E+00  6280   0.146E+01    0.453E+00
DAV:  12    -0.687442386159E+03   -0.19354E+00   -0.49070E-01  6360   0.307E+00    0.223E+00
DAV:  13    -0.687467598736E+03   -0.25213E-01   -0.17306E-01  6230   0.444E+00    0.731E-01
DAV:  14    -0.687469167939E+03   -0.15692E-02   -0.29474E-02  6290   0.157E+00    0.364E-01
DAV:  15    -0.687472599937E+03   -0.34320E-02   -0.10137E-02  6330   0.133E+00    0.303E-01
DAV:  16    -0.687472017786E+03    0.58215E-03   -0.32418E-03  5990   0.588E-01    0.126E-01
DAV:  17    -0.687471933816E+03    0.83970E-04   -0.14939E-03  6400   0.382E-01    0.483E-02
DAV:  18    -0.687471967405E+03   -0.33589E-04   -0.30591E-04  5350   0.857E-02    0.253E-02
DAV:  19    -0.687471949770E+03    0.17635E-04   -0.14592E-05  2760   0.680E-02
   1 F= -.68747195E+03 E0= -.68747195E+03  d E =-.394365-118  mag=     6.0000
```

```
 spin component 1
 k-point     2 :       0.3333    0.4000   -0.4667
  band No.  band energies     occupation
    213       2.2488      1.00000
    214       2.2554      1.00000
    215       2.2871      1.00000
    216       2.3272      1.00000
    217       2.4426      1.00000
    218       2.4906      1.00000
    219       3.2879      0.00000
    220       3.3004      0.00000
    221       3.3094      0.00000
    222       3.3098      0.00000
    223       7.6895      0.00000
    224       7.9326      0.00000
 spin component 1
 k-point     3 :       0.0000    0.0000    0.0000
  band No.  band energies     occupation
    213       2.2762      1.00000
    214       2.3089      1.00000
    215       2.3339      1.00000
    216       2.3345      1.00000
    217       2.3868      1.00000
    218       2.4233      1.00000
    219       3.2545      0.00000
    220       3.2636      0.00000
    221       3.2865      0.00000
    222       3.3044      0.00000
    223       6.9058      0.00000
    224       8.1083      0.00000
```
The first 8 valence levels, from the gap outwards: 2.4906 2.4426 2.3272 2.2871 2.2554 2.2488 2.2484 2.2477

In the supercell's zone the valence edge lies at (0.333, 0.4, −0.467) in spin 1, and the conduction edge at Γ in spin 1. The gap at rest is 3.2545 − 2.4906 = 0.7639 eV, the energy is −687.4719 eV, and the root mean square force 0.032 eV/Å.

Vibrations mix levels that are closer than a phonon's energy, which here reaches 182 meV. So each edge is followed as the mean of a group of levels, cut off at the widest spacing that starts within 100 meV of the edge and ends beyond 35 meV. That is the mean of 2 levels within 0.048 eV for the valence edge, at 2.4666 eV, and the mean of 4 levels within 0.050 eV for the conduction edge, at 3.2772 eV. Their separation at rest is 0.8106 eV, and its change is taken as the gap's shift.

#### Main supercell at 0 K

Pattern 1, forward: 19 cycles, energy −683.1459 eV, root mean square force 1.378 eV/Å.

```
 spin component 1
 k-point     2 :       0.3333    0.4000   -0.4667
  band No.  band energies     occupation
    213       2.2370      1.00000
    214       2.3114      1.00000
    215       2.4569      1.00000
    216       2.5029      1.00000
    217       2.6229      1.00000
    218       2.7059      1.00000
    219       2.9836      0.00000
    220       3.2571      0.00000
    221       3.3090      0.00000
    222       3.3384      0.00000
    223       7.5607      0.00000
    224       7.6847      0.00000
 spin component 1
 k-point     3 :       0.0000    0.0000    0.0000
  band No.  band energies     occupation
    213       2.2344      1.00000
    214       2.3377      1.00000
    215       2.4907      1.00000
    216       2.5089      1.00000
    217       2.5715      1.00000
    218       2.6979      1.00000
    219       2.9391      0.00000
    220       3.2282      0.00000
    221       3.2789      0.00000
    222       3.3286      0.00000
    223       6.8424      0.00000
    224       7.9438      0.00000
```
The first 8 valence levels, from the gap outwards: 2.7059 2.6229 2.5029 2.4569 2.3114 2.2370 2.2160 2.1640

Pattern 1, reversed: 19 cycles, energy −683.2126 eV, root mean square force 1.373 eV/Å.

```
 spin component 1
 k-point     2 :       0.3333    0.4000   -0.4667
  band No.  band energies     occupation
    213       2.1667      1.00000
    214       2.1983      1.00000
    215       2.4151      1.00000
    216       2.4994      1.00000
    217       2.6211      1.00000
    218       2.6857      1.00000
    219       3.3346      0.00000
    220       3.3651      0.00000
    221       3.4704      0.00000
    222       3.7277      0.00000
    223       7.3018      0.00000
    224       7.5283      0.00000
 spin component 1
 k-point     3 :       0.0000    0.0000    0.0000
  band No.  band energies     occupation
    213       2.1783      1.00000
    214       2.1969      1.00000
    215       2.4252      1.00000
    216       2.4996      1.00000
    217       2.6060      1.00000
    218       2.6690      1.00000
    219       3.3077      0.00000
    220       3.3521      0.00000
    221       3.4528      0.00000
    222       3.7034      0.00000
    223       6.7095      0.00000
    224       7.7019      0.00000
```
The first 8 valence levels, from the gap outwards: 2.6857 2.6211 2.4994 2.4151 2.1983 2.1667 2.1130 2.0676

Pattern 2, forward: 19 cycles, energy −683.2706 eV, root mean square force 1.310 eV/Å.

```
 spin component 1
 k-point     2 :       0.3333    0.4000   -0.4667
  band No.  band energies     occupation
    213       2.2537      1.00000
    214       2.2906      1.00000
    215       2.3411      1.00000
    216       2.4517      1.00000
    217       2.5345      1.00000
    218       2.6259      1.00000
    219       2.8916      0.00000
    220       3.1089      0.00000
    221       3.3707      0.00000
    222       3.4660      0.00000
    223       7.5426      0.00000
    224       7.8351      0.00000
 spin component 1
 k-point     3 :       0.0000    0.0000    0.0000
  band No.  band energies     occupation
    213       2.2886      1.00000
    214       2.3218      1.00000
    215       2.3911      1.00000
    216       2.4374      1.00000
    217       2.4810      1.00000
    218       2.6010      1.00000
    219       2.8721      0.00000
    220       3.0741      0.00000
    221       3.3425      0.00000
    222       3.4435      0.00000
    223       6.8116      0.00000
    224       8.0296      0.00000
```
The first 8 valence levels, from the gap outwards: 2.6259 2.5345 2.4517 2.3411 2.2906 2.2537 2.1448 2.1205

Pattern 2, reversed: 19 cycles, energy −683.1088 eV, root mean square force 1.378 eV/Å.

```
 spin component 1
 k-point     2 :       0.3333    0.4000   -0.4667
  band No.  band energies     occupation
    213       2.1896      1.00000
    214       2.2358      1.00000
    215       2.3105      1.00000
    216       2.3466      1.00000
    217       2.5137      1.00000
    218       2.5549      1.00000
    219       3.1086      0.00000
    220       3.2620      0.00000
    221       3.6650      0.00000
    222       3.9820      0.00000
    223       7.5117      0.00000
    224       7.7763      0.00000
 spin component 1
 k-point     3 :       0.0000    0.0000    0.0000
  band No.  band energies     occupation
    213       2.1916      1.00000
    214       2.2777      1.00000
    215       2.3079      1.00000
    216       2.3366      1.00000
    217       2.5007      1.00000
    218       2.5313      1.00000
    219       3.0953      0.00000
    220       3.2315      0.00000
    221       3.6364      0.00000
    222       3.9656      0.00000
    223       6.7990      0.00000
    224       7.9770      0.00000
```
The first 8 valence levels, from the gap outwards: 2.5549 2.5137 2.3466 2.3105 2.2358 2.1896 2.1428 2.0915

Pattern 3, forward: 19 cycles, energy −683.2636 eV, root mean square force 1.328 eV/Å.

```
 spin component 1
 k-point     2 :       0.3333    0.4000   -0.4667
  band No.  band energies     occupation
    213       2.2381      1.00000
    214       2.2718      1.00000
    215       2.3285      1.00000
    216       2.3596      1.00000
    217       2.5059      1.00000
    218       2.5829      1.00000
    219       2.9599      0.00000
    220       3.0979      0.00000
    221       3.1818      0.00000
    222       3.3181      0.00000
    223       7.6682      0.00000
    224       7.8308      0.00000
 spin component 1
 k-point     3 :       0.0000    0.0000    0.0000
  band No.  band energies     occupation
    213       2.2450      1.00000
    214       2.3075      1.00000
    215       2.3307      1.00000
    216       2.4047      1.00000
    217       2.4451      1.00000
    218       2.5649      1.00000
    219       2.9316      0.00000
    220       3.0660      0.00000
    221       3.1480      0.00000
    222       3.2987      0.00000
    223       6.8672      0.00000
    224       8.0895      0.00000
```
The first 8 valence levels, from the gap outwards: 2.5829 2.5059 2.3596 2.3285 2.2718 2.2381 2.2044 2.1606

Pattern 3, reversed: 20 cycles, energy −683.1127 eV, root mean square force 1.416 eV/Å.

```
 spin component 1
 k-point     2 :       0.3333    0.4000   -0.4667
  band No.  band energies     occupation
    213       2.2085      1.00000
    214       2.2408      1.00000
    215       2.3199      1.00000
    216       2.3726      1.00000
    217       2.4668      1.00000
    218       2.4977      1.00000
    219       3.3412      0.00000
    220       3.4681      0.00000
    221       3.7553      0.00000
    222       3.8347      0.00000
    223       7.5269      0.00000
    224       7.6961      0.00000
 spin component 1
 k-point     3 :       0.0000    0.0000    0.0000
  band No.  band energies     occupation
    213       2.1922      1.00000
    214       2.2635      1.00000
    215       2.3439      1.00000
    216       2.3949      1.00000
    217       2.4097      1.00000
    218       2.4730      1.00000
    219       3.3204      0.00000
    220       3.4410      0.00000
    221       3.7320      0.00000
    222       3.8195      0.00000
    223       6.7951      0.00000
    224       7.9304      0.00000
```
The first 8 valence levels, from the gap outwards: 2.4977 2.4668 2.3726 2.3199 2.2408 2.2085 2.1187 2.0513

| Pattern | Separation, forward (eV) | Reversed (eV) | Their mean (eV) | Less that at rest (meV) | Valence edge's shift (meV) | Conduction edge's shift (meV) |
| --- | --- | --- | --- | --- | --- | --- |
| 1 | 0.5293 | 0.8006 | 0.6649 | −145.7 | +192.3 | +46.6 |
| 2 | 0.6029 | 0.9479 | 0.7754 | −35.3 | +90.6 | +55.4 |
| 3 | 0.5667 | 1.0960 | 0.8313 | +20.7 | +46.7 | +67.4 |

The mean shift of the gap is −53.4 meV, with a standard error of 48.9 meV over the 3 patterns.

#### Main supercell at 300 K

Pattern 1, forward: 20 cycles, energy −682.1770 eV, root mean square force 1.398 eV/Å.

```
 spin component 1
 k-point     2 :       0.3333    0.4000   -0.4667
  band No.  band energies     occupation
    213       2.2630      1.00000
    214       2.3393      1.00000
    215       2.4562      1.00000
    216       2.5443      1.00000
    217       2.6279      1.00000
    218       2.8154      0.99866
    219       2.9249      0.00000
    220       3.2451      0.00000
    221       3.3200      0.00000
    222       3.3901      0.00000
    223       7.5358      0.00000
    224       7.7208      0.00000
 spin component 1
 k-point     3 :       0.0000    0.0000    0.0000
  band No.  band energies     occupation
    213       2.2615      1.00000
    214       2.3768      1.00000
    215       2.4854      1.00000
    216       2.5281      1.00000
    217       2.5829      1.00000
    218       2.8074      0.99982
    219       2.8852      0.02689
    220       3.2216      0.00000
    221       3.2904      0.00000
    222       3.3786      0.00000
    223       6.8395      0.00000
    224       7.9626      0.00000
```
The first 8 valence levels, from the gap outwards: 2.8154 2.6279 2.5443 2.4562 2.3393 2.2630 2.2298 2.1759

Pattern 1, reversed: 18 cycles, energy −682.3343 eV, root mean square force 1.353 eV/Å.

```
 spin component 1
 k-point     2 :       0.3333    0.4000   -0.4667
  band No.  band energies     occupation
    213       2.1634      1.00000
    214       2.2032      1.00000
    215       2.3962      1.00000
    216       2.4457      1.00000
    217       2.6043      1.00000
    218       2.6912      1.00000
    219       3.3358      0.00000
    220       3.4243      0.00000
    221       3.5390      0.00000
    222       3.8331      0.00000
    223       7.1018      0.00000
    224       7.4362      0.00000
 spin component 1
 k-point     3 :       0.0000    0.0000    0.0000
  band No.  band energies     occupation
    213       2.1891      1.00000
    214       2.1973      1.00000
    215       2.4024      1.00000
    216       2.4479      1.00000
    217       2.5718      1.00000
    218       2.6875      1.00000
    219       3.3143      0.00000
    220       3.4061      0.00000
    221       3.5253      0.00000
    222       3.8114      0.00000
    223       6.5838      0.00000
    224       7.5933      0.00000
```
The first 8 valence levels, from the gap outwards: 2.6912 2.6043 2.4457 2.3962 2.2032 2.1634 2.1098 2.0258

Pattern 2, forward: 19 cycles, energy −682.3016 eV, root mean square force 1.327 eV/Å.

```
 spin component 1
 k-point     2 :       0.3333    0.4000   -0.4667
  band No.  band energies     occupation
    213       2.1803      1.00000
    214       2.2399      1.00000
    215       2.3196      1.00000
    216       2.4231      1.00000
    217       2.5272      1.00000
    218       2.6746      1.00000
    219       2.9024      0.00000
    220       3.0858      0.00000
    221       3.4035      0.00000
    222       3.5245      0.00000
    223       7.4021      0.00000
    224       7.7062      0.00000
 spin component 1
 k-point     3 :       0.0000    0.0000    0.0000
  band No.  band energies     occupation
    213       2.2287      1.00000
    214       2.2537      1.00000
    215       2.3642      1.00000
    216       2.4033      1.00000
    217       2.4984      1.00000
    218       2.6478      1.00000
    219       2.8832      0.00000
    220       3.0577      0.00000
    221       3.3756      0.00000
    222       3.5000      0.00000
    223       6.7104      0.00000
    224       7.9184      0.00000
```
The first 8 valence levels, from the gap outwards: 2.6746 2.5272 2.4231 2.3196 2.2399 2.1803 2.1338 2.0919

Pattern 2, reversed: 19 cycles, energy −682.3437 eV, root mean square force 1.388 eV/Å.

```
 spin component 1
 k-point     2 :       0.3333    0.4000   -0.4667
  band No.  band energies     occupation
    213       2.2163      1.00000
    214       2.2937      1.00000
    215       2.3425      1.00000
    216       2.4038      1.00000
    217       2.5430      1.00000
    218       2.5856      1.00000
    219       3.0330      0.00000
    220       3.2165      0.00000
    221       3.6712      0.00000
    222       4.0030      0.00000
    223       7.4489      0.00000
    224       7.7954      0.00000
 spin component 1
 k-point     3 :       0.0000    0.0000    0.0000
  band No.  band energies     occupation
    213       2.2305      1.00000
    214       2.3252      1.00000
    215       2.3504      1.00000
    216       2.4065      1.00000
    217       2.5303      1.00000
    218       2.5625      1.00000
    219       3.0235      0.00000
    220       3.1865      0.00000
    221       3.6433      0.00000
    222       3.9845      0.00000
    223       6.7735      0.00000
    224       7.9902      0.00000
```
The first 8 valence levels, from the gap outwards: 2.5856 2.5430 2.4038 2.3425 2.2937 2.2163 2.1907 2.1483

Pattern 3, forward: 19 cycles, energy −682.4382 eV, root mean square force 1.330 eV/Å.

```
 spin component 1
 k-point     2 :       0.3333    0.4000   -0.4667
  band No.  band energies     occupation
    213       2.2625      1.00000
    214       2.2788      1.00000
    215       2.3388      1.00000
    216       2.4139      1.00000
    217       2.4991      1.00000
    218       2.6286      1.00000
    219       2.9559      0.00000
    220       3.1699      0.00000
    221       3.1769      0.00000
    222       3.3386      0.00000
    223       7.5985      0.00000
    224       7.8628      0.00000
 spin component 1
 k-point     3 :       0.0000    0.0000    0.0000
  band No.  band energies     occupation
    213       2.2771      1.00000
    214       2.3365      1.00000
    215       2.3723      1.00000
    216       2.3996      1.00000
    217       2.4650      1.00000
    218       2.6122      1.00000
    219       2.9262      0.00000
    220       3.1369      0.00000
    221       3.1435      0.00000
    222       3.3222      0.00000
    223       6.8391      0.00000
    224       8.0883      0.00000
```
The first 8 valence levels, from the gap outwards: 2.6286 2.4991 2.4139 2.3388 2.2788 2.2625 2.2522 2.1748

Pattern 3, reversed: 18 cycles, energy −682.2198 eV, root mean square force 1.430 eV/Å.

```
 spin component 1
 k-point     2 :       0.3333    0.4000   -0.4667
  band No.  band energies     occupation
    213       2.1796      1.00000
    214       2.2254      1.00000
    215       2.2766      1.00000
    216       2.3184      1.00000
    217       2.4026      1.00000
    218       2.4616      1.00000
    219       3.3467      0.00000
    220       3.4943      0.00000
    221       3.7857      0.00000
    222       3.8885      0.00000
    223       7.4861      0.00000
    224       7.6295      0.00000
 spin component 1
 k-point     3 :       0.0000    0.0000    0.0000
  band No.  band energies     occupation
    213       2.1867      1.00000
    214       2.2386      1.00000
    215       2.2938      1.00000
    216       2.3246      1.00000
    217       2.3839      1.00000
    218       2.4188      1.00000
    219       3.3261      0.00000
    220       3.4681      0.00000
    221       3.7669      0.00000
    222       3.8734      0.00000
    223       6.7501      0.00000
    224       7.8785      0.00000
```
The first 8 valence levels, from the gap outwards: 2.4616 2.4026 2.3184 2.2766 2.2254 2.1796 2.1257 2.0562

| Pattern | Separation, forward (eV) | Reversed (eV) | Their mean (eV) | Less that at rest (meV) | Valence edge's shift (meV) | Conduction edge's shift (meV) |
| --- | --- | --- | --- | --- | --- | --- |
| 1 | 0.4723 | 0.8665 | 0.6694 | −141.2 | +218.1 | +76.9 |
| 2 | 0.6032 | 0.8952 | 0.7492 | −61.5 | +116.0 | +54.5 |
| 3 | 0.5684 | 1.1765 | 0.8724 | +61.8 | +31.4 | +93.2 |

The mean shift of the gap is −47.0 meV, with a standard error of 59.1 meV over the 3 patterns.

#### Main supercell at 600 K

Pattern 1, forward: 26 cycles, energy −679.7599 eV, root mean square force 1.553 eV/Å.

```
 spin component 1
 k-point     2 :       0.3333    0.4000   -0.4667
  band No.  band energies     occupation
    213       2.2920      1.00000
    214       2.3454      1.00000
    215       2.3968      1.00000
    216       2.5271      1.00000
    217       2.5950      1.00000
    218       2.8557      0.95673
    219       2.9212      0.00176
    220       3.2340      0.00000
    221       3.3419      0.00000
    222       3.5905      0.00000
    223       7.4718      0.00000
    224       7.7056      0.00000
 spin component 1
 k-point     3 :       0.0000    0.0000    0.0000
  band No.  band energies     occupation
    213       2.2631      1.00000
    214       2.3526      1.00000
    215       2.4325      1.00000
    216       2.4849      1.00000
    217       2.5839      1.00000
    218       2.8475      0.98898
    219       2.8884      0.27433
    220       3.2121      0.00000
    221       3.3159      0.00000
    222       3.5789      0.00000
    223       6.7967      0.00000
    224       7.9313      0.00000
```
The first 8 valence levels, from the gap outwards: 2.8557 2.5950 2.5271 2.3968 2.3454 2.2920 2.1703 2.0749

Pattern 1, reversed: 18 cycles, energy −680.0785 eV, root mean square force 1.438 eV/Å.

```
 spin component 1
 k-point     2 :       0.3333    0.4000   -0.4667
  band No.  band energies     occupation
    213       2.1943      1.00000
    214       2.2238      1.00000
    215       2.4112      1.00000
    216       2.4349      1.00000
    217       2.6120      1.00000
    218       2.7453      1.00000
    219       3.3453      0.00000
    220       3.4754      0.00000
    221       3.6376      0.00000
    222       4.0019      0.00000
    223       6.8938      0.00000
    224       7.3180      0.00000
 spin component 1
 k-point     3 :       0.0000    0.0000    0.0000
  band No.  band energies     occupation
    213       2.2140      1.00000
    214       2.2268      1.00000
    215       2.4140      1.00000
    216       2.4366      1.00000
    217       2.5737      1.00000
    218       2.7448      1.00000
    219       3.3241      0.00000
    220       3.4598      0.00000
    221       3.6256      0.00000
    222       3.9844      0.00000
    223       6.4399      0.00000
    224       7.4597      0.00000
```
The first 8 valence levels, from the gap outwards: 2.7453 2.6120 2.4349 2.4112 2.2238 2.1943 2.1092 2.0261

Pattern 2, forward: 26 cycles, energy −680.0408 eV, root mean square force 1.438 eV/Å.

```
 spin component 1
 k-point     2 :       0.3333    0.4000   -0.4667
  band No.  band energies     occupation
    213       2.1347      1.00000
    214       2.1973      1.00000
    215       2.3022      1.00000
    216       2.3669      1.00000
    217       2.5264      1.00000
    218       2.7392      0.99997
    219       2.8760      0.00000
    220       3.0820      0.00000
    221       3.4337      0.00000
    222       3.5762      0.00000
    223       7.2479      0.00000
    224       7.6055      0.00000
 spin component 1
 k-point     3 :       0.0000    0.0000    0.0000
  band No.  band energies     occupation
    213       2.1755      1.00000
    214       2.2091      1.00000
    215       2.3146      1.00000
    216       2.3804      1.00000
    217       2.5045      1.00000
    218       2.7057      1.00000
    219       2.8586      0.00001
    220       3.0606      0.00000
    221       3.4065      0.00000
    222       3.5517      0.00000
    223       6.5982      0.00000
    224       7.8155      0.00000
```
The first 8 valence levels, from the gap outwards: 2.7392 2.5264 2.3669 2.3022 2.1973 2.1347 2.0960 2.0565

Pattern 2, reversed: 19 cycles, energy −680.3666 eV, root mean square force 1.514 eV/Å.

```
 spin component 1
 k-point     2 :       0.3333    0.4000   -0.4667
  band No.  band energies     occupation
    213       2.3002      1.00000
    214       2.3181      1.00000
    215       2.3581      1.00000
    216       2.4422      1.00000
    217       2.5746      1.00000
    218       2.6361      1.00000
    219       2.9592      0.00000
    220       3.1835      0.00000
    221       3.7009      0.00000
    222       4.1617      0.00000
    223       7.3176      0.00000
    224       7.7644      0.00000
 spin component 1
 k-point     3 :       0.0000    0.0000    0.0000
  band No.  band energies     occupation
    213       2.3100      1.00000
    214       2.3421      1.00000
    215       2.3723      1.00000
    216       2.4476      1.00000
    217       2.5643      1.00000
    218       2.6217      1.00000
    219       2.9503      0.00000
    220       3.1565      0.00000
    221       3.6743      0.00000
    222       4.1410      0.00000
    223       6.6908      0.00000
    224       7.9315      0.00000
```
The first 8 valence levels, from the gap outwards: 2.6361 2.5746 2.4422 2.3581 2.3181 2.3002 2.2507 2.1937

Pattern 3, forward: 20 cycles, energy −680.4223 eV, root mean square force 1.429 eV/Å.

```
 spin component 1
 k-point     2 :       0.3333    0.4000   -0.4667
  band No.  band energies     occupation
    213       2.2489      1.00000
    214       2.2874      1.00000
    215       2.3573      1.00000
    216       2.4726      1.00000
    217       2.5138      1.00000
    218       2.6421      1.00000
    219       2.9323      0.00000
    220       3.1510      0.00000
    221       3.2446      0.00000
    222       3.3716      0.00000
    223       7.5065      0.00000
    224       7.8743      0.00000
 spin component 1
 k-point     3 :       0.0000    0.0000    0.0000
  band No.  band energies     occupation
    213       2.3023      1.00000
    214       2.3208      1.00000
    215       2.3659      1.00000
    216       2.4574      1.00000
    217       2.5035      1.00000
    218       2.6241      1.00000
    219       2.9015      0.00000
    220       3.1157      0.00000
    221       3.2137      0.00000
    222       3.3571      0.00000
    223       6.7851      0.00000
    224       8.0665      0.00000
```
The first 8 valence levels, from the gap outwards: 2.6421 2.5138 2.4726 2.3573 2.2874 2.2489 2.2417 2.1418

Pattern 3, reversed: 18 cycles, energy −680.0940 eV, root mean square force 1.543 eV/Å.

```
 spin component 1
 k-point     2 :       0.3333    0.4000   -0.4667
  band No.  band energies     occupation
    213       2.1486      1.00000
    214       2.2078      1.00000
    215       2.2718      1.00000
    216       2.3143      1.00000
    217       2.3962      1.00000
    218       2.4709      1.00000
    219       3.3655      0.00000
    220       3.5500      0.00000
    221       3.9027      0.00000
    222       4.0235      0.00000
    223       7.4235      0.00000
    224       7.5327      0.00000
 spin component 1
 k-point     3 :       0.0000    0.0000    0.0000
  band No.  band energies     occupation
    213       2.1669      1.00000
    214       2.2150      1.00000
    215       2.2894      1.00000
    216       2.3041      1.00000
    217       2.3781      1.00000
    218       2.4456      1.00000
    219       3.3447      0.00000
    220       3.5263      0.00000
    221       3.8876      0.00000
    222       4.0098      0.00000
    223       6.6804      0.00000
    224       7.8025      0.00000
```
The first 8 valence levels, from the gap outwards: 2.4709 2.3962 2.3143 2.2718 2.2078 2.1486 2.1158 2.0429

| Pattern | Separation, forward (eV) | Reversed (eV) | Their mean (eV) | Less that at rest (meV) | Valence edge's shift (meV) | Conduction edge's shift (meV) |
| --- | --- | --- | --- | --- | --- | --- |
| 1 | 0.5235 | 0.9198 | 0.7216 | −89.0 | +235.4 | +146.4 |
| 2 | 0.5865 | 0.8752 | 0.7309 | −79.8 | +152.5 | +72.7 |
| 3 | 0.5691 | 1.2586 | 0.9138 | +103.2 | +39.1 | +142.3 |

The mean shift of the gap is −21.9 meV, with a standard error of 62.6 meV over the 3 patterns.

### The small supercell, of 36 atoms

At rest its 215 electrons fill 109 and 106 bands in the two spins. VASP's settings, its cycles and its levels round the gap were:

```
ENCUT = 500
EDIFF = 1.08e-05
NBANDS = 142
ISMEAR = 0
SIGMA = 0.02
ISPIN = 2
NUPDOWN = 3
LDAU = True
LDAUL = -1 -1 2 -1
LDAUU = 0.0 0.0 1.6 0.0
METAGGA = R2SCAN
LUSE_VDW = True
BPARAM = 11.95
CPARAM = 0.0093
ISYM = -1
```

```
       N       E                     dE             d eps       ncg     rms          rms(c)
DAV:   1     0.348436013377E+04    0.34844E+04   -0.10538E+05  2048   0.163E+03
DAV:   2     0.893928235487E+02   -0.33950E+04   -0.31708E+04  2416   0.849E+02
DAV:   3    -0.422074199377E+03   -0.51147E+03   -0.48877E+03  3152   0.324E+02
DAV:   4    -0.459297381498E+03   -0.37223E+02   -0.36311E+02  3304   0.103E+02
DAV:   5    -0.461172857153E+03   -0.18755E+01   -0.18265E+01  2704   0.179E+01
DAV:   6    -0.461423460060E+03   -0.25060E+00   -0.24787E+00  3248   0.939E+00    0.370E+01
DAV:   7    -0.352132704209E+03    0.10929E+03   -0.48799E+01  2960   0.566E+01    0.244E+01
DAV:   8    -0.346297124722E+03    0.58356E+01   -0.26811E+01  3216   0.201E+01    0.145E+01
DAV:   9    -0.343727418316E+03    0.25697E+01   -0.85172E+00  3240   0.321E+01    0.943E+00
DAV:  10    -0.343828670412E+03   -0.10125E+00   -0.15667E+00  3104   0.190E+01    0.612E+00
DAV:  11    -0.343690687900E+03    0.13798E+00   -0.13898E+00  3192   0.137E+01    0.320E+00
DAV:  12    -0.343782775548E+03   -0.92088E-01   -0.21951E-01  3096   0.280E+00    0.136E+00
DAV:  13    -0.343794872641E+03   -0.12097E-01   -0.65275E-02  3168   0.367E+00    0.475E-01
DAV:  14    -0.343795649822E+03   -0.77718E-03   -0.10029E-02  3192   0.115E+00    0.233E-01
DAV:  15    -0.343797327460E+03   -0.16776E-02   -0.38414E-03  3112   0.981E-01    0.172E-01
DAV:  16    -0.343797101308E+03    0.22615E-03   -0.15020E-03  3104   0.622E-01    0.470E-02
DAV:  17    -0.343797178852E+03   -0.77545E-04   -0.44458E-04  3256   0.192E-01    0.367E-02
DAV:  18    -0.343797184466E+03   -0.56136E-05   -0.10955E-04  2760   0.112E-01    0.141E-02
DAV:  19    -0.343797184123E+03    0.34302E-06   -0.69231E-06  1440   0.507E-02
   1 F= -.34379718E+03 E0= -.34379718E+03  d E =-.196135E-25  mag=     3.0000
```

```
 spin component 1
 k-point     2 :       0.2000    0.3333    0.3333
  band No.  band energies     occupation
    104       1.9267      1.00000
    105       1.9271      1.00000
    106       2.2427      1.00000
    107       2.2430      1.00000
    108       2.2494      1.00000
    109       2.4844      1.00000
    110       3.3057      0.00000
    111       3.3169      0.00000
    112       7.9283      0.00000
    113       7.9286      0.00000
    114       8.9542      0.00000
    115       9.1498      0.00000
 spin component 1
 k-point     3 :       0.0000    0.0000    0.0000
  band No.  band energies     occupation
    104       1.9615      1.00000
    105       1.9637      1.00000
    106       2.2562      1.00000
    107       2.2570      1.00000
    108       2.3276      1.00000
    109       2.3284      1.00000
    110       3.2598      0.00000
    111       3.2712      0.00000
    112       6.9026      0.00000
    113       8.5955      0.00000
    114       9.1675      0.00000
    115       9.1681      0.00000
```

In the supercell's zone the valence edge lies at (0.2, 0.333, 0.333) in spin 1, and the conduction edge at Γ in spin 1. The gap at rest is 3.2598 − 2.4844 = 0.7754 eV, the energy is −343.7972 eV, and the root mean square force 0.033 eV/Å.

Vibrations mix levels that are closer than a phonon's energy, which here reaches 181 meV. So each edge is followed as the mean of a group of levels, cut off at the widest spacing that starts within 100 meV of the edge and ends beyond 35 meV. That is one level for the valence edge, at 2.4844 eV, and the mean of 2 levels within 0.011 eV for the conduction edge, at 3.2655 eV. Their separation at rest is 0.7811 eV, and its change is taken as the gap's shift.

#### Small supercell at 300 K

Pattern 1, forward: 18 cycles, energy −341.1793 eV, root mean square force 1.405 eV/Å.

```
 spin component 1
 k-point     2 :       0.2000    0.3333    0.3333
  band No.  band energies     occupation
    104       1.7375      1.00000
    105       1.8607      1.00000
    106       2.0621      1.00000
    107       2.1023      1.00000
    108       2.1834      1.00000
    109       2.3814      1.00000
    110       3.3313      0.00000
    111       3.3809      0.00000
    112       7.5813      0.00000
    113       7.6830      0.00000
    114       8.6783      0.00000
    115       8.9126      0.00000
 spin component 1
 k-point     3 :       0.0000    0.0000    0.0000
  band No.  band energies     occupation
    104       1.7480      1.00000
    105       1.8825      1.00000
    106       2.0405      1.00000
    107       2.1333      1.00000
    108       2.1778      1.00000
    109       2.2954      1.00000
    110       3.2910      0.00000
    111       3.3305      0.00000
    112       6.6686      0.00000
    113       8.2297      0.00000
    114       8.8534      0.00000
    115       9.0981      0.00000
```

Pattern 1, reversed: 19 cycles, energy −341.3767 eV, root mean square force 1.311 eV/Å.

```
 spin component 1
 k-point     2 :       0.2000    0.3333    0.3333
  band No.  band energies     occupation
    104       2.1433      1.00000
    105       2.2087      1.00000
    106       2.3318      1.00000
    107       2.3702      1.00000
    108       2.4688      1.00000
    109       2.6719      1.00000
    110       3.3171      0.00000
    111       3.3351      0.00000
    112       8.0949      0.00000
    113       8.1932      0.00000
    114       8.8053      0.00000
    115       8.9451      0.00000
 spin component 1
 k-point     3 :       0.0000    0.0000    0.0000
  band No.  band energies     occupation
    104       2.1406      1.00000
    105       2.1995      1.00000
    106       2.3725      1.00000
    107       2.4182      1.00000
    108       2.4698      1.00000
    109       2.5589      1.00000
    110       3.2770      0.00000
    111       3.2910      0.00000
    112       7.0209      0.00000
    113       8.8427      0.00000
    114       8.9312      0.00000
    115       9.2000      0.00000
```

Pattern 2, forward: 20 cycles, energy −341.3565 eV, root mean square force 1.301 eV/Å.

```
 spin component 1
 k-point     2 :       0.2000    0.3333    0.3333
  band No.  band energies     occupation
    104       2.0029      1.00000
    105       2.1000      1.00000
    106       2.1603      1.00000
    107       2.3251      1.00000
    108       2.4711      1.00000
    109       2.7477      1.00000
    110       3.1279      0.00000
    111       3.5003      0.00000
    112       7.5751      0.00000
    113       8.2016      0.00000
    114       8.9185      0.00000
    115       9.0486      0.00000
 spin component 1
 k-point     3 :       0.0000    0.0000    0.0000
  band No.  band energies     occupation
    104       2.0140      1.00000
    105       2.0963      1.00000
    106       2.1538      1.00000
    107       2.3578      1.00000
    108       2.4409      1.00000
    109       2.7070      1.00000
    110       3.0746      0.00000
    111       3.4487      0.00000
    112       6.8089      0.00000
    113       8.5684      0.00000
    114       9.1360      0.00000
    115       9.2681      0.00000
```

Pattern 2, reversed: 18 cycles, energy −341.2700 eV, root mean square force 1.423 eV/Å.

```
 spin component 1
 k-point     2 :       0.2000    0.3333    0.3333
  band No.  band energies     occupation
    104       1.9762      1.00000
    105       2.0089      1.00000
    106       2.0989      1.00000
    107       2.2209      1.00000
    108       2.4240      1.00000
    109       2.6390      1.00000
    110       3.2202      0.00000
    111       3.5350      0.00000
    112       7.5537      0.00000
    113       8.2074      0.00000
    114       8.6977      0.00000
    115       8.8032      0.00000
 spin component 1
 k-point     3 :       0.0000    0.0000    0.0000
  band No.  band energies     occupation
    104       1.9823      1.00000
    105       1.9987      1.00000
    106       2.0801      1.00000
    107       2.2208      1.00000
    108       2.4239      1.00000
    109       2.6099      1.00000
    110       3.1800      0.00000
    111       3.4907      0.00000
    112       6.7918      0.00000
    113       8.6170      0.00000
    114       8.7827      0.00000
    115       8.8903      0.00000
```

| Pattern | Separation, forward (eV) | Reversed (eV) | Their mean (eV) | Less that at rest (meV) | Valence edge's shift (meV) | Conduction edge's shift (meV) |
| --- | --- | --- | --- | --- | --- | --- |
| 1 | 0.9293 | 0.6121 | 0.7707 | −10.4 | +42.3 | +31.9 |
| 2 | 0.5140 | 0.6964 | 0.6052 | −175.9 | +208.9 | +33.0 |

The mean shift of the gap is −93.2 meV, with a standard error of 82.8 meV over the 2 patterns.

### Wider groups of levels

Displacements also make the edge's levels repel those a little further out. That narrows the gap in the real crystal too, but a supercell holds only a few of those levels, and one that happens to lie close can push far too hard. In a flat band the outermost level is also just that of the site which the displacements favour most. The mean of a wider group, cut off at the widest spacing between 0.15 and 0.35 eV from the edge, has none of these effects among its own levels, real or not, though it keeps those with deeper ones, and may take in other bands that move differently. Its difference from the edge's own shift is counted as an error. In the main supercell the wide groups have 8 and 4 of the valence and conduction levels, whose means lie 0.9588 eV apart at rest. In the small supercell the wide groups have 4 and 2 of the valence and conduction levels, whose means lie 0.9606 eV apart at rest.

| Supercell | T (K) | Pattern | Separation, forward (eV) | Reversed (eV) | Their mean less that at rest (meV) |
| --- | --- | --- | --- | --- | --- |
| Main | 0 | 1 | 0.7916 | 1.1081 | −8.9 |
| Main | 0 | 2 | 0.8377 | 1.1840 | +52.1 |
| Main | 0 | 3 | 0.7796 | 1.2937 | +77.9 |
| Main | 300 | 1 | 0.7625 | 1.1843 | +14.6 |
| Main | 300 | 2 | 0.8803 | 1.1190 | +40.9 |
| Main | 300 | 3 | 0.7761 | 1.3529 | +105.7 |
| Main | 600 | 1 | 0.8417 | 1.2539 | +89.0 |
| Main | 600 | 2 | 0.9169 | 1.0963 | +47.9 |
| Main | 600 | 3 | 0.7838 | 1.4461 | +156.2 |
| Small | 300 | 1 | 1.1284 | 0.8233 | +15.3 |
| Small | 300 | 2 | 0.8356 | 0.9897 | −48.0 |

### The amplitudes against DFT's forces

The displaced supercells also test the amplitudes. DFT's forces F do the work W = −F·u against the displacements u, which for harmonic motion is twice the energy E above rest. So 2E − W/2 is the quadratic part of DFT's energy, which should equal the potential's harmonic energy, and W/2 − E is the quartic part.

| T (K) | Pattern | Potential's harmonic energy (eV) | E, mean of the pair (eV) | W, mean of the pair (eV) | Quadratic part (eV) | Quartic part (eV) |
| --- | --- | --- | --- | --- | --- | --- |
| 0 | 1 | 4.218 | 4.293 | 8.566 | 4.302 | −0.010 |
| 0 | 2 | 4.218 | 4.282 | 8.548 | 4.291 | −0.008 |
| 0 | 3 | 4.218 | 4.284 | 8.512 | 4.312 | −0.028 |
| 300 | 1 | 4.961 | 5.216 | 10.583 | 5.141 | 0.075 |
| 300 | 2 | 4.961 | 5.149 | 10.320 | 5.138 | 0.011 |
| 300 | 3 | 4.961 | 5.143 | 10.222 | 5.175 | −0.032 |
| 600 | 1 | 6.825 | 7.553 | 15.974 | 7.118 | 0.434 |
| 600 | 2 | 6.825 | 7.268 | 14.783 | 7.145 | 0.123 |
| 600 | 3 | 6.825 | 7.214 | 14.466 | 7.195 | 0.019 |

The mean work over twice the potential's mean harmonic energy is r = 1.013 at 0 K, r = 1.046 at 300 K and r = 1.104 at 600 K. A ratio above 1, from either part, means that DFT's own amplitudes would be smaller. Their squares, and with them the shift, go as 1/√r at 0 K and nearer to 1/r when warm.

### Polar waves longer than the supercell

A periodic supercell holds no wave longer than itself, and so misses the long-range field of those longitudinal optical phonons, which binds a free electron and a free hole. That part is added by Fröhlich's model, to lowest order, over a sphere of wave vectors with the volume of the supercell's zone. Its radius is q = (6π²/722)^(1/3) = 0.4345 Å⁻¹. A phonon of energy ħω and strength s moves an edge of mass m into the gap by s (e²k/π) [(n + 1) arctan(q/k) + (n/2) ln|(q − k)/(q + k)|], where k = √(2mω/ħ), n is its Bose occupation and e² = 14.400 eV Å. The second term, for absorption, works against the first, so this part need not grow on warming. Its singularity at q = k is rounded off over a tenth of k.

The phonons and strengths are the poles of the inverse of the direction-averaged permittivity, from this structure's Born charges, modes at Γ and electronic permittivity, ε∞ = 3.252. Those three are taken from the calculation of the permittivity and Born charges, by perturbation theory and finite displacements. The strengths add up to 0.1416, which is 1/ε∞ less the inverse of the static permittivity. The bands' curvatures are second differences of VASP's r²SCAN levels in the relaxed structure, at each edge and 0.05 Å⁻¹ to either side of it:

| Inverse mass (1/mₑ) | Along x | Along y | Along z |
| --- | --- | --- | --- |
| Holes | 0.336 | 0.336 | 0.147 |
| Electrons | 0.157 | 0.157 | 0.084 |

The masses are the inverses of these, and are capped at 50 electron masses. An inverse mass under 0.1 means that the level moves by under 1 meV over that step, or the wrong way, so it shows little more than that the band is flat there. The formula is averaged over 400 directions d, along each of which the inverse mass is the sum of d²/m over x, y and z. Those masses are from a run without a U that started from parallel spins, and the permittivity has its own calculation's spin order and U, so they need not be of the supercell's electronic state.

| Phonon (meV) | Strength s | Hole at 0 K (meV) | Electron at 0 K (meV) | Hole at 300 K (meV) | Electron at 300 K (meV) | Hole at 600 K (meV) | Electron at 600 K (meV) |
| --- | --- | --- | --- | --- | --- | --- | --- |
| 5.69 | 0.0015 | 0.7 | 1.0 | 3.3 | 4.2 | 6.2 | 7.8 |
| 8.86 | 0.0089 | 5.2 | 7.0 | 15.9 | 19.7 | 28.5 | 34.8 |
| 10.54 | 0.0003 | 0.2 | 0.3 | 0.5 | 0.7 | 1.0 | 1.2 |
| 14.56 | 0.0051 | 3.6 | 4.8 | 7.4 | 8.8 | 12.3 | 14.2 |
| 16.28 | 0.0109 | 8.2 | 10.6 | 15.2 | 18.1 | 24.9 | 28.3 |
| 16.60 | 0.0027 | 2.1 | 2.7 | 3.8 | 4.5 | 6.2 | 7.0 |
| 27.21 | 0.0043 | 3.9 | 5.0 | 5.3 | 6.2 | 7.7 | 8.1 |
| 36.70 | 0.0005 | 0.5 | 0.6 | 0.6 | 0.6 | 0.7 | 0.7 |
| 39.13 | 0.0002 | 0.2 | 0.2 | 0.2 | 0.2 | 0.3 | 0.3 |
| 40.60 | 0.0006 | 0.7 | 0.8 | 0.8 | 0.9 | 1.0 | 0.9 |
| 47.38 | 0.0003 | 0.3 | 0.4 | 0.4 | 0.4 | 0.5 | 0.4 |
| 52.44 | 0.0002 | 0.3 | 0.3 | 0.3 | 0.3 | 0.3 | 0.3 |
| 59.76 | 0.0009 | 1.1 | 1.3 | 1.1 | 1.2 | 1.2 | 1.1 |
| 62.65 | 0.0001 | 0.1 | 0.2 | 0.1 | 0.2 | 0.2 | 0.1 |
| 65.15 | 0.0069 | 8.3 | 10.0 | 8.6 | 9.7 | 9.4 | 8.7 |
| 74.94 | 0.0004 | 0.5 | 0.6 | 0.5 | 0.6 | 0.5 | 0.5 |
| 77.17 | 0.0008 | 1.0 | 1.2 | 1.0 | 1.1 | 1.0 | 1.0 |
| 79.25 | 0.0045 | 5.8 | 6.8 | 5.8 | 6.6 | 6.1 | 5.7 |
| 81.66 | 0.0012 | 1.5 | 1.8 | 1.5 | 1.7 | 1.6 | 1.5 |
| 84.36 | 0.0012 | 1.5 | 1.8 | 1.5 | 1.7 | 1.6 | 1.5 |
| 95.14 | 0.0011 | 1.5 | 1.8 | 1.5 | 1.7 | 1.5 | 1.5 |
| 100.80 | 0.0007 | 1.0 | 1.2 | 1.0 | 1.1 | 1.0 | 1.0 |
| 103.74 | 0.0005 | 0.7 | 0.8 | 0.7 | 0.8 | 0.7 | 0.7 |
| 119.01 | 0.0128 | 18.1 | 20.8 | 18.1 | 20.6 | 17.7 | 19.1 |
| 122.22 | 0.0008 | 1.1 | 1.3 | 1.1 | 1.3 | 1.1 | 1.2 |
| 123.22 | 0.0003 | 0.4 | 0.5 | 0.4 | 0.5 | 0.4 | 0.4 |
| 134.70 | 0.0002 | 0.2 | 0.3 | 0.2 | 0.3 | 0.2 | 0.2 |
| 143.71 | 0.0005 | 0.8 | 0.9 | 0.8 | 0.9 | 0.8 | 0.9 |
| 154.02 | 0.0289 | 43.3 | 48.9 | 43.3 | 48.8 | 42.2 | 47.5 |
| 169.83 | 0.0146 | 22.3 | 25.0 | 22.3 | 25.0 | 21.8 | 24.5 |
| 178.26 | 0.0011 | 1.7 | 1.9 | 1.7 | 1.9 | 1.7 | 1.9 |
| 185.98 | 0.0285 | 44.3 | 49.3 | 44.3 | 49.3 | 43.5 | 48.8 |
| Sum | 0.1416 | 181.1 | 209.7 | 209.1 | 239.7 | 243.7 | 272.0 |

Both edges move into the gap, so its shift is minus their sum. A band isn't parabolic over the whole sphere, so the sum is repeated with every mass halved and doubled, and the larger change is its error bar.

| T (K) | Shift of the gap (meV) | With the masses halved | Doubled | Error bar |
| --- | --- | --- | --- | --- |
| 0 | −390.8 | −332.5 | −441.5 | 58.3 |
| 300 | −448.8 | −384.1 | −495.8 | 64.7 |
| 600 | −515.6 | −451.9 | −553.1 | 63.7 |

Fröhlich's coupling constant, the sum of s e²k/2ħω averaged over directions, is 4.24 for holes and 6.03 for electrons with these masses. The carriers' calculation uses its own bands' thermally averaged masses and one effective phonon, so its constants differ.

### Thermal expansion

The supercells keep the static lattice. In the calculation of compression and biaxial strain, VASP's relaxations under pressure changed this polymorph's gap by dE/d ln V = −4.82 eV. The calculation of thermal expansion and heat capacity works to first order in the phonons' Grüneisen tensors, in the structure search's learned potential, which isn't PET-MAD. It gave the volume's expansion coefficient, in 10⁻⁶/K, as −1.3 at 100 K, 1.7 at 200 K, 4.0 at 300 K, 5.9 at 400 K and 8.6 at 600 K. That is joined by straight lines from zero at 0 K and integrated. This leaves out the expansion by zero-point motion, and takes the cell to swell in the shape in which it shrinks under pressure.

| T (K) | ΔV/V | Shift of the gap (meV) |
| --- | --- | --- |
| 300 | 0.00024 | −4.82 eV × 0.00024 = −1.2 |
| 600 | 0.00218 | −4.82 eV × 0.00218 = −10.5 |

### Error bars and the sum

The sampling error is the standard error over the patterns. The error from the choice of levels is the difference from the wide groups' mean shifts, of +40.3 meV at 0 K, +53.7 meV at 300 K and +97.7 meV at 600 K. The error from the size is the difference between the two supercells' wide groups at 300 K, |+53.7 − (−16.4)| = 70.1 meV, or that difference's standard error of 41.6 meV if it is more. It includes the smaller supercell's sampling noise and its coarser sum over the electrons' wave vectors, and tests no direction in which the two are equally long. At another temperature it is multiplied by the ratio of the wide groups' shifts, capped at 2. The error from the amplitudes is the shift times |1/√r − 1| at 0 K, and times |1/r − 1| above.

| T (K) | Sampling (meV) | Choice of levels (meV) | Supercell's size, by the wider groups (meV) | Amplitudes (meV) | In quadrature (meV) | DFT's restoring work over the harmonic one |
| --- | --- | --- | --- | --- | --- | --- |
| 0 | 48.9 | 93.8 | 52.6 | 0.3 | 118.1 | 1.01 |
| 300 | 59.1 | 100.7 | 70.1 | 2.1 | 136.2 | 1.05 |
| 600 | 62.6 | 119.5 | 127.4 | 2.1 | 185.6 | 1.10 |

The parts add up as follows, and their bars in quadrature.

| T (K) | In the supercell (meV) | By longer polar waves (meV) | By expansion (meV) | In all (meV) |
| --- | --- | --- | --- | --- |
| 0 | −53 ± 118 | −391 ± 58 | 0 | −444 ± 132 |
| 300 | −47 ± 136 | −449 ± 65 | −1 | −497 ± 151 |
| 600 | −22 ± 186 | −516 ± 64 | −11 | −549 ± 196 |

Between 300 and 600 K the slope is (−549 − (−497))/300 = −0.173 meV/K. The patterns' own slopes in the supercell are +0.174, −0.061 and +0.138 meV/K, with a standard error of 0.073. The errors from the levels, the size and the amplitudes change between those temperatures by 0.063, 0.191 and 0.000 meV/K, and all four in quadrature give ±0.214 meV/K.

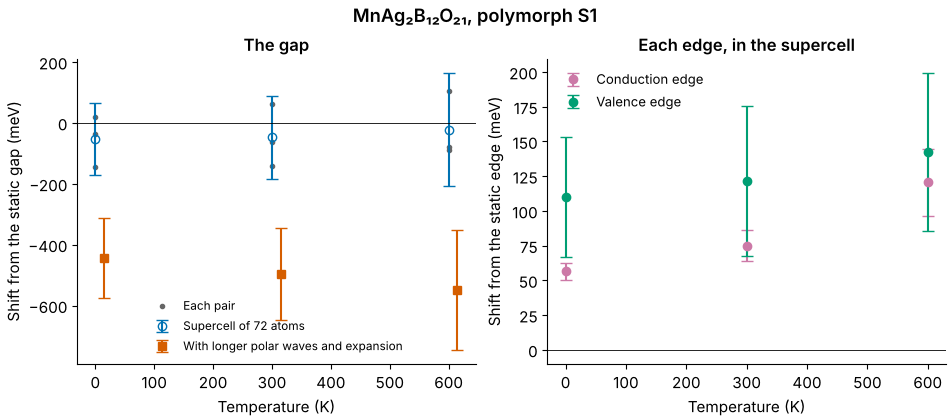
The gap's shift from its value with the atoms at rest, with its error bars (left), and each edge's shift in the main supercell, with its standard error (right). Points of one temperature are set a little apart.

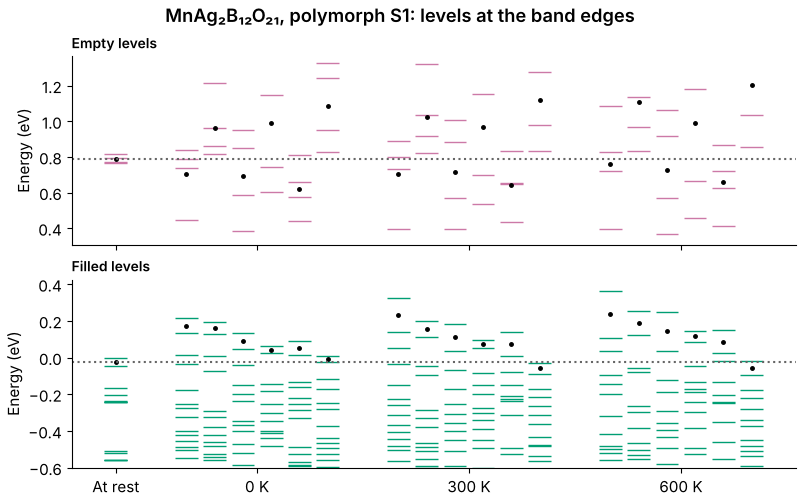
The levels at each band edge's wave vector in the main supercell, at rest and in each displaced arrangement that is used, measured from the highest filled level at rest. Black dots are the means that stand for the edges, and the dotted lines are those at rest.

### Limits

No bar covers the functional's error in the coupling, or the error of the expansion's part. Self-trapping, spin disorder and spin–orbit coupling are left out. Each edge is followed at one wave vector and in one spin, and another may pass it.

2 of the supercell's 213 modes are imaginary or under 0.25 THz in the potential. They are given no amplitude, so their part of the harmonic shift is missing and no bar covers it.

The highest filled and the lowest empty level come within 0.15 eV of each other in 1 of 6 arrangements at 300 K and 2 of 6 arrangements at 600 K. The least gap among them is 0.03 eV. So those rows are beyond what frozen displacements can describe well.

Fröhlich's coupling constant is 4.2 for holes and 6.0 for electrons, from the masses at the very edges and summed over all polar phonons (thermally averaged masses and one effective phonon, as used for mobility, give other values). The longer polar waves are taken only to lowest order, which no bar covers.

The longer polar waves' part is for a free electron and a free hole, and would be smaller for a bound pair. Its bar is from halving and doubling the masses. They come from a run without a U that started from parallel spins, so this state's own may lie outside that range.

The expansion by zero-point motion is left out.

### Wall time and hardware

Phonons by finite displacements in PET-MAD, supercells of 72 and 36 atoms: 79 s of wall time on 16 virtual x86-64 CPUs (Intel(R) Xeon(R) Processor @ 2.80GHz), loading included

## Absorption with the atoms in motion, of MnAg2B12O21 in polymorph S1

Structure: S1 (P-3), 36 atoms
Spins: parallel (Mn↑), held fully ordered at every temperature; U − J: Mn 1.6 eV, from the calculation of the Hubbard U

Displacing a supercell's atoms lets light drive transitions that the static crystal forbids, by momentum or by symmetry, and it shifts and smears the allowed ones. So the independent-particle spectrum of the main supercell of 72 atoms, from the calculation of the gap against temperature, is compared at rest and as displaced for 300 K. Each is VASP's, in r²SCAN+rVV10+U at the held density, on a 3×3×3 mesh of 14 distinct wave vectors, with Gaussians of 0.1 eV. It is used up to 4.76 eV, within which the empty bands cover every transition. The density comes from one wave vector and the mesh need not have the crystal's symmetry, so directions that should be alike can differ a little.

### At rest

The least gap on the mesh is 0.7624 eV. VASP printed these diagonal components:

```
  frequency dependent IMAGINARY DIELECTRIC FUNCTION (independent particle, no local field effects) density-density
     E(ev)      X         Y         Z
    0.000000    0.000000   -0.000000    0.000000
    0.100000    0.000000    0.000000    0.000000
    0.200000    0.000000    0.000000    0.000000
    0.300000    0.000000    0.000000    0.000000
    0.400000    0.000000    0.000000    0.000000
    0.500000    0.000007    0.000009    0.000000
    0.600000    0.001702    0.001962    0.000068
    0.700000    0.074743    0.080997    0.006571
    0.800000    0.751359    0.769006    0.125470
    0.900000    2.403905    2.378427    0.597186
    1.000000    3.044025    2.993302    0.776834
    1.100000    1.363264    1.395889    0.252637
    1.200000    0.166657    0.178975    0.022113
    1.300000    0.137604    0.135151    0.031563
    1.400000    0.184372    0.183961    0.042379
    1.500000    0.110364    0.105498    0.016933
    1.600000    0.282476    0.270106    0.036674
    1.700000    0.256132    0.265213    0.039581
    1.800000    0.038240    0.042460    0.007399
    1.900000    0.015748    0.016381    0.003291
    2.000000    0.188897    0.184067    0.022965
    2.100000    1.055057    0.976437    0.085540
    2.200000    3.613041    3.343240    0.111376
    2.300000    4.776118    4.851649    0.056303
    2.400000    1.772540    1.934227    0.027463
    2.500000    0.392629    0.411851    0.031635
    2.600000    0.267862    0.268617    0.041027
    2.700000    0.290930    0.301770    0.080808
    2.800000    0.432871    0.434634    0.123700
    2.900000    0.504370    0.505900    0.175281
    3.000000    0.538355    0.533149    0.233853
    3.100000    0.800372    0.815866    0.390195
    3.200000    1.045813    1.055319    0.515289
    3.300000    0.887484    0.879533    0.375310
    3.400000    0.715345    0.704426    0.241611
    3.500000    0.649645    0.663786    0.235854
    3.600000    0.629975    0.615879    0.232612
    3.700000    0.787113    0.786248    0.201805
    3.800000    1.217523    1.217765    0.323803
    3.900000    1.377456    1.408732    0.417767
    4.000000    1.203732    1.210840    0.350500
    4.100000    1.212734    1.168136    0.299903
    4.200000    1.185999    1.170298    0.262610
    4.300000    1.342627    1.351596    0.223793
    4.400000    1.094553    1.156561    0.148368
    4.500000    1.176683    1.261043    0.153724
    4.600000    2.105052    2.199405    0.192981
    4.700000    2.053482    1.955535    0.143627
```

### At 300 K, pattern 1, forward

The least gap on the mesh is 0.0696 eV. VASP printed these diagonal components:

```
  frequency dependent IMAGINARY DIELECTRIC FUNCTION (independent particle, no local field effects) density-density
     E(ev)      X         Y         Z
    0.000000   -0.000000   -0.000000   -0.000000
    0.100000    0.945422    0.420302    0.431682
    0.200000    0.843825    0.349416    0.457490
    0.300000    2.645777    1.054896    0.756126
    0.400000    3.358029    1.524536    0.646410
    0.500000    1.757870    1.094729    0.421265
    0.600000    1.294434    1.064863    0.364776
    0.700000    1.881414    1.315074    0.430453
    0.800000    1.883929    1.273941    0.390156
    0.900000    1.224107    0.737903    0.251635
    1.000000    0.683296    0.476817    0.159137
    1.100000    0.674935    0.502389    0.130948
    1.200000    0.761067    0.657424    0.139174
    1.300000    0.583081    0.793412    0.146824
    1.400000    0.286900    0.468532    0.081714
    1.500000    0.141532    0.180392    0.025486
    1.600000    0.498116    0.453762    0.040186
    1.700000    1.179105    1.007592    0.059403
    1.800000    1.404454    1.168434    0.066000
    1.900000    1.027048    0.929646    0.064124
    2.000000    1.341946    1.151622    0.077707
    2.100000    1.790815    1.829723    0.106441
    2.200000    1.986530    2.423721    0.139261
    2.300000    1.750040    2.222050    0.138502
    2.400000    0.947562    1.218812    0.140132
    2.500000    0.712015    0.703607    0.166023
    2.600000    0.685266    0.625437    0.205182
    2.700000    0.576793    0.587508    0.229741
    2.800000    0.495603    0.532883    0.235231
    2.900000    0.538228    0.629767    0.251637
    3.000000    0.637455    0.753762    0.264935
    3.100000    0.755016    0.802458    0.309493
    3.200000    0.809792    0.790941    0.330697
    3.300000    0.831149    0.816959    0.301309
    3.400000    0.831053    0.831745    0.248580
    3.500000    0.869890    0.951838    0.236294
    3.600000    0.906036    1.087745    0.267192
    3.700000    0.978991    1.013219    0.285018
    3.800000    1.049927    0.916837    0.292464
    3.900000    0.984552    0.962437    0.293612
    4.000000    1.122747    0.990923    0.273724
    4.100000    1.126880    0.821936    0.214561
    4.200000    1.044190    0.898047    0.191940
    4.300000    1.084907    1.134908    0.173493
    4.400000    1.110561    1.245837    0.176148
    4.500000    1.353141    1.527884    0.186016
    4.600000    1.423797    1.706626    0.172905
    4.700000    1.279855    1.564645    0.160430
```

### At 300 K, pattern 1, reversed

The least gap on the mesh is 0.6236 eV. VASP printed these diagonal components:

```
  frequency dependent IMAGINARY DIELECTRIC FUNCTION (independent particle, no local field effects) density-density
     E(ev)      X         Y         Z
    0.000000   -0.000000   -0.000000   -0.000000
    0.100000    0.000002    0.000004    0.000015
    0.200000    0.000002    0.000002    0.000008
    0.300000    0.000001    0.000001    0.000003
    0.400000    0.000099    0.000165    0.000080
    0.500000    0.006914    0.010679    0.004555
    0.600000    0.130362    0.182164    0.055388
    0.700000    0.589195    0.876318    0.204977
    0.800000    0.586370    1.402869    0.243068
    0.900000    0.554990    1.293314    0.163366
    1.000000    0.614825    0.592791    0.101445
    1.100000    0.497506    0.383094    0.090325
    1.200000    0.536908    0.461828    0.101233
    1.300000    0.581928    0.644673    0.112600
    1.400000    0.595988    0.838605    0.133854
    1.500000    0.457813    0.676706    0.102193
    1.600000    0.247625    0.341569    0.054889
    1.700000    0.151454    0.201413    0.039296
    1.800000    0.192811    0.232860    0.043967
    1.900000    0.529868    0.521334    0.059197
    2.000000    1.006355    0.944567    0.080783
    2.100000    1.794063    1.600763    0.093279
    2.200000    2.153479    2.219271    0.084630
    2.300000    1.422507    2.175223    0.059582
    2.400000    1.511150    1.143165    0.066034
    2.500000    1.209511    0.792639    0.103341
    2.600000    0.793327    0.955197    0.138634
    2.700000    0.720181    0.958725    0.153469
    2.800000    0.726648    0.933346    0.164412
    2.900000    0.539010    0.699072    0.156907
    3.000000    0.468696    0.538075    0.133611
    3.100000    0.600620    0.509194    0.156249
    3.200000    0.814868    0.466715    0.192446
    3.300000    0.918868    0.491474    0.199518
    3.400000    0.776095    0.633856    0.202633
    3.500000    0.661854    0.784278    0.236645
    3.600000    0.789192    0.942744    0.313223
    3.700000    0.937776    1.057571    0.349614
    3.800000    1.029417    1.039324    0.344825
    3.900000    1.068340    0.919408    0.324858
    4.000000    1.132170    0.827959    0.297844
    4.100000    1.187963    0.942376    0.289087
    4.200000    1.080274    1.154405    0.265823
    4.300000    1.081768    1.322640    0.259589
    4.400000    1.209419    1.520211    0.249176
    4.500000    1.344657    1.635863    0.233611
    4.600000    1.636877    1.412738    0.220719
    4.700000    1.667867    1.276469    0.236782
```

### At 300 K, pattern 2, forward

The least gap on the mesh is 0.2079 eV. VASP printed these diagonal components:

```
  frequency dependent IMAGINARY DIELECTRIC FUNCTION (independent particle, no local field effects) density-density
     E(ev)      X         Y         Z
    0.000000   -0.000000   -0.000000   -0.000000
    0.100000    0.149949    0.082800    0.038927
    0.200000    0.840252    0.454048    0.204241
    0.300000    2.120215    1.181688    0.376738
    0.400000    3.521583    2.249335    0.642747
    0.500000    2.083245    2.077909    0.501771
    0.600000    1.836767    1.896076    0.418251
    0.700000    2.665155    2.112065    0.501770
    0.800000    2.083500    1.652600    0.352042
    0.900000    0.855648    0.876829    0.172376
    1.000000    0.583551    0.697834    0.137161
    1.100000    0.744691    0.605556    0.121817
    1.200000    0.768371    0.672001    0.137097
    1.300000    0.608146    0.584203    0.111563
    1.400000    0.450215    0.419112    0.069469
    1.500000    0.244249    0.381405    0.050336
    1.600000    0.179934    0.282237    0.040880
    1.700000    0.345043    0.149890    0.039787
    1.800000    1.085242    0.272051    0.057367
    1.900000    1.492046    0.755040    0.090477
    2.000000    0.911754    1.599971    0.106845
    2.100000    0.841841    1.790051    0.111451
    2.200000    1.552576    2.024280    0.120398
    2.300000    1.884029    2.795427    0.142312
    2.400000    1.395373    2.661904    0.171404
    2.500000    0.757247    1.344982    0.190609
    2.600000    0.527601    0.811344    0.210504
    2.700000    0.531226    0.758502    0.241566
    2.800000    0.550707    0.710001    0.247572
    2.900000    0.535644    0.708170    0.243027
    3.000000    0.572751    0.758292    0.231074
    3.100000    0.703947    0.744579    0.226256
    3.200000    0.799393    0.708766    0.252007
    3.300000    0.849637    0.722137    0.307273
    3.400000    0.906819    0.776513    0.328181
    3.500000    0.938066    0.843434    0.296059
    3.600000    0.895320    0.961384    0.263018
    3.700000    0.844728    0.876298    0.273353
    3.800000    0.945363    0.790909    0.296281
    3.900000    1.052775    0.806633    0.292400
    4.000000    1.032996    0.879353    0.284785
    4.100000    1.110761    0.974952    0.264213
    4.200000    1.215967    0.966384    0.221327
    4.300000    1.142574    0.851097    0.223811
    4.400000    1.088278    0.999385    0.233274
    4.500000    1.377877    1.633467    0.201588
    4.600000    1.375380    1.735570    0.198236
    4.700000    1.052642    1.237678    0.196778
```

### At 300 K, pattern 2, reversed

The least gap on the mesh is 0.4338 eV. VASP printed these diagonal components:

```
  frequency dependent IMAGINARY DIELECTRIC FUNCTION (independent particle, no local field effects) density-density
     E(ev)      X         Y         Z
    0.000000   -0.000000    0.000000   -0.000000
    0.100000    0.003315    0.003031    0.002063
    0.200000    0.002658    0.001834    0.001442
    0.300000    0.013716    0.008632    0.005316
    0.400000    0.201558    0.100546    0.067497
    0.500000    0.658177    0.360663    0.168455
    0.600000    1.375944    0.967334    0.256922
    0.700000    1.610091    1.245766    0.333221
    0.800000    1.046321    0.839511    0.231022
    0.900000    0.811408    1.114402    0.224227
    1.000000    0.446072    0.899037    0.139494
    1.100000    0.306062    0.802081    0.123263
    1.200000    0.275369    0.568991    0.091906
    1.300000    0.279594    0.296437    0.068739
    1.400000    0.367258    0.376970    0.086335
    1.500000    0.416380    0.350510    0.079232
    1.600000    0.375376    0.346536    0.074573
    1.700000    0.666170    0.442178    0.076241
    1.800000    1.216080    0.733716    0.059008
    1.900000    1.635219    0.884708    0.078888
    2.000000    2.342012    1.339864    0.111920
    2.100000    1.463753    1.291646    0.089968
    2.200000    1.038767    1.359467    0.088927
    2.300000    1.059139    1.965316    0.097365
    2.400000    0.836834    1.094339    0.106177
    2.500000    1.049167    0.601126    0.105384
    2.600000    1.947561    0.871493    0.097749
    2.700000    1.440151    0.714742    0.109981
    2.800000    0.488274    0.507539    0.109925
    2.900000    0.434219    0.527836    0.123412
    3.000000    0.456347    0.603332    0.172294
    3.100000    0.579916    0.666397    0.254201
    3.200000    0.696019    0.791386    0.296425
    3.300000    0.689173    0.913131    0.276285
    3.400000    0.837608    0.945513    0.260361
    3.500000    0.884921    0.879847    0.267350
    3.600000    0.816449    1.002910    0.258862
    3.700000    0.878328    1.217546    0.303787
    3.800000    0.938075    1.179436    0.363164
    3.900000    1.122186    1.221636    0.357745
    4.000000    1.396673    1.137036    0.256466
    4.100000    1.260202    1.023818    0.190544
    4.200000    1.095470    1.162725    0.212367
    4.300000    1.028854    1.219556    0.236994
    4.400000    1.063018    1.102700    0.222832
    4.500000    1.082331    1.523304    0.181454
    4.600000    1.400644    1.646604    0.158085
    4.700000    1.744596    1.230974    0.150399
```

### The onset and the weight

VASP's data file has the same curves more finely. Averaged over the three directions, over steps of 0.02 eV, and over each pair of arrangements, they are:

```
E (eV), at rest, pattern 1, pattern 2
0.02 0.0000 0.0861 0.0034
0.04 0.0000 0.1651 0.0082
0.06 0.0000 0.2300 0.0158
0.08 0.0000 0.2753 0.0282
0.10 0.0000 0.2982 0.0472
0.12 0.0000 0.3003 0.0742
0.14 0.0000 0.2880 0.1097
0.16 0.0000 0.2720 0.1525
0.18 0.0000 0.2645 0.2003
0.20 0.0000 0.2769 0.2508
0.22 0.0000 0.3175 0.3036
0.24 0.0000 0.3897 0.3611
0.26 0.0000 0.4912 0.4289
0.28 0.0000 0.6135 0.5137
0.30 0.0000 0.7420 0.6189
0.32 0.0000 0.8582 0.7413
0.34 0.0000 0.9432 0.8699
0.36 0.0000 0.9830 0.9877
0.38 0.0000 0.9731 1.0775
0.40 0.0000 0.9198 1.1279
0.42 0.0000 0.8383 1.1367
0.44 0.0000 0.7477 1.1116
0.46 0.0000 0.6643 1.0665
0.48 0.0000 0.5978 1.0168
0.50 0.0000 0.5504 0.9763
0.52 0.0000 0.5193 0.9548
0.54 0.0001 0.5005 0.9585
0.56 0.0002 0.4923 0.9898
0.58 0.0005 0.4962 1.0476
0.60 0.0013 0.5167 1.1259
0.62 0.0031 0.5581 1.2147
0.64 0.0070 0.6220 1.3004
0.66 0.0149 0.7042 1.3685
0.68 0.0295 0.7953 1.4069
0.70 0.0551 0.8818 1.4090
0.72 0.0971 0.9507 1.3751
0.74 0.1617 0.9930 1.3109
0.76 0.2556 1.0061 1.2260
0.78 0.3842 0.9936 1.1309
0.80 0.5511 0.9627 1.0345
0.82 0.7561 0.9205 0.9436
0.84 0.9948 0.8720 0.8618
0.86 1.2575 0.8194 0.7904
0.88 1.5294 0.7633 0.7291
0.90 1.7912 0.7041 0.6762
0.92 2.0216 0.6435 0.6298
0.94 2.1994 0.5839 0.5880
0.96 2.3065 0.5283 0.5496
0.98 2.3305 0.4792 0.5146
1.00 2.2659 0.4387 0.4843
1.02 2.1157 0.4078 0.4609
1.04 1.8915 0.3873 0.4462
1.06 1.6137 0.3766 0.4411
1.08 1.3089 0.3749 0.4437
1.10 1.0057 0.3802 0.4505
1.12 0.7300 0.3902 0.4567
1.14 0.4999 0.4029 0.4579
1.16 0.3238 0.4165 0.4517
1.18 0.2012 0.4300 0.4380
1.20 0.1249 0.4429 0.4188
1.22 0.0846 0.4546 0.3970
1.24 0.0701 0.4646 0.3754
1.26 0.0726 0.4722 0.3557
1.28 0.0848 0.4766 0.3388
1.30 0.1015 0.4768 0.3250
1.32 0.1183 0.4720 0.3142
1.34 0.1321 0.4619 0.3063
1.36 0.1405 0.4463 0.3010
1.38 0.1420 0.4257 0.2976
1.40 0.1365 0.4007 0.2948
1.42 0.1250 0.3726 0.2913
1.44 0.1099 0.3429 0.2855
1.46 0.0945 0.3135 0.2771
1.48 0.0826 0.2866 0.2660
1.50 0.0783 0.2644 0.2537
1.52 0.0841 0.2489 0.2416
1.54 0.1014 0.2415 0.2312
1.56 0.1287 0.2430 0.2234
1.58 0.1623 0.2538 0.2186
1.60 0.1960 0.2732 0.2168
1.62 0.2230 0.3001 0.2184
1.64 0.2372 0.3326 0.2243
1.66 0.2352 0.3685 0.2363
1.68 0.2172 0.4050 0.2567
1.70 0.1865 0.4394 0.2873
1.72 0.1491 0.4692 0.3292
1.74 0.1108 0.4926 0.3818
1.76 0.0767 0.5084 0.4425
1.78 0.0494 0.5165 0.5069
1.80 0.0298 0.5178 0.5703
1.82 0.0172 0.5141 0.6287
1.84 0.0101 0.5087 0.6806
1.86 0.0074 0.5056 0.7278
1.88 0.0080 0.5091 0.7739
1.90 0.0121 0.5226 0.8231
1.92 0.0201 0.5486 0.8775
1.94 0.0337 0.5872 0.9356
1.96 0.0551 0.6377 0.9919
1.98 0.0872 0.6984 1.0384
2.00 0.1331 0.7676 1.0673
2.02 0.1963 0.8442 1.0733
2.04 0.2805 0.9274 1.0560
2.06 0.3900 1.0162 1.0202
2.08 0.5303 1.1089 0.9752
2.10 0.7086 1.2023 0.9323
2.12 0.9337 1.2916 0.9033
2.14 1.2137 1.3710 0.8967
2.16 1.5517 1.4349 0.9172
2.18 1.9401 1.4786 0.9641
2.20 2.3551 1.4997 1.0315
2.22 2.7555 1.4978 1.1100
2.24 3.0877 1.4742 1.1883
2.26 3.2974 1.4310 1.2553
2.28 3.3450 1.3701 1.3019
2.30 3.2181 1.2939 1.3221
2.32 2.9356 1.2056 1.3135
2.34 2.5423 1.1099 1.2768
2.36 2.0955 1.0129 1.2157
2.38 1.6504 0.9207 1.1358
2.40 1.2492 0.8386 1.0441
2.42 0.9164 0.7696 0.9485
2.44 0.6603 0.7141 0.8571
2.46 0.4770 0.6712 0.7774
2.48 0.3553 0.6389 0.7157
2.50 0.2807 0.6149 0.6762
2.52 0.2387 0.5976 0.6603
2.54 0.2164 0.5853 0.6659
2.56 0.2046 0.5770 0.6875
2.58 0.1974 0.5713 0.7168
2.60 0.1927 0.5672 0.7436
2.62 0.1904 0.5634 0.7583
2.64 0.1918 0.5589 0.7543
2.66 0.1980 0.5529 0.7293
2.68 0.2092 0.5456 0.6864
2.70 0.2247 0.5378 0.6326
2.72 0.2434 0.5305 0.5762
2.74 0.2642 0.5248 0.5251
2.76 0.2860 0.5209 0.4840
2.78 0.3084 0.5180 0.4547
2.80 0.3303 0.5145 0.4362
2.82 0.3507 0.5092 0.4261
2.84 0.3682 0.5013 0.4221
2.86 0.3816 0.4910 0.4220
2.88 0.3903 0.4797 0.4245
2.90 0.3950 0.4693 0.4288
2.92 0.3974 0.4613 0.4344
2.94 0.3998 0.4569 0.4410
2.96 0.4053 0.4564 0.4484
2.98 0.4165 0.4598 0.4566
3.00 0.4357 0.4662 0.4658
3.02 0.4645 0.4752 0.4760
3.04 0.5035 0.4859 0.4876
3.06 0.5521 0.4977 0.5005
3.08 0.6083 0.5100 0.5145
3.10 0.6688 0.5221 0.5292
3.12 0.7289 0.5334 0.5440
3.14 0.7837 0.5436 0.5581
3.16 0.8281 0.5525 0.5708
3.18 0.8581 0.5604 0.5816
3.20 0.8710 0.5675 0.5906
3.22 0.8657 0.5743 0.5979
3.24 0.8433 0.5807 0.6043
3.26 0.8073 0.5863 0.6107
3.28 0.7624 0.5906 0.6179
3.30 0.7142 0.5931 0.6264
3.32 0.6681 0.5936 0.6362
3.34 0.6276 0.5925 0.6469
3.36 0.5951 0.5904 0.6577
3.38 0.5709 0.5884 0.6676
3.40 0.5541 0.5875 0.6757
3.42 0.5432 0.5886 0.6814
3.44 0.5358 0.5925 0.6847
3.46 0.5298 0.5995 0.6858
3.48 0.5236 0.6100 0.6856
3.50 0.5164 0.6237 0.6850
3.52 0.5085 0.6402 0.6848
3.54 0.5009 0.6590 0.6858
3.56 0.4950 0.6790 0.6886
3.58 0.4920 0.6990 0.6934
3.60 0.4931 0.7175 0.6997
3.62 0.4991 0.7337 0.7071
3.64 0.5108 0.7469 0.7147
3.66 0.5294 0.7571 0.7216
3.68 0.5561 0.7647 0.7276
3.70 0.5924 0.7703 0.7323
3.72 0.6397 0.7745 0.7360
3.74 0.6985 0.7776 0.7392
3.76 0.7675 0.7795 0.7425
3.78 0.8432 0.7799 0.7467
3.80 0.9192 0.7787 0.7523
3.82 0.9875 0.7757 0.7600
3.84 1.0402 0.7712 0.7698
3.86 1.0715 0.7663 0.7818
3.88 1.0796 0.7619 0.7953
3.90 1.0671 0.7590 0.8088
3.92 1.0398 0.7585 0.8208
3.94 1.0055 0.7605 0.8297
3.96 0.9713 0.7645 0.8344
3.98 0.9425 0.7695 0.8346
4.00 0.9222 0.7741 0.8311
4.02 0.9107 0.7770 0.8250
4.04 0.9056 0.7773 0.8179
4.06 0.9035 0.7746 0.8115
4.08 0.9003 0.7697 0.8067
4.10 0.8933 0.7639 0.8042
4.12 0.8824 0.7587 0.8040
4.14 0.8705 0.7562 0.8057
4.16 0.8621 0.7573 0.8084
4.18 0.8622 0.7629 0.8109
4.20 0.8736 0.7726 0.8122
4.22 0.8956 0.7856 0.8114
4.24 0.9232 0.8002 0.8079
4.26 0.9497 0.8152 0.8017
4.28 0.9676 0.8296 0.7933
4.30 0.9716 0.8428 0.7839
4.32 0.9594 0.8554 0.7750
4.34 0.9317 0.8682 0.7685
4.36 0.8920 0.8824 0.7666
4.38 0.8459 0.8990 0.7716
4.40 0.8004 0.9188 0.7856
4.42 0.7639 0.9417 0.8104
4.44 0.7454 0.9673 0.8465
4.46 0.7530 0.9943 0.8928
4.48 0.7925 1.0213 0.9457
4.50 0.8658 1.0466 0.9997
4.52 0.9705 1.0684 1.0479
4.54 1.0992 1.0852 1.0837
4.56 1.2404 1.0955 1.1024
4.58 1.3788 1.0988 1.1023
4.60 1.4968 1.0953 1.0850
4.62 1.5770 1.0861 1.0553
4.64 1.6064 1.0733 1.0199
4.66 1.5793 1.0589 0.9851
4.68 1.5003 1.0445 0.9563
4.70 1.3830 1.0311 0.9361
4.72 1.2464 1.0187 0.9247
4.74 1.1095 1.0068 0.9197
```

Each is summed from zero, a row standing for 0.01 eV on either side, and the table gives the photon energy by which the area reaches each value. Areas are used since the mesh leaves spikes in the curve itself.

| Area under ε₂ from zero (eV) | Reached at rest by (eV) | At 300 K, pattern 1 (eV) | At 300 K, pattern 2 (eV) | Shift (meV) |
| --- | --- | --- | --- | --- |
| 0.01 | 0.760 | 0.071 | 0.176 | −636 ± 52 |
| 0.03 | 0.808 | 0.140 | 0.247 | −614 ± 54 |
| 0.1 | 0.876 | 0.310 | 0.356 | −543 ± 23 |
| 0.3 | 0.975 | 0.586 | 0.547 | −408 ± 19 |
| 1 | 2.257 | 1.941 | 1.747 | −413 ± 97 |
| 3 | 4.698 | 4.563 | 4.414 | −210 ± 74 |

The area in each window, in eV, shows how the motion changes the absorption there.

| Window (eV) | At rest | At 300 K |
| --- | --- | --- |
| 0.0 to 0.5 | 0.0000 | 0.2555 ± 0.0007 |
| 0.5 to 1.0 | 0.3576 | 0.4267 ± 0.0707 |
| 1.0 to 1.5 | 0.2496 | 0.1949 ± 0.0097 |
| 1.5 to 2.0 | 0.0509 | 0.2388 ± 0.0156 |
| 2.0 to 2.5 | 0.7779 | 0.5392 ± 0.0171 |
| 2.5 to 3.0 | 0.1472 | 0.2708 ± 0.0089 |
| 3.0 to 3.5 | 0.3297 | 0.2907 ± 0.0095 |
| 3.5 to 4.0 | 0.3794 | 0.3741 ± 0.0012 |
| 4.0 to 4.5 | 0.4390 | 0.4139 ± 0.0062 |

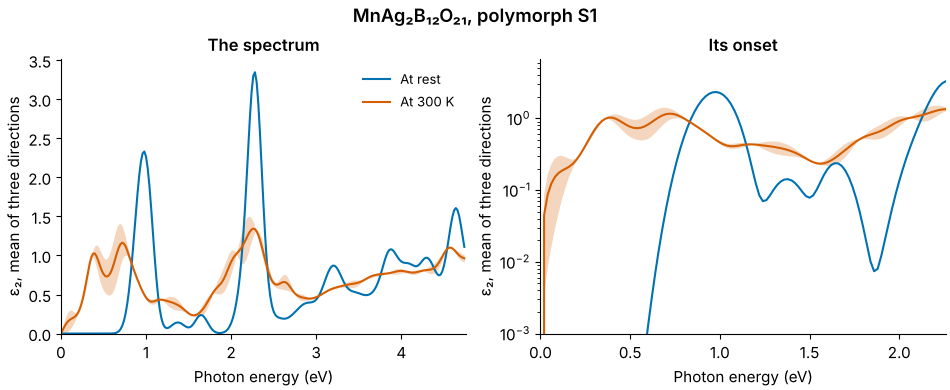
The imaginary part of the permittivity in a supercell of 72 atoms, at rest and displaced as at 300 K, on a linear and a logarithmic scale. The shading spans the two pairs of arrangements. Both curves have the same Gaussian smearing of 0.1 eV.

### Limits

In 1 of the 4 displaced arrangements the gap closes to 0.2 eV or less. Transitions across it, and among the levels that the smearing partly fills, give the weight near zero energy, which is beyond what frozen displacements can describe. The shifts count that weight, so those of the smallest areas are only formal, and their bars don't cover this.

The mesh's least gap at rest is 0.76 eV, against 0.76 eV at the wave vectors where the gap's shift is followed. A mesh this coarse can leave false peaks in either curve, and no finer one was tried.

The smallest areas can follow the smearing's tail and each arrangement's outermost levels, whose least gaps on the mesh are 0.07, 0.62, 0.21 and 0.43 eV. Those depend on the supercell's size, so these shifts aren't the gap's.

Electrons and holes don't interact, the gap is that of r²SCAN+rVV10+U, and spin–orbit coupling, thermal expansion and polar waves longer than the supercell are left out.

The bars are half the difference between two pairs of arrangements, and at least one in the last digit. They cover sampling alone, and two pairs can agree by chance.

The displacements are those of PET-MAD's harmonic phonons, and DFT's restoring work on them is 1.05 times the harmonic one.

### Wall time and hardware


## Molecular dynamics of MnAg2B12O21, polymorph S1

Classical molecular dynamics in a learned interatomic potential, by velocity Verlet with stochastic rescaling of the velocities and of the cell, which sample the constant-temperature, constant-pressure ensemble. It asks whether the structure survives heat, where it melts, and how its atoms move. The nuclei are classical, which overstates the heat capacity and the expansion of light or stiffly bound atoms near room temperature, and understates their motion. The potential has no explicit electrons or spins. The runs last tens of picoseconds in small boxes, so surviving them shows that nothing happens quickly, and says nothing of slow decomposition.

### The box

Relaxed again in the learned potential, the cell has 36 atoms, with a = 4.750, b = 9.379 and c = 9.379 Å, α = 60.0°, β = 90.0° and γ = 90.0°. Its volume is 10.051 Å³ per atom, 0.3% more than in r²SCAN+rVV10. This is the smallest cell with its shortest edges, and all directions below refer to it.

| Atom | Element | x | y | z |
| --- | --- | --- | --- | --- |
| 1 | B | 0.0361 | 0.1379 | 0.6824 |
| 2 | B | 0.9639 | 0.8621 | 0.3176 |
| 3 | B | 0.0361 | 0.6824 | 0.1797 |
| 4 | B | 0.0361 | 0.1797 | 0.1379 |
| 5 | B | 0.9639 | 0.8203 | 0.8621 |
| 6 | B | 0.9639 | 0.3176 | 0.8203 |
| 7 | B | 0.3008 | 0.0094 | 0.3920 |
| 8 | B | 0.3008 | 0.5986 | 0.0094 |
| 9 | B | 0.6992 | 0.4014 | 0.9906 |
| 10 | B | 0.6992 | 0.9906 | 0.6080 |
| 11 | B | 0.3008 | 0.3920 | 0.5986 |
| 12 | B | 0.6992 | 0.6080 | 0.4014 |
| 13 | O | 0.8639 | 0.1249 | 0.5654 |
| 14 | O | 0.1361 | 0.4346 | 0.6903 |
| 15 | O | 0.8639 | 0.5654 | 0.3097 |
| 16 | O | 0.1361 | 0.8751 | 0.4346 |
| 17 | O | 0.1361 | 0.6903 | 0.8751 |
| 18 | O | 0.8639 | 0.3097 | 0.1249 |
| 19 | O | 0.7355 | 0.8492 | 0.7527 |
| 20 | O | 0.2645 | 0.2473 | 0.6019 |
| 21 | O | 0.7355 | 0.7527 | 0.3981 |
| 22 | O | 0.2645 | 0.1508 | 0.2473 |
| 23 | O | 0.2645 | 0.6019 | 0.1508 |
| 24 | O | 0.7355 | 0.3981 | 0.8492 |
| 25 | O | 0.1401 | 0.9742 | 0.8184 |
| 26 | O | 0.1401 | 0.2074 | 0.9742 |
| 27 | O | 0.1401 | 0.8184 | 0.2074 |
| 28 | O | 0.8599 | 0.1816 | 0.7926 |
| 29 | O | 0.8599 | 0.7926 | 0.0258 |
| 30 | O | 0.8599 | 0.0258 | 0.1816 |
| 31 | O | 0.5000 | 0.0000 | 0.5000 |
| 32 | O | 0.5000 | 0.5000 | 0.5000 |
| 33 | O | 0.5000 | 0.5000 | 0.0000 |
| 34 | Mn | 0.0000 | 0.0000 | 0.0000 |
| 35 | Ag | 0.4276 | 0.6667 | 0.6667 |
| 36 | Ag | 0.5724 | 0.3333 | 0.3333 |

It was repeated 3×2×2 times, which gives 432 atoms and a box 14.3 Å wide at its narrowest. The time step was 2 fs, set by the lightest atom.

### Heating until it flows

Three independent runs began at 100 K and were heated at 20 K/ps at zero pressure, with the cell free to change size and shape. The first run's table has every element. Each row is a mean over 2 ps. An element's order is the projection of its 20 strongest Bragg amplitudes on those of the crystal at rest, Re Σ F(hkl) F₀(hkl)* / Σ |F₀(hkl)|². Vibration lowers it gently, and melting takes it to 0. Its move is the mean squared shift, in Å², of its atoms' mean positions since two rows before. The order counts as lost from where its mean over the atoms stays under 0.25, which sliding layers or turning groups can bring about too. The box flows from where every element's move stays over 1.5 Å².

| T (K) | Enthalpy (meV/atom) | V (Å³/atom) | B order | O order | Mn order | Ag order | Mean order | B move | O move | Mn move | Ag move |
| --- | --- | --- | --- | --- | --- | --- | --- | --- | --- | --- | --- |
| 120 | 0.0 | 10.058 | 0.98 | 0.97 | 1.00 | 0.99 | 0.98 | 0.00 | 0.00 | 0.00 | 0.00 |
| 160 | 9.6 | 10.061 | 0.98 | 0.96 | 1.00 | 0.98 | 0.97 | 0.00 | 0.00 | 0.00 | 0.00 |
| 200 | 19.8 | 10.075 | 0.97 | 0.96 | 1.00 | 0.98 | 0.96 | 0.00 | 0.00 | 0.00 | 0.00 |
| 240 | 32.6 | 10.104 | 0.97 | 0.95 | 1.00 | 0.98 | 0.96 | 0.00 | 0.00 | 0.00 | 0.00 |
| 280 | 40.9 | 10.109 | 0.97 | 0.94 | 1.00 | 0.98 | 0.95 | 0.00 | 0.00 | 0.00 | 0.00 |
| 320 | 51.6 | 10.080 | 0.97 | 0.95 | 0.99 | 0.97 | 0.96 | 0.00 | 0.00 | 0.00 | 0.00 |
| 360 | 60.1 | 10.120 | 0.97 | 0.94 | 0.99 | 0.97 | 0.95 | 0.00 | 0.00 | 0.00 | 0.00 |
| 400 | 71.5 | 10.093 | 0.96 | 0.93 | 0.99 | 0.97 | 0.94 | 0.00 | 0.00 | 0.00 | 0.00 |
| 440 | 81.7 | 10.130 | 0.95 | 0.90 | 0.99 | 0.96 | 0.92 | 0.00 | 0.00 | 0.00 | 0.00 |
| 480 | 90.7 | 10.106 | 0.95 | 0.91 | 0.99 | 0.95 | 0.93 | 0.00 | 0.00 | 0.00 | 0.00 |
| 520 | 101.9 | 10.185 | 0.95 | 0.91 | 0.99 | 0.95 | 0.93 | 0.00 | 0.00 | 0.00 | 0.00 |
| 560 | 111.7 | 10.162 | 0.95 | 0.90 | 0.99 | 0.95 | 0.92 | 0.00 | 0.00 | 0.00 | 0.00 |
| 600 | 126.1 | 10.192 | 0.94 | 0.89 | 0.99 | 0.94 | 0.91 | 0.00 | 0.00 | 0.00 | 0.01 |
| 640 | 139.6 | 10.158 | 0.94 | 0.87 | 0.99 | 0.92 | 0.90 | 0.00 | 0.00 | 0.00 | 0.01 |
| 680 | 155.4 | 10.230 | 0.92 | 0.85 | 0.99 | 0.92 | 0.88 | 0.00 | 0.00 | 0.00 | 0.01 |
| 720 | 161.3 | 10.165 | 0.92 | 0.86 | 0.99 | 0.92 | 0.89 | 0.00 | 0.00 | 0.00 | 0.01 |
| 760 | 174.9 | 10.196 | 0.91 | 0.83 | 0.99 | 0.92 | 0.87 | 0.00 | 0.00 | 0.00 | 0.01 |
| 800 | 183.8 | 10.230 | 0.92 | 0.84 | 0.98 | 0.92 | 0.88 | 0.00 | 0.00 | 0.00 | 0.01 |
| 840 | 190.1 | 10.278 | 0.91 | 0.83 | 0.98 | 0.90 | 0.86 | 0.00 | 0.01 | 0.00 | 0.01 |
| 880 | 197.5 | 10.279 | 0.90 | 0.81 | 0.98 | 0.90 | 0.85 | 0.00 | 0.00 | 0.00 | 0.01 |
| 920 | 218.2 | 10.260 | 0.89 | 0.80 | 0.98 | 0.90 | 0.84 | 0.01 | 0.01 | 0.00 | 0.02 |
| 960 | 228.8 | 10.348 | 0.78 | 0.59 | 0.95 | 0.83 | 0.67 | 0.04 | 0.09 | 0.04 | 0.16 |
| 1000 | 241.6 | 10.449 | 0.79 | 0.59 | 0.93 | 0.83 | 0.68 | 0.06 | 0.16 | 0.11 | 0.17 |
| 1040 | 260.7 | 10.438 | 0.77 | 0.56 | 0.91 | 0.82 | 0.65 | 0.03 | 0.07 | 0.06 | 0.09 |
| 1080 | 276.7 | 10.434 | 0.78 | 0.59 | 0.90 | 0.82 | 0.67 | 0.04 | 0.07 | 0.08 | 0.07 |
| 1120 | 282.0 | 10.477 | 0.78 | 0.57 | 0.90 | 0.78 | 0.66 | 0.03 | 0.05 | 0.06 | 1.84 |
| 1160 | 288.2 | 10.486 | 0.77 | 0.58 | 0.89 | 0.75 | 0.66 | 0.05 | 0.09 | 0.11 | 3.43 |
| 1200 | 301.0 | 10.473 | 0.75 | 0.55 | 0.87 | 0.80 | 0.64 | 0.04 | 0.08 | 0.06 | 0.11 |
| 1240 | 319.3 | 10.487 | 0.72 | 0.53 | 0.84 | 0.79 | 0.61 | 0.07 | 0.10 | 0.19 | 0.23 |
| 1280 | 327.7 | 10.506 | 0.74 | 0.54 | 0.87 | 0.79 | 0.63 | 0.06 | 0.12 | 0.12 | 0.10 |
| 1320 | 333.4 | 10.523 | 0.71 | 0.52 | 0.83 | 0.78 | 0.60 | 0.07 | 0.15 | 0.16 | 0.08 |
| 1360 | 356.6 | 10.552 | 0.71 | 0.50 | 0.77 | 0.76 | 0.59 | 0.09 | 0.20 | 0.39 | 0.18 |
| 1400 | 367.8 | 10.645 | 0.71 | 0.51 | 0.77 | 0.75 | 0.60 | 0.11 | 0.26 | 0.74 | 0.25 |
| 1440 | 370.0 | 10.591 | 0.72 | 0.52 | 0.73 | 0.75 | 0.61 | 0.07 | 0.21 | 0.56 | 2.50 |
| 1480 | 376.6 | 10.600 | 0.70 | 0.51 | 0.75 | 0.75 | 0.59 | 0.11 | 0.22 | 0.23 | 2.07 |
| 1520 | 379.0 | 10.624 | 0.71 | 0.52 | 0.76 | 0.75 | 0.60 | 0.06 | 0.13 | 0.13 | 0.16 |
| 1560 | 405.0 | 10.592 | 0.68 | 0.48 | 0.78 | 0.78 | 0.57 | 0.06 | 0.09 | 0.25 | 0.10 |
| 1600 | 427.0 | 10.666 | 0.65 | 0.46 | 0.71 | 0.74 | 0.54 | 0.13 | 0.28 | 0.48 | 0.22 |
| 1640 | 436.4 | 10.609 | 0.59 | 0.39 | 0.62 | 0.70 | 0.48 | 0.22 | 0.38 | 0.49 | 0.24 |
| 1680 | 449.0 | 10.629 | 0.64 | 0.45 | 0.65 | 0.71 | 0.53 | 0.15 | 0.25 | 0.38 | 0.24 |
| 1720 | 455.6 | 10.709 | 0.62 | 0.42 | 0.62 | 0.69 | 0.51 | 0.14 | 0.24 | 0.44 | 0.17 |
| 1760 | 453.4 | 10.616 | 0.66 | 0.46 | 0.71 | 0.72 | 0.55 | 0.15 | 0.31 | 0.30 | 0.36 |
| 1800 | 466.1 | 10.644 | 0.64 | 0.44 | 0.59 | 0.70 | 0.52 | 0.21 | 0.52 | 0.71 | 0.22 |
| 1840 | 488.6 | 10.716 | 0.60 | 0.41 | 0.50 | 0.68 | 0.49 | 0.14 | 0.30 | 1.76 | 0.32 |
| 1880 | 523.6 | 10.766 | 0.49 | 0.31 | 0.39 | 0.62 | 0.39 | 0.30 | 0.35 | 3.01 | 0.40 |
| 1920 | 540.1 | 11.244 | 0.38 | 0.20 | 0.22 | 0.46 | 0.27 | 0.48 | 0.58 | 5.66 | 0.76 |
| 1960 | 562.2 | 11.577 | 0.18 | 0.04 | 0.18 | 0.20 | 0.10 | 1.02 | 1.42 | 3.18 | 3.93 |
| 2000 | 594.2 | 12.187 | 0.09 | 0.01 | 0.16 | 0.09 | 0.05 | 1.57 | 2.31 | 3.70 | 5.81 |
| 2040 | 606.8 | 12.889 | 0.07 | 0.01 | 0.11 | 0.08 | 0.04 | 1.78 | 2.55 | 4.04 | 7.15 |
| 2080 | 637.8 | 13.318 | 0.05 | 0.02 | 0.07 | 0.05 | 0.03 | 2.03 | 2.94 | 3.55 | 14.55 |
| 2120 | 627.9 | 13.481 | 0.01 | 0.01 | 0.05 | 0.04 | 0.01 | 1.68 | 2.66 | 3.40 | 17.26 |
| 2160 | 661.0 | 13.655 | 0.01 | -0.01 | 0.05 | 0.05 | 0.00 | 1.13 | 1.77 | 3.83 | 24.53 |
| 2200 | 696.4 | 14.267 | 0.02 | 0.00 | 0.04 | 0.03 | 0.01 | 2.32 | 3.54 | 8.67 | 28.33 |
| 2240 | 680.4 | 14.623 | 0.00 | 0.00 | 0.07 | 0.00 | 0.00 | 3.81 | 5.29 | 10.88 | 29.61 |
| 2280 | 709.4 | 15.130 | -0.01 | 0.00 | 0.02 | -0.03 | 0.00 | 3.73 | 5.24 | 6.63 | 27.06 |
| 2320 | 706.4 | 15.161 | 0.01 | 0.00 | -0.02 | 0.01 | 0.00 | 4.85 | 7.38 | 10.27 | 29.60 |
| 2360 | 718.6 | 15.464 | 0.00 | -0.01 | 0.01 | -0.02 | -0.01 | 4.99 | 7.33 | 8.06 | 16.62 |

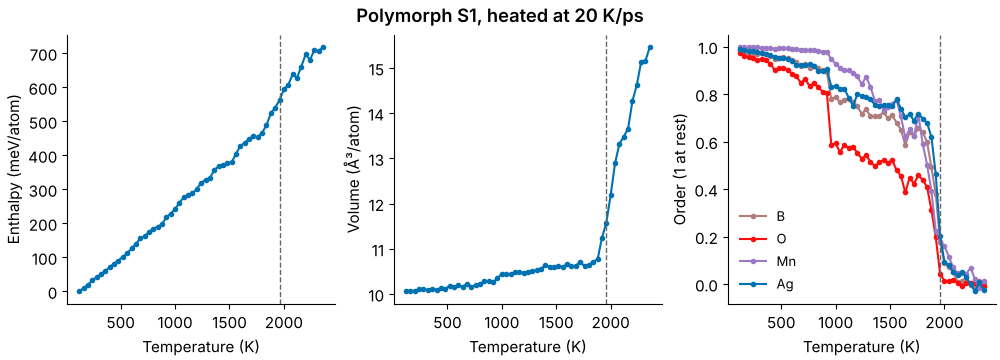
The enthalpy (from the first point), volume and each element's order as polymorph S1 is heated at 20 K/ps in the learned potential. The dashed line, at 1960 K, is where the order's mean over the atoms falls under 0.25 for good.

Heated at 20 K/ps, the crystal lost its order at about 1960 K, and all its atoms flowed from about 2200 K. A perfect crystal with no surface superheats at this rate, so it would melt below where it flowed.

Another run, with the order's mean over the atoms, and the least move among the elements:

| T (K) | Enthalpy (meV/atom) | V (Å³/atom) | Mean order | Move |
| --- | --- | --- | --- | --- |
| 120 | 0.0 | 10.055 | 0.96 | 0.00 |
| 160 | 9.6 | 10.057 | 0.95 | 0.00 |
| 200 | 20.3 | 10.062 | 0.94 | 0.00 |
| 240 | 32.3 | 10.081 | 0.95 | 0.00 |
| 280 | 42.8 | 10.078 | 0.94 | 0.00 |
| 320 | 54.7 | 10.082 | 0.95 | 0.00 |
| 360 | 65.2 | 10.111 | 0.94 | 0.00 |
| 400 | 72.4 | 10.087 | 0.94 | 0.00 |
| 440 | 84.6 | 10.147 | 0.93 | 0.00 |
| 480 | 98.1 | 10.176 | 0.92 | 0.00 |
| 520 | 107.9 | 10.098 | 0.92 | 0.00 |
| 560 | 117.0 | 10.155 | 0.92 | 0.00 |
| 600 | 126.4 | 10.155 | 0.91 | 0.00 |
| 640 | 133.5 | 10.159 | 0.91 | 0.00 |
| 680 | 153.6 | 10.181 | 0.90 | 0.00 |
| 720 | 159.0 | 10.223 | 0.88 | 0.00 |
| 760 | 171.4 | 10.230 | 0.88 | 0.00 |
| 800 | 180.7 | 10.207 | 0.87 | 0.00 |
| 840 | 194.7 | 10.238 | 0.85 | 0.00 |
| 880 | 211.8 | 10.295 | 0.73 | 0.00 |
| 920 | 216.2 | 10.317 | 0.63 | 0.02 |
| 960 | 237.5 | 10.351 | 0.62 | 0.03 |
| 1000 | 249.0 | 10.439 | 0.72 | 0.04 |
| 1040 | 257.1 | 10.400 | 0.71 | 0.03 |
| 1080 | 277.4 | 10.491 | 0.68 | 0.03 |
| 1120 | 290.5 | 10.463 | 0.65 | 0.05 |
| 1160 | 298.0 | 10.496 | 0.65 | 0.06 |
| 1200 | 307.7 | 10.561 | 0.64 | 0.08 |
| 1240 | 316.0 | 10.533 | 0.63 | 0.05 |
| 1280 | 330.7 | 10.562 | 0.62 | 0.07 |
| 1320 | 348.6 | 10.595 | 0.62 | 0.07 |
| 1360 | 348.2 | 10.529 | 0.61 | 0.06 |
| 1400 | 350.8 | 10.590 | 0.60 | 0.07 |
| 1440 | 368.0 | 10.608 | 0.59 | 0.06 |
| 1480 | 372.8 | 10.581 | 0.59 | 0.07 |
| 1520 | 393.5 | 10.582 | 0.61 | 0.05 |
| 1560 | 409.6 | 10.618 | 0.59 | 0.05 |
| 1600 | 416.0 | 10.654 | 0.59 | 0.06 |
| 1640 | 427.6 | 10.623 | 0.57 | 0.09 |
| 1680 | 443.3 | 10.632 | 0.58 | 0.06 |
| 1720 | 441.8 | 10.797 | 0.56 | 0.13 |
| 1760 | 459.0 | 10.765 | 0.54 | 0.12 |
| 1800 | 488.2 | 10.730 | 0.47 | 0.15 |
| 1840 | 513.2 | 10.999 | 0.42 | 0.24 |
| 1880 | 531.0 | 11.372 | 0.24 | 0.76 |
| 1920 | 548.0 | 11.956 | 0.11 | 1.38 |
| 1960 | 566.4 | 12.423 | 0.06 | 1.14 |
| 2000 | 589.2 | 13.057 | 0.04 | 1.15 |
| 2040 | 602.7 | 13.165 | 0.05 | 1.58 |
| 2080 | 634.4 | 13.471 | 0.03 | 1.15 |
| 2120 | 647.3 | 13.571 | 0.04 | 1.44 |
| 2160 | 659.0 | 13.707 | 0.04 | 1.39 |
| 2200 | 673.4 | 14.344 | 0.03 | 1.73 |
| 2240 | 697.2 | 14.904 | 0.02 | 2.76 |
| 2280 | 685.9 | 14.511 | 0.02 | 2.76 |
| 2320 | 708.9 | 14.716 | 0.02 | 3.12 |
| 2360 | 715.0 | 14.965 | 0.01 | 3.53 |

Another run, with the order's mean over the atoms, and the least move among the elements:

| T (K) | Enthalpy (meV/atom) | V (Å³/atom) | Mean order | Move |
| --- | --- | --- | --- | --- |
| 120 | 0.0 | 10.044 | 0.97 | 0.00 |
| 160 | 10.6 | 10.061 | 0.96 | 0.00 |
| 200 | 20.6 | 10.070 | 0.95 | 0.00 |
| 240 | 30.8 | 10.083 | 0.96 | 0.00 |
| 280 | 41.9 | 10.070 | 0.96 | 0.00 |
| 320 | 51.4 | 10.096 | 0.95 | 0.00 |
| 360 | 62.7 | 10.100 | 0.95 | 0.00 |
| 400 | 72.0 | 10.134 | 0.94 | 0.00 |
| 440 | 84.4 | 10.137 | 0.93 | 0.00 |
| 480 | 94.4 | 10.147 | 0.92 | 0.00 |
| 520 | 102.8 | 10.136 | 0.91 | 0.00 |
| 560 | 115.5 | 10.119 | 0.90 | 0.00 |
| 600 | 128.3 | 10.153 | 0.91 | 0.00 |
| 640 | 138.3 | 10.119 | 0.89 | 0.00 |
| 680 | 148.6 | 10.168 | 0.89 | 0.00 |
| 720 | 158.2 | 10.148 | 0.89 | 0.00 |
| 760 | 163.7 | 10.145 | 0.88 | 0.00 |
| 800 | 177.5 | 10.208 | 0.86 | 0.00 |
| 840 | 193.7 | 10.240 | 0.79 | 0.02 |
| 880 | 207.3 | 10.264 | 0.59 | 0.02 |
| 920 | 219.9 | 10.341 | 0.62 | 0.01 |
| 960 | 227.7 | 10.376 | 0.64 | 0.02 |
| 1000 | 239.2 | 10.330 | 0.63 | 0.02 |
| 1040 | 254.4 | 10.350 | 0.73 | 0.05 |
| 1080 | 276.3 | 10.400 | 0.62 | 0.02 |
| 1120 | 289.7 | 10.468 | 0.66 | 0.05 |
| 1160 | 291.0 | 10.475 | 0.68 | 0.04 |
| 1200 | 301.6 | 10.526 | 0.68 | 0.05 |
| 1240 | 309.2 | 10.538 | 0.64 | 0.03 |
| 1280 | 320.4 | 10.542 | 0.64 | 0.04 |
| 1320 | 323.5 | 10.565 | 0.62 | 0.02 |
| 1360 | 345.4 | 10.591 | 0.62 | 0.03 |
| 1400 | 355.0 | 10.663 | 0.62 | 0.04 |
| 1440 | 365.9 | 10.668 | 0.61 | 0.04 |
| 1480 | 371.2 | 10.641 | 0.59 | 0.05 |
| 1520 | 395.6 | 10.625 | 0.58 | 0.06 |
| 1560 | 406.6 | 10.665 | 0.56 | 0.08 |
| 1600 | 417.5 | 10.688 | 0.59 | 0.05 |
| 1640 | 436.6 | 10.652 | 0.57 | 0.08 |
| 1680 | 441.9 | 10.648 | 0.54 | 0.08 |
| 1720 | 443.6 | 10.615 | 0.52 | 0.09 |
| 1760 | 457.5 | 10.605 | 0.52 | 0.13 |
| 1800 | 482.0 | 10.735 | 0.45 | 0.27 |
| 1840 | 495.6 | 10.855 | 0.43 | 0.27 |
| 1880 | 507.4 | 11.012 | 0.38 | 0.30 |
| 1920 | 539.0 | 11.447 | 0.31 | 0.37 |
| 1960 | 562.2 | 11.851 | 0.21 | 0.70 |
| 2000 | 600.8 | 12.171 | 0.15 | 1.01 |
| 2040 | 600.0 | 12.783 | 0.07 | 1.64 |
| 2080 | 596.8 | 13.202 | 0.05 | 1.87 |
| 2120 | 610.5 | 13.274 | 0.05 | 1.11 |
| 2160 | 628.3 | 13.444 | 0.02 | 1.13 |
| 2200 | 663.5 | 14.192 | 0.03 | 1.97 |
| 2240 | 669.1 | 14.225 | 0.04 | 2.28 |
| 2280 | 684.4 | 14.434 | 0.02 | 2.73 |
| 2320 | 715.7 | 14.842 | 0.01 | 2.62 |
| 2360 | 741.4 | 15.305 | 0.01 | 3.35 |

Read in the same way, the runs give:

| Run | Order lost (K) | Flows (K) |
| --- | --- | --- |
| 1 | 1960 | 2200 |
| 2 | 1880 | 2200 |
| 3 | 1960 | 2200 |

Over 3 independent heating runs the order was lost at 1933 ± 27 K. That error is the runs' scatter, and leaves out the potential's own. It is the standard error of the mean, or half the step between rows if that is larger.

### The crystal beside its own melt

A second copy of the box was melted, and cooled to 1360 K. That melt and the crystal were each followed there for 8 ps at zero pressure. The enthalpy is from the crystal at rest. Errors are from five blocks, and are doubled, since blocks so short are correlated.

|  | Enthalpy (meV/atom) | V (Å³/atom) |
| --- | --- | --- |
| Crystal | 378.7 ± 5.8 | 10.554 ± 0.049 |
| Melt | 441.7 ± 6.3 | 13.745 ± 0.100 |

So the heat of melting at that temperature is 441.7 − 378.7 = 63 ± 9 meV per atom, and the volume changes by 13.745/10.554 − 1 = 30%. A melt that is thick at that temperature may not have had time to settle, which those errors leave out.

A surface takes away the barrier to melting, so such a melt was stacked on a slab of the crystal 33.6 Å thick, cut across the b axis where that leaves the least dipole. That gave 1296 atoms, 57.2 Å long, with two interfaces of 271 Å². Copies settled for 4 ps at each temperature and then ran for 40 ps at zero pressure. Melting takes up heat and freezing gives it out, so the enthalpy shows which side grows. The table has it in meV per atom, from the mean of each run's first three values.

| Time (ps) | 1100 K | 1230 K | 1370 K | 1510 K | 1650 K | 1780 K |
| --- | --- | --- | --- | --- | --- | --- |
| 1 | 1.1 | 5.0 | 11.6 | -1.1 | 8.1 | -5.4 |
| 3 | 0.2 | -2.4 | -4.6 | 1.8 | -4.2 | -5.1 |
| 5 | -1.3 | -2.6 | -7.0 | -0.6 | -3.9 | 10.4 |
| 7 | 0.6 | -0.6 | 6.0 | -6.5 | -2.2 | 15.8 |
| 9 | -4.5 | -6.4 | -7.7 | -3.1 | 6.5 | 5.2 |
| 11 | -5.7 | -5.1 | -5.3 | -2.9 | 13.2 | 17.9 |
| 13 | -5.9 | -10.2 | -3.0 | 2.8 | 12.0 | 13.0 |
| 15 | -7.0 | -9.6 | -2.9 | -7.2 | 16.5 | 19.7 |
| 17 | -10.6 | -2.0 | -3.8 | -8.6 | 9.3 | 8.3 |
| 19 | -15.9 | -6.0 | 2.7 | -4.0 | 20.2 | 14.8 |
| 21 | -13.1 | -4.7 | -4.4 | 2.9 | 29.0 | 13.6 |
| 23 | -10.8 | -6.0 | -4.9 | -1.2 | 24.5 | 19.7 |
| 25 | -5.5 | -6.5 | -4.2 | 5.4 | 24.0 | 25.7 |
| 27 | -5.6 | -5.0 | -4.6 | 6.5 | 21.3 | 28.4 |
| 29 | -11.0 | -6.4 | -5.4 | -3.9 | 13.5 | 19.5 |
| 31 | -6.4 | -1.5 | -7.2 | -3.1 | 25.9 | 22.1 |
| 33 | -2.8 | -8.3 | -7.3 | 6.1 | 21.9 | 28.7 |
| 35 | -7.3 | -7.4 | -4.4 | 5.3 | 20.2 | 22.4 |
| 37 | -11.1 | -0.2 | 0.1 | 3.0 | 28.2 | 12.2 |
| 39 | -12.4 | -5.9 | -10.8 | 5.7 | 35.4 | 5.8 |

The mean of the last three values, over the heat of melting of 63 meV per atom, is the run's rise, which is about the share of the box that melted between those times. It misses what melted sooner, so it can be small in a hot run whose slab has gone. Its error is from the scatter between successive values, taken 1.6 times since they are correlated. The table also gives the share of each element's atoms in the slab that ended within 1.5 Å of where they began, and the share of the melt's atoms within 0.7 Å of the crystal's lattice, carried on beyond its faces, at the start and at the end. A run melts if its rise is over 6% and over twice its error. If instead no element kept 30% of its places, its slab counts as gone, by melting while it settled, provided that a colder run melted. Otherwise it has only left its places, as sliding would do too. It grows if half the melt ends on the lattice, or if the enthalpy fell by 6% and the share on the lattice rose by 10 points, since a cold melt also gives out heat by relaxing.

| T (K) | Rise (%) | B kept (%) | O kept (%) | Mn kept (%) | Ag kept (%) | Melt on the lattice (%) | Verdict |
| --- | --- | --- | --- | --- | --- | --- | --- |
| 1100 | -16 ± 5 | 92 | 85 | 83 | 79 | 5 to 8 | steady |
| 1230 | -7 ± 6 | 88 | 82 | 50 | 75 | 5 to 5 | steady |
| 1370 | -8 ± 10 | 85 | 78 | 62 | 69 | 6 to 7 | steady |
| 1510 | 7 ± 8 | 81 | 67 | 46 | 42 | 6 to 6 | steady |
| 1650 | 44 ± 10 | 19 | 17 | 4 | 0 | 7 to 5 | melts |
| 1780 | 21 ± 12 | 14 | 10 | 0 | 0 | 8 to 5 | slab gone |

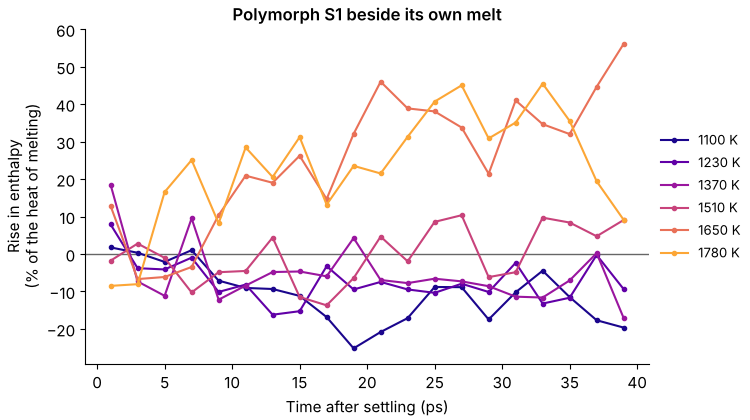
The enthalpy of a box of polymorph S1 and its melt against time, at 6 temperatures, from each run's start and as a share of the heat of melting. A rising line is melting, and a falling one is growth or a relaxing melt. A level line is a slab that neither melts nor grows, or one that has already gone. At 1780 K the slab had gone, but any rise from the run's start to its end is too small or too uncertain to show by itself that it melted.

Beside its own melt it melted from 1650 K, and at 1510 K did not clearly melt in 40 ps. It was never seen to grow, so the melting point may be well below 1650 K, and below runs in which the slab stood. A complex crystal grows far more slowly than it melts, and a slab this thin can melt a little below the bulk. This is melting to a liquid of the same composition, and a real sample may first split into other compounds, which takes longer than any of these runs.

### Runs at fixed temperatures

Independent runs began from the crystal at rest. Each settled for 10 ps and was measured for 20 ps at zero pressure, and then ran for 20 ps in its mean cell with a weak thermostat, so that the vibrations are undisturbed. The temperatures were chosen from the runs above. The enthalpy is measured from the crystal at rest, and errors are from five blocks.

| T set (K) | T found (K) | Enthalpy (meV/atom) | V (Å³/atom) | a (Å) | b (Å) | c (Å) | α (°) | β (°) | γ (°) |
| --- | --- | --- | --- | --- | --- | --- | --- | --- | --- |
| 300 | 303 | 79.5 ± 0.4 | 10.096 ± 0.008 | 4.726 ± 0.002 | 9.424 ± 0.003 | 9.424 ± 0.004 | 60.00 ± 0.04 | 90.01 ± 0.02 | 90.00 ± 0.02 |
| 575 | 576 | 152.4 ± 1.5 | 10.163 ± 0.006 | 4.715 ± 0.005 | 9.467 ± 0.005 | 9.465 ± 0.014 | 60.01 ± 0.06 | 89.98 ± 0.04 | 89.98 ± 0.01 |
| 850 | 856 | 233.0 ± 2.2 | 10.295 ± 0.011 | 4.668 ± 0.006 | 9.567 ± 0.020 | 9.587 ± 0.011 | 59.97 ± 0.13 | 89.93 ± 0.09 | 89.94 ± 0.07 |
| 1125 | 1108 | 311.3 ± 1.9 | 10.494 ± 0.013 | 4.636 ± 0.014 | 9.695 ± 0.016 | 9.717 ± 0.034 | 59.90 ± 0.25 | 89.89 ± 0.15 | 89.71 ± 0.11 |
| 1400 | 1393 | 386.1 ± 3.8 | 10.596 ± 0.008 | 4.636 ± 0.017 | 9.785 ± 0.021 | 9.733 ± 0.032 | 59.80 ± 0.16 | 89.89 ± 0.29 | 90.20 ± 0.29 |

A run that is still changing shows a drift. These are successive tenths of each measured stretch, as the enthalpy in meV per atom and V in Å³ per atom.

| Tenth | 300 K | 575 K | 850 K | 1125 K | 1400 K |
| --- | --- | --- | --- | --- | --- |
| 1 | 78.8, 10.105 | 152.5, 10.176 | 244.8, 10.317 | 308.2, 10.467 | 382.2, 10.559 |
| 2 | 78.0, 10.094 | 154.0, 10.185 | 233.2, 10.325 | 310.6, 10.507 | 375.9, 10.591 |
| 3 | 79.2, 10.113 | 148.3, 10.185 | 230.5, 10.277 | 308.7, 10.431 | 380.5, 10.590 |
| 4 | 79.5, 10.077 | 149.3, 10.143 | 224.6, 10.294 | 301.4, 10.506 | 369.9, 10.625 |
| 5 | 79.3, 10.052 | 149.2, 10.148 | 228.9, 10.271 | 305.6, 10.529 | 384.9, 10.621 |
| 6 | 78.7, 10.086 | 153.0, 10.183 | 237.0, 10.245 | 317.3, 10.542 | 402.6, 10.577 |
| 7 | 79.3, 10.102 | 152.3, 10.160 | 234.1, 10.305 | 312.7, 10.509 | 390.6, 10.641 |
| 8 | 80.5, 10.132 | 150.0, 10.121 | 239.8, 10.315 | 316.5, 10.506 | 393.1, 10.594 |
| 9 | 82.1, 10.086 | 160.2, 10.144 | 232.6, 10.342 | 323.9, 10.468 | 402.1, 10.578 |
| 10 | 79.6, 10.117 | 155.2, 10.186 | 224.9, 10.255 | 308.0, 10.475 | 379.0, 10.581 |

Straight lines were put through the runs at 300 and 575 K. They take the two coldest runs, and further ones for as long as the framework stands, no element diffuses and the relaxed frame stays within 3 meV per atom of the coldest's (below). A line's slope is Σ (T − T̄) y / Σ (T − T̄)², where T is the temperature found and Σ (T − T̄)² = 37264 K². With y = ln V, the volume's expansion is 0.900/37264 = 24 ± 4 × 10⁻⁶/K. The same for a, b and c gives -9 ± 4, 16 ± 2 and 16 ± 6 × 10⁻⁶/K. With y the enthalpy in meV, the heat capacity is 9954/37264 = 0.2671 meV/K per atom, or 3.10 ± 0.07 k. The errors are from the blocks' errors, or from the points' scatter about the line where that is larger. These are means over that range with classical nuclei, and a classical harmonic crystal has exactly 3 k.

### Whether it survives

The last frame of each run was relaxed at 0 K, cell and all. A crystal that only vibrated returns to its starting energy, one that gathered defects ends above it, and an end below it is a lower structure or distortion that this box can hold. The framework counts as standing if the order's mean over the atoms is over 0.2 and some element's is over 0.3.

| T (K) | B order | O order | Mn order | Ag order | Mean order | Relaxed energy (meV/atom) | Relaxed V (Å³/atom) | Atoms off their sites |
| --- | --- | --- | --- | --- | --- | --- | --- | --- |
| 300 | 0.97 | 0.94 | 1.00 | 0.98 | 0.96 | 0.0 | 10.049 | 0 |
| 575 | 0.94 | 0.90 | 0.99 | 0.95 | 0.92 | 0.0 | 10.044 | 0 |
| 850 | 0.79 | 0.57 | 0.94 | 0.85 | 0.67 | 9.2 | 10.125 | 1 B, 6 O, 1 Mn |
| 1125 | 0.76 | 0.58 | 0.81 | 0.81 | 0.66 | 10.9 | 10.169 | 9 B, 24 O, 4 Mn |
| 1400 | 0.70 | 0.50 | 0.64 | 0.72 | 0.58 | 15.4 | 10.258 | 11 B, 36 O, 6 Mn, 3 Ag |

The framework stood for 50 ps at 300, 575, 850, 1125 and 1400 K. Relaxed at 0 K, the last frame from 300 and 575 K returned to the starting structure. That from 1400 K ended 15.4 meV per atom above the starting structure, with 56 atoms more than 0.7 Å from any starting site of their element, and 850 and 1125 K gave a higher state too. O changed place at 1125 K without travelling far, whether by hops, by groups that turn or by a part that slid. Most Mn atoms were at some time over 1 Å from their first site at 1125 and 1400 K, though no D was resolved. Wide swings, groups that turn or tilt, and a few hops can each do that. Most Ag atoms were at some time over 1 Å from their first site at 1125 and 1400 K, though no D was resolved. Wide swings, groups that turn or tilt, and a few hops can each do that.

### Thermal motion

The atoms' paths were followed over the last 40 ps of each run.

The mean squared displacement of B, in Å²:

| Time (ps) | 300 K | 575 K | 850 K | 1125 K | 1400 K |
| --- | --- | --- | --- | --- | --- |
| 0.05 | 0.018 | 0.036 | 0.055 | 0.076 | 0.097 |
| 0.10 | 0.031 | 0.061 | 0.100 | 0.145 | 0.189 |
| 0.15 | 0.042 | 0.078 | 0.128 | 0.188 | 0.243 |
| 0.25 | 0.046 | 0.083 | 0.137 | 0.209 | 0.265 |
| 0.45 | 0.047 | 0.090 | 0.150 | 0.234 | 0.282 |
| 0.75 | 0.058 | 0.096 | 0.149 | 0.234 | 0.280 |
| 1.35 | 0.049 | 0.072 | 0.140 | 0.231 | 0.287 |
| 2.30 | 0.044 | 0.096 | 0.158 | 0.254 | 0.302 |
| 4.00 | 0.042 | 0.088 | 0.164 | 0.261 | 0.312 |
| 6.00 | 0.048 | 0.080 | 0.171 | 0.280 | 0.309 |
| 8.00 | 0.047 | 0.080 | 0.180 | 0.295 | 0.327 |
| 10.00 | 0.048 | 0.087 | 0.172 | 0.304 | 0.327 |
| 12.00 | 0.050 | 0.087 | 0.174 | 0.318 | 0.327 |
| 14.00 | 0.052 | 0.072 | 0.167 | 0.319 | 0.328 |
| 16.00 | 0.056 | 0.076 | 0.175 | 0.320 | 0.336 |

The mean squared displacement of O, in Å²:

| Time (ps) | 300 K | 575 K | 850 K | 1125 K | 1400 K |
| --- | --- | --- | --- | --- | --- |
| 0.05 | 0.033 | 0.064 | 0.099 | 0.140 | 0.181 |
| 0.10 | 0.052 | 0.100 | 0.162 | 0.243 | 0.319 |
| 0.15 | 0.064 | 0.120 | 0.198 | 0.298 | 0.388 |
| 0.25 | 0.066 | 0.119 | 0.200 | 0.313 | 0.402 |
| 0.45 | 0.065 | 0.123 | 0.210 | 0.334 | 0.415 |
| 0.75 | 0.079 | 0.133 | 0.211 | 0.338 | 0.417 |
| 1.35 | 0.068 | 0.102 | 0.204 | 0.346 | 0.436 |
| 2.30 | 0.062 | 0.131 | 0.232 | 0.386 | 0.467 |
| 4.00 | 0.061 | 0.122 | 0.247 | 0.427 | 0.499 |
| 6.00 | 0.067 | 0.114 | 0.261 | 0.490 | 0.529 |
| 8.00 | 0.066 | 0.111 | 0.278 | 0.534 | 0.582 |
| 10.00 | 0.068 | 0.122 | 0.269 | 0.574 | 0.595 |
| 12.00 | 0.071 | 0.121 | 0.258 | 0.627 | 0.608 |
| 14.00 | 0.073 | 0.102 | 0.253 | 0.659 | 0.617 |
| 16.00 | 0.077 | 0.107 | 0.264 | 0.689 | 0.605 |

The mean squared displacement of Mn, in Å²:

| Time (ps) | 300 K | 575 K | 850 K | 1125 K | 1400 K |
| --- | --- | --- | --- | --- | --- |
| 0.05 | 0.018 | 0.034 | 0.056 | 0.078 | 0.105 |
| 0.10 | 0.028 | 0.054 | 0.099 | 0.167 | 0.241 |
| 0.15 | 0.038 | 0.073 | 0.135 | 0.232 | 0.339 |
| 0.25 | 0.029 | 0.054 | 0.123 | 0.263 | 0.406 |
| 0.45 | 0.030 | 0.060 | 0.127 | 0.259 | 0.413 |
| 0.75 | 0.024 | 0.050 | 0.119 | 0.276 | 0.461 |
| 1.35 | 0.027 | 0.054 | 0.127 | 0.324 | 0.517 |
| 2.30 | 0.022 | 0.052 | 0.139 | 0.361 | 0.648 |
| 4.00 | 0.028 | 0.052 | 0.144 | 0.437 | 0.728 |
| 6.00 | 0.026 | 0.052 | 0.144 | 0.490 | 0.770 |
| 8.00 | 0.026 | 0.051 | 0.151 | 0.534 | 0.971 |
| 10.00 | 0.026 | 0.053 | 0.159 | 0.573 | 1.048 |
| 12.00 | 0.026 | 0.047 | 0.157 | 0.641 | 1.049 |
| 14.00 | 0.026 | 0.057 | 0.161 | 0.816 | 0.983 |
| 16.00 | 0.028 | 0.049 | 0.164 | 0.740 | 1.188 |

The mean squared displacement of Ag, in Å²:

| Time (ps) | 300 K | 575 K | 850 K | 1125 K | 1400 K |
| --- | --- | --- | --- | --- | --- |
| 0.05 | 0.016 | 0.030 | 0.047 | 0.061 | 0.080 |
| 0.10 | 0.052 | 0.101 | 0.156 | 0.204 | 0.267 |
| 0.15 | 0.090 | 0.175 | 0.272 | 0.362 | 0.475 |
| 0.25 | 0.123 | 0.251 | 0.408 | 0.573 | 0.758 |
| 0.45 | 0.129 | 0.310 | 0.579 | 0.834 | 1.102 |
| 0.75 | 0.085 | 0.174 | 0.421 | 0.743 | 1.066 |
| 1.35 | 0.103 | 0.218 | 0.454 | 0.640 | 1.043 |
| 2.30 | 0.088 | 0.235 | 0.486 | 0.699 | 1.130 |
| 4.00 | 0.083 | 0.233 | 0.513 | 0.691 | 1.245 |
| 6.00 | 0.106 | 0.208 | 0.523 | 0.729 | 1.344 |
| 8.00 | 0.098 | 0.213 | 0.566 | 0.765 | 1.626 |
| 10.00 | 0.108 | 0.219 | 0.555 | 0.788 | 1.883 |
| 12.00 | 0.101 | 0.214 | 0.577 | 0.739 | 2.000 |
| 14.00 | 0.108 | 0.193 | 0.534 | 0.706 | 2.409 |
| 16.00 | 0.115 | 0.224 | 0.514 | 0.780 | 2.853 |

U is the variance of an atom's position along one direction, for the atoms that kept to one site, with their mean position over each picosecond within 1 Å of it, and B = 8π²U is the thermal factor that diffraction would measure. Their errors are from the scatter among copies of one site, and from how far the run was off its temperature, and are doubled, since the copies don't move independently. The counts and the furthest move compare an atom's mean position in the last picosecond with that in the first, so they leave out vibration and fast turning. D is a sixth of the slope of the mean squared displacement, between a tenth and four tenths of the run. It is resolved if it's over three times its error, from resampling the atoms, and ten atoms went beyond 2 Å, or if it's over twice its error and five went beyond 6 Å. The element then diffuses if two went beyond 6 Å, and otherwise D is an upper limit. Short of that, it changes place if any atom went beyond 2 Å, and strays if over a quarter of its atoms didn't keep to one site. Otherwise it vibrates, off its site if half its atoms ended over 0.5 Å from any.

| T (K) | Element | Atoms | Kept one site | Median from a site (Å) | U (Å²) | B (Å²) | Over 2 Å | Over 6 Å | Furthest (Å) | D (cm²/s) | Verdict |
| --- | --- | --- | --- | --- | --- | --- | --- | --- | --- | --- | --- |
| 300 | B | 144 | 144 | 0.05 | 0.0080 ± 0.0002 | 0.64 ± 0.01 | 0 | 0 | 0.2 | not resolved | vibrates |
| 300 | O | 252 | 252 | 0.05 | 0.0114 ± 0.0003 | 0.90 ± 0.02 | 0 | 0 | 0.2 | not resolved | vibrates |
| 300 | Mn | 12 | 12 | 0.01 | 0.0044 ± 0.0002 | 0.35 ± 0.01 | 0 | 0 | 0.0 | not resolved | vibrates |
| 300 | Ag | 24 | 24 | 0.06 | 0.0169 ± 0.0007 | 1.34 ± 0.06 | 0 | 0 | 0.2 | not resolved | vibrates |
| 575 | B | 144 | 144 | 0.05 | 0.0138 ± 0.0001 | 1.09 ± 0.01 | 0 | 0 | 0.3 | not resolved | vibrates |
| 575 | O | 252 | 252 | 0.06 | 0.0194 ± 0.0001 | 1.53 ± 0.01 | 0 | 0 | 0.2 | not resolved | vibrates |
| 575 | Mn | 12 | 12 | 0.02 | 0.0086 ± 0.0003 | 0.68 ± 0.02 | 0 | 0 | 0.1 | not resolved | vibrates |
| 575 | Ag | 24 | 24 | 0.08 | 0.0354 ± 0.0026 | 2.80 ± 0.21 | 0 | 0 | 0.4 | not resolved | vibrates |
| 850 | B | 144 | 143 | 0.11 | 0.0283 ± 0.0009 | 2.24 ± 0.07 | 0 | 0 | 0.8 | not resolved | vibrates |
| 850 | O | 252 | 243 | 0.17 | 0.0414 ± 0.0007 | 3.27 ± 0.06 | 1 | 0 | 2.0 | not resolved | changes place |
| 850 | Mn | 12 | 12 | 0.08 | 0.0265 ± 0.0050 | 2.09 ± 0.40 | 0 | 0 | 0.6 | not resolved | vibrates |
| 850 | Ag | 24 | 19 | 0.15 | 0.0824 ± 0.0064 | 6.51 ± 0.50 | 0 | 0 | 0.7 | not resolved | vibrates |
| 1125 | B | 144 | 136 | 0.26 | 0.0471 ± 0.0023 | 3.72 ± 0.18 | 0 | 0 | 1.2 | not resolved | vibrates |
| 1125 | O | 252 | 214 | 0.32 | 0.0596 ± 0.0022 | 4.70 ± 0.17 | 15 | 1 | 6.3 | at most 3.62e-7 ± 8.61e-8 | changes place |
| 1125 | Mn | 12 | 5 | 0.28 | 0.0607 ± 0.0132 | 4.79 ± 1.04 | 0 | 0 | 1.5 | not resolved | strays |
| 1125 | Ag | 24 | 11 | 0.42 | 0.1155 ± 0.0152 | 9.12 ± 1.20 | 0 | 0 | 1.1 | not resolved | strays |
| 1400 | B | 144 | 129 | 0.23 | 0.0525 ± 0.0021 | 4.15 ± 0.16 | 0 | 0 | 1.1 | not resolved | vibrates |
| 1400 | O | 252 | 208 | 0.34 | 0.0682 ± 0.0016 | 5.38 ± 0.13 | 6 | 0 | 3.6 | not resolved | changes place |
| 1400 | Mn | 12 | 3 | 0.64 | none | none | 0 | 0 | 1.7 | not resolved | strays |
| 1400 | Ag | 24 | 4 | 0.42 | 0.1622 ± 0.0255 | 12.81 ± 2.01 | 3 | 1 | 6.3 | not resolved | changes place |

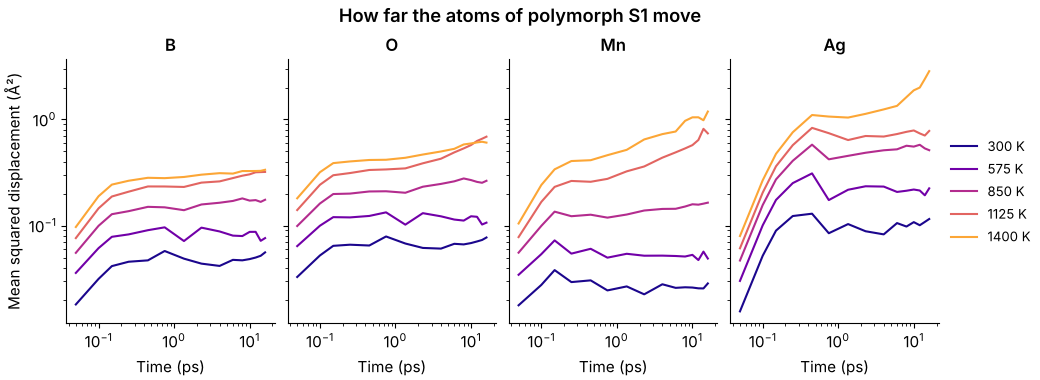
Each element's mean squared displacement against time in polymorph S1, with no defects put in. A level line is bounded motion, such as vibration or a group's turning, and one that keeps rising is hopping, diffusion or the sliding of layers or chains.

### Radial distributions

g(r) is the density of one element's atoms at a distance r from another's, over their mean density. It was gathered in the mean cell in steps of 0.05 Å, and is printed in steps of 0.1 Å from the first that isn't empty.

At 300 K:

| r (Å) | B–B | B–O | B–Mn | B–Ag | O–O | O–Mn | O–Ag | Mn–Mn | Mn–Ag | Ag–Ag |
| --- | --- | --- | --- | --- | --- | --- | --- | --- | --- | --- |
| 1.25 | 0 | 0.13 | 0 | 0 | 0 | 0 | 0 | 0 | 0 | 0 |
| 1.35 | 0 | 11.77 | 0 | 0 | 0 | 0 | 0 | 0 | 0 | 0 |
| 1.45 | 0 | 7.83 | 0 | 0 | 0 | 0 | 0 | 0 | 0 | 0 |
| 1.55 | 0 | 3.66 | 0 | 0 | 0 | 0 | 0 | 0 | 0 | 0 |
| 1.65 | 0 | 0.45 | 0 | 0 | 0 | 0 | 0 | 0 | 0 | 0 |
| 1.75 | 0 | 0.01 | 0 | 0 | 0 | 0 | 0 | 0 | 0 | 0 |
| 1.85 | 0 | 0 | 0 | 0 | 0 | 3.12 | 0 | 0 | 0 | 0 |
| 1.95 | 0 | 0 | 0 | 0 | 0 | 13.67 | 0 | 0 | 0 | 0 |
| 2.05 | 0 | 0 | 0 | 0 | 0 | 4.53 | 0 | 0 | 0 | 0 |
| 2.15 | 0 | 0 | 0 | 0 | 0.08 | 0.20 | 0.01 | 0 | 0 | 0 |
| 2.25 | 0 | 0 | 0 | 0 | 1.91 | 0.01 | 0.19 | 0 | 0 | 0 |
| 2.35 | 1.01 | 0 | 0 | 0 | 5.43 | 0 | 1.18 | 0 | 0 | 0 |
| 2.45 | 6.16 | 0 | 0.43 | 0 | 3.95 | 0 | 2.88 | 0 | 0 | 0 |
| 2.55 | 2.22 | 0 | 9.66 | 0 | 1.05 | 0 | 3.98 | 0 | 0 | 0 |
| 2.65 | 2.56 | 0.02 | 10.54 | 0 | 0.05 | 0 | 3.98 | 0 | 0 | 0 |
| 2.75 | 1.21 | 0.56 | 0.68 | 0.06 | 0.02 | 0 | 3.07 | 0 | 0 | 0 |
| 2.85 | 0.02 | 1.58 | 0.01 | 0.88 | 0.09 | 0 | 1.70 | 0 | 0 | 0 |
| 2.95 | 0 | 0.59 | 0 | 3.93 | 0.27 | 0 | 0.69 | 0 | 0 | 0 |
| 3.05 | 0 | 0.56 | 0 | 5.67 | 0.64 | 0 | 0.20 | 0 | 0 | 0 |
| 3.15 | 0.03 | 1.23 | 0 | 3.54 | 1.10 | 0 | 0.04 | 0 | 0 | 0 |
| 3.25 | 0.09 | 1.21 | 0 | 1.18 | 1.24 | 0 | 0.01 | 0 | 0 | 0 |
| 3.35 | 0.27 | 1.22 | 0 | 0.51 | 1.13 | 0.39 | 0.02 | 0 | 0 | 0 |
| 3.45 | 0.50 | 1.12 | 0 | 0.93 | 1.03 | 2.37 | 0.04 | 0 | 0 | 0 |
| 3.55 | 0.86 | 1.65 | 0 | 1.95 | 0.82 | 3.46 | 0.12 | 0 | 0 | 0 |
| 3.65 | 1.12 | 2.05 | 0 | 2.32 | 0.69 | 3.66 | 0.34 | 0 | 0 | 0.02 |
| 3.75 | 1.06 | 1.52 | 0.01 | 2.20 | 0.86 | 2.56 | 0.67 | 0 | 0 | 0 |
| 3.85 | 0.74 | 1.16 | 0.41 | 1.57 | 1.32 | 0.29 | 1.21 | 0 | 0 | 0 |
| 3.95 | 0.73 | 1.09 | 3.98 | 0.87 | 1.17 | 0 | 1.61 | 0 | 0 | 0.02 |
| 4.05 | 1.04 | 1.12 | 4.21 | 0.38 | 0.97 | 0 | 1.69 | 0 | 0 | 0.03 |
| 4.15 | 1.10 | 1.02 | 0.42 | 0.20 | 1.05 | 0.05 | 1.36 | 0 | 0 | 0.10 |
| 4.25 | 0.77 | 0.90 | 0.01 | 0.37 | 0.71 | 0.30 | 1.44 | 0 | 0 | 0.28 |
| 4.35 | 0.45 | 0.86 | 0 | 0.67 | 0.49 | 1.01 | 1.91 | 0.05 | 0 | 0.60 |
| 4.45 | 0.75 | 0.50 | 0 | 0.83 | 0.81 | 1.47 | 1.77 | 0.53 | 0 | 1.25 |
| 4.55 | 1.20 | 0.34 | 0.01 | 0.84 | 1.37 | 1.28 | 1.21 | 3.07 | 0 | 1.88 |
| 4.65 | 1.70 | 0.42 | 0.11 | 0.75 | 1.68 | 0.96 | 0.94 | 7.57 | 0 | 2.33 |
| 4.75 | 1.68 | 0.61 | 0.42 | 0.83 | 1.34 | 0.99 | 0.97 | 8.55 | 0 | 2.03 |
| 4.85 | 1.80 | 0.71 | 1.07 | 1.15 | 0.94 | 0.90 | 1.16 | 4.40 | 0 | 1.87 |
| 4.95 | 2.74 | 0.75 | 1.69 | 1.38 | 0.79 | 0.70 | 1.22 | 1.30 | 0 | 1.35 |
| 5.05 | 1.46 | 0.82 | 1.98 | 1.35 | 0.84 | 0.61 | 1.31 | 0.38 | 0 | 0.79 |
| 5.15 | 0.91 | 0.99 | 2.04 | 1.66 | 0.89 | 1.19 | 1.10 | 0.07 | 0 | 0.43 |
| 5.25 | 0.71 | 1.21 | 2.08 | 2.07 | 0.85 | 2.39 | 0.96 | 0 | 0 | 0.85 |
| 5.35 | 0.35 | 1.24 | 1.77 | 1.61 | 0.99 | 2.16 | 0.70 | 0 | 0 | 2.78 |
| 5.45 | 0.32 | 1.41 | 1.71 | 1.01 | 0.95 | 1.37 | 0.50 | 0 | 0.14 | 4.62 |
| 5.55 | 0.60 | 1.54 | 1.66 | 0.75 | 0.92 | 1.17 | 0.45 | 0 | 0.72 | 4.13 |
| 5.65 | 0.88 | 1.51 | 1.19 | 0.61 | 0.98 | 1.15 | 0.58 | 0 | 3.62 | 1.69 |
| 5.75 | 0.88 | 1.45 | 1.19 | 0.54 | 1.00 | 0.86 | 0.81 | 0 | 7.82 | 0.37 |
| 5.85 | 0.82 | 1.28 | 1.50 | 0.40 | 1.00 | 0.51 | 1.10 | 0 | 9.78 | 0.05 |
| 5.95 | 0.67 | 1.23 | 1.10 | 0.39 | 1.06 | 0.58 | 1.23 | 0 | 9.76 | 0 |

At 575 K:

| r (Å) | B–B | B–O | B–Mn | B–Ag | O–O | O–Mn | O–Ag | Mn–Mn | Mn–Ag | Ag–Ag |
| --- | --- | --- | --- | --- | --- | --- | --- | --- | --- | --- |
| 1.25 | 0 | 0.46 | 0 | 0 | 0 | 0 | 0 | 0 | 0 | 0 |
| 1.35 | 0 | 11.02 | 0 | 0 | 0 | 0 | 0 | 0 | 0 | 0 |
| 1.45 | 0 | 8.28 | 0 | 0 | 0 | 0 | 0 | 0 | 0 | 0 |
| 1.55 | 0 | 3.23 | 0 | 0 | 0 | 0 | 0 | 0 | 0 | 0 |
| 1.65 | 0 | 0.78 | 0 | 0 | 0 | 0 | 0 | 0 | 0 | 0 |
| 1.75 | 0 | 0.11 | 0 | 0 | 0 | 0.25 | 0 | 0 | 0 | 0 |
| 1.85 | 0 | 0.01 | 0 | 0 | 0 | 4.34 | 0 | 0 | 0 | 0 |
| 1.95 | 0 | 0 | 0 | 0 | 0 | 10.10 | 0 | 0 | 0 | 0 |
| 2.05 | 0 | 0 | 0 | 0 | 0 | 5.65 | 0 | 0 | 0 | 0 |
| 2.15 | 0 | 0 | 0 | 0 | 0.22 | 0.97 | 0.10 | 0 | 0 | 0 |
| 2.25 | 0.03 | 0 | 0 | 0 | 2.03 | 0.16 | 0.52 | 0 | 0 | 0 |
| 2.35 | 1.36 | 0 | 0.06 | 0 | 4.88 | 0.02 | 1.62 | 0 | 0 | 0 |
| 2.45 | 5.05 | 0 | 1.14 | 0 | 3.70 | 0 | 2.72 | 0 | 0 | 0 |
| 2.55 | 2.94 | 0.01 | 7.77 | 0 | 1.42 | 0 | 3.55 | 0 | 0 | 0 |
| 2.65 | 2.25 | 0.08 | 9.38 | 0.01 | 0.23 | 0 | 3.21 | 0 | 0 | 0 |
| 2.75 | 1.39 | 0.61 | 2.61 | 0.29 | 0.08 | 0 | 2.67 | 0 | 0 | 0 |
| 2.85 | 0.16 | 1.27 | 0.23 | 1.54 | 0.18 | 0 | 1.81 | 0 | 0 | 0 |
| 2.95 | 0.02 | 0.81 | 0.03 | 3.39 | 0.38 | 0 | 1.00 | 0 | 0 | 0 |
| 3.05 | 0.02 | 0.60 | 0.01 | 4.25 | 0.64 | 0 | 0.50 | 0 | 0 | 0 |
| 3.15 | 0.08 | 0.95 | 0.01 | 3.42 | 0.90 | 0.01 | 0.19 | 0 | 0 | 0 |
| 3.25 | 0.15 | 1.21 | 0 | 1.91 | 1.07 | 0.06 | 0.09 | 0 | 0 | 0 |
| 3.35 | 0.32 | 1.22 | 0 | 1.17 | 1.02 | 0.54 | 0.09 | 0 | 0 | 0 |
| 3.45 | 0.52 | 1.35 | 0 | 1.29 | 0.94 | 1.79 | 0.16 | 0 | 0 | 0 |
| 3.55 | 0.75 | 1.72 | 0 | 1.76 | 0.89 | 3.16 | 0.28 | 0 | 0 | 0 |
| 3.65 | 0.92 | 1.96 | 0 | 1.97 | 0.88 | 3.81 | 0.48 | 0 | 0 | 0.02 |
| 3.75 | 0.96 | 1.55 | 0.06 | 1.83 | 1.02 | 2.55 | 0.73 | 0 | 0 | 0.02 |
| 3.85 | 0.94 | 1.20 | 0.73 | 1.44 | 1.18 | 0.71 | 1.01 | 0 | 0 | 0.07 |
| 3.95 | 0.90 | 1.07 | 3.00 | 1.01 | 1.10 | 0.09 | 1.19 | 0 | 0 | 0.22 |
| 4.05 | 0.97 | 1.01 | 3.68 | 0.60 | 0.99 | 0.05 | 1.31 | 0 | 0 | 0.34 |
| 4.15 | 0.92 | 0.91 | 1.38 | 0.43 | 0.93 | 0.19 | 1.43 | 0 | 0 | 0.45 |
| 4.25 | 0.72 | 0.87 | 0.15 | 0.49 | 0.76 | 0.51 | 1.65 | 0.05 | 0 | 0.74 |
| 4.35 | 0.57 | 0.83 | 0.01 | 0.57 | 0.66 | 0.98 | 1.88 | 0.56 | 0 | 0.82 |
| 4.45 | 0.78 | 0.64 | 0.02 | 0.68 | 0.93 | 1.23 | 1.73 | 1.81 | 0 | 1.31 |
| 4.55 | 1.23 | 0.47 | 0.07 | 0.74 | 1.38 | 1.14 | 1.37 | 3.46 | 0 | 1.58 |
| 4.65 | 1.60 | 0.46 | 0.21 | 0.83 | 1.54 | 0.97 | 0.99 | 6.46 | 0 | 1.47 |
| 4.75 | 1.69 | 0.57 | 0.55 | 0.90 | 1.28 | 0.83 | 0.98 | 6.85 | 0 | 1.52 |
| 4.85 | 1.89 | 0.68 | 1.03 | 1.08 | 0.94 | 0.78 | 1.12 | 4.38 | 0 | 1.45 |
| 4.95 | 2.31 | 0.76 | 1.58 | 1.23 | 0.84 | 0.80 | 1.18 | 1.91 | 0 | 1.05 |
| 5.05 | 1.59 | 0.83 | 1.82 | 1.44 | 0.82 | 0.95 | 1.12 | 0.65 | 0 | 1.08 |
| 5.15 | 0.95 | 0.98 | 2.03 | 1.71 | 0.89 | 1.39 | 1.06 | 0.11 | 0.01 | 0.90 |
| 5.25 | 0.72 | 1.11 | 2.00 | 1.79 | 0.92 | 2.01 | 0.95 | 0 | 0.01 | 1.45 |
| 5.35 | 0.54 | 1.26 | 1.92 | 1.60 | 0.94 | 2.01 | 0.80 | 0 | 0.11 | 2.68 |
| 5.45 | 0.49 | 1.41 | 1.79 | 1.22 | 0.92 | 1.53 | 0.74 | 0 | 0.42 | 3.35 |
| 5.55 | 0.61 | 1.52 | 1.56 | 0.92 | 0.91 | 1.25 | 0.68 | 0 | 1.26 | 3.14 |
| 5.65 | 0.75 | 1.52 | 1.27 | 0.64 | 0.97 | 1.06 | 0.66 | 0 | 3.70 | 2.27 |
| 5.75 | 0.81 | 1.44 | 1.11 | 0.53 | 1.00 | 0.81 | 0.79 | 0 | 6.13 | 1.22 |
| 5.85 | 0.76 | 1.30 | 1.20 | 0.45 | 1.04 | 0.58 | 0.98 | 0 | 8.87 | 0.33 |
| 5.95 | 0.67 | 1.20 | 0.99 | 0.40 | 1.07 | 0.52 | 1.11 | 0 | 9.31 | 0.19 |

At 850 K:

| r (Å) | B–B | B–O | B–Mn | B–Ag | O–O | O–Mn | O–Ag | Mn–Mn | Mn–Ag | Ag–Ag |
| --- | --- | --- | --- | --- | --- | --- | --- | --- | --- | --- |
| 1.25 | 0 | 0.92 | 0 | 0 | 0 | 0 | 0 | 0 | 0 | 0 |
| 1.35 | 0 | 10.74 | 0 | 0 | 0 | 0 | 0 | 0 | 0 | 0 |
| 1.45 | 0 | 8.25 | 0 | 0 | 0 | 0 | 0 | 0 | 0 | 0 |
| 1.55 | 0 | 3.01 | 0 | 0 | 0 | 0.15 | 0 | 0 | 0 | 0 |
| 1.65 | 0 | 0.80 | 0 | 0 | 0 | 0.39 | 0 | 0 | 0 | 0 |
| 1.75 | 0 | 0.17 | 0 | 0 | 0 | 1.20 | 0 | 0 | 0 | 0 |
| 1.85 | 0 | 0.05 | 0 | 0 | 0 | 4.76 | 0 | 0 | 0 | 0 |
| 1.95 | 0 | 0.02 | 0 | 0 | 0 | 7.47 | 0 | 0 | 0 | 0 |
| 2.05 | 0 | 0.01 | 0 | 0 | 0.01 | 4.38 | 0.05 | 0 | 0 | 0 |
| 2.15 | 0 | 0.01 | 0 | 0 | 0.32 | 1.95 | 0.31 | 0 | 0 | 0 |
| 2.25 | 0.11 | 0.01 | 0 | 0 | 2.09 | 0.61 | 0.95 | 0 | 0 | 0 |
| 2.35 | 1.47 | 0.01 | 0.18 | 0 | 4.43 | 0.24 | 1.88 | 0 | 0 | 0 |
| 2.45 | 4.24 | 0.02 | 1.67 | 0 | 3.58 | 0.14 | 2.55 | 0 | 0 | 0 |
| 2.55 | 3.29 | 0.04 | 5.69 | 0.01 | 1.48 | 0.08 | 2.86 | 0 | 0 | 0 |
| 2.65 | 2.21 | 0.19 | 6.90 | 0.08 | 0.46 | 0.08 | 2.64 | 0 | 0 | 0 |
| 2.75 | 1.38 | 0.61 | 3.66 | 0.56 | 0.25 | 0.04 | 2.28 | 0 | 0 | 0 |
| 2.85 | 0.32 | 1.01 | 1.26 | 1.54 | 0.32 | 0.05 | 1.74 | 0 | 0 | 0 |
| 2.95 | 0.09 | 0.82 | 0.51 | 2.71 | 0.41 | 0.04 | 1.19 | 0 | 0 | 0 |
| 3.05 | 0.11 | 0.59 | 0.32 | 3.59 | 0.60 | 0.04 | 0.82 | 0 | 0 | 0.03 |
| 3.15 | 0.17 | 0.75 | 0.25 | 3.20 | 0.75 | 0.05 | 0.53 | 0 | 0 | 0.02 |
| 3.25 | 0.26 | 1.08 | 0.09 | 2.53 | 0.85 | 0.14 | 0.36 | 0.09 | 0 | 0.09 |
| 3.35 | 0.36 | 1.37 | 0.07 | 1.81 | 0.89 | 0.56 | 0.33 | 0.18 | 0 | 0.09 |
| 3.45 | 0.51 | 1.61 | 0.08 | 1.69 | 0.93 | 1.31 | 0.31 | 0.08 | 0 | 0.21 |
| 3.55 | 0.62 | 1.90 | 0.06 | 1.68 | 0.98 | 2.76 | 0.41 | 0.08 | 0 | 0.20 |
| 3.65 | 0.78 | 1.94 | 0.06 | 1.69 | 1.06 | 3.26 | 0.54 | 0.07 | 0 | 0.26 |
| 3.75 | 0.93 | 1.58 | 0.21 | 1.61 | 1.07 | 2.64 | 0.62 | 0 | 0 | 0.28 |
| 3.85 | 1.01 | 1.20 | 0.79 | 1.30 | 1.10 | 1.34 | 0.73 | 0.40 | 0 | 0.28 |
| 3.95 | 1.01 | 0.98 | 1.96 | 1.07 | 1.06 | 0.56 | 0.90 | 0.31 | 0 | 0.49 |
| 4.05 | 0.98 | 0.91 | 2.78 | 0.70 | 1.01 | 0.41 | 1.06 | 0.48 | 0 | 0.60 |
| 4.15 | 0.84 | 0.85 | 1.98 | 0.60 | 0.91 | 0.47 | 1.33 | 0.74 | 0 | 0.66 |
| 4.25 | 0.73 | 0.81 | 0.82 | 0.48 | 0.80 | 0.69 | 1.65 | 1.14 | 0 | 1.01 |
| 4.35 | 0.69 | 0.79 | 0.31 | 0.55 | 0.81 | 0.84 | 1.79 | 1.77 | 0 | 0.99 |
| 4.45 | 0.82 | 0.70 | 0.24 | 0.64 | 1.08 | 0.87 | 1.78 | 2.18 | 0 | 1.14 |
| 4.55 | 1.13 | 0.61 | 0.31 | 0.73 | 1.39 | 0.86 | 1.42 | 3.84 | 0 | 1.05 |
| 4.65 | 1.41 | 0.56 | 0.50 | 0.83 | 1.44 | 0.76 | 1.20 | 4.36 | 0 | 1.27 |
| 4.75 | 1.67 | 0.61 | 0.68 | 0.88 | 1.18 | 0.83 | 1.04 | 4.66 | 0 | 0.98 |
| 4.85 | 1.91 | 0.66 | 1.11 | 1.03 | 0.95 | 0.86 | 1.01 | 2.84 | 0 | 1.07 |
| 4.95 | 1.97 | 0.74 | 1.45 | 1.16 | 0.87 | 1.01 | 1.01 | 1.61 | 0 | 0.73 |
| 5.05 | 1.52 | 0.85 | 1.74 | 1.39 | 0.86 | 1.24 | 1.01 | 0.92 | 0.03 | 0.85 |
| 5.15 | 1.05 | 0.97 | 1.88 | 1.58 | 0.87 | 1.47 | 1.04 | 0.41 | 0.06 | 0.93 |
| 5.25 | 0.84 | 1.09 | 1.95 | 1.70 | 0.92 | 1.74 | 0.99 | 0.61 | 0.14 | 1.43 |
| 5.35 | 0.74 | 1.23 | 1.87 | 1.68 | 0.94 | 1.84 | 0.95 | 0.17 | 0.27 | 1.89 |
| 5.45 | 0.68 | 1.34 | 1.60 | 1.38 | 0.88 | 1.64 | 0.94 | 0.27 | 0.72 | 2.71 |
| 5.55 | 0.69 | 1.45 | 1.29 | 1.06 | 0.89 | 1.22 | 0.90 | 0.06 | 1.81 | 2.58 |
| 5.65 | 0.67 | 1.48 | 1.04 | 0.78 | 0.93 | 0.97 | 0.86 | 0.06 | 2.92 | 2.54 |
| 5.75 | 0.69 | 1.44 | 0.93 | 0.55 | 0.95 | 0.73 | 0.87 | 0.03 | 5.10 | 1.85 |
| 5.85 | 0.66 | 1.30 | 0.99 | 0.53 | 1.00 | 0.55 | 0.89 | 0.03 | 6.88 | 1.06 |
| 5.95 | 0.66 | 1.19 | 0.92 | 0.44 | 1.05 | 0.46 | 0.96 | 0 | 7.46 | 0.60 |

At 1125 K:

| r (Å) | B–B | B–O | B–Mn | B–Ag | O–O | O–Mn | O–Ag | Mn–Mn | Mn–Ag | Ag–Ag |
| --- | --- | --- | --- | --- | --- | --- | --- | --- | --- | --- |
| 1.25 | 0 | 1.47 | 0 | 0 | 0 | 0 | 0 | 0 | 0 | 0 |
| 1.35 | 0 | 10.77 | 0 | 0 | 0 | 0 | 0 | 0 | 0 | 0 |
| 1.45 | 0 | 8.14 | 0 | 0 | 0 | 0.05 | 0 | 0 | 0 | 0 |
| 1.55 | 0 | 2.53 | 0 | 0 | 0 | 1.11 | 0 | 0 | 0 | 0 |
| 1.65 | 0 | 0.64 | 0 | 0 | 0 | 2.28 | 0 | 0 | 0 | 0 |
| 1.75 | 0 | 0.16 | 0 | 0 | 0 | 2.44 | 0 | 0 | 0 | 0 |
| 1.85 | 0 | 0.06 | 0 | 0 | 0 | 3.76 | 0 | 0 | 0 | 0 |
| 1.95 | 0 | 0.03 | 0 | 0 | 0 | 4.10 | 0.01 | 0 | 0 | 0 |
| 2.05 | 0 | 0.02 | 0 | 0 | 0.02 | 2.83 | 0.11 | 0 | 0 | 0 |
| 2.15 | 0.02 | 0.02 | 0.01 | 0 | 0.29 | 1.51 | 0.57 | 0 | 0 | 0 |
| 2.25 | 0.30 | 0.02 | 0.06 | 0 | 1.84 | 1.10 | 1.27 | 0 | 0 | 0 |
| 2.35 | 1.65 | 0.04 | 0.31 | 0 | 4.08 | 0.64 | 1.97 | 0 | 0 | 0 |
| 2.45 | 3.45 | 0.06 | 1.43 | 0 | 3.47 | 0.35 | 2.35 | 0.16 | 0 | 0 |
| 2.55 | 3.29 | 0.13 | 2.81 | 0.05 | 1.53 | 0.34 | 2.41 | 0 | 0 | 0.04 |
| 2.65 | 2.25 | 0.33 | 3.62 | 0.20 | 0.66 | 0.18 | 2.22 | 0.14 | 0 | 0.04 |
| 2.75 | 1.22 | 0.68 | 2.75 | 0.66 | 0.48 | 0.19 | 1.94 | 0.39 | 0 | 0.07 |
| 2.85 | 0.44 | 0.83 | 2.01 | 1.48 | 0.50 | 0.23 | 1.67 | 1.11 | 0 | 0.12 |
| 2.95 | 0.21 | 0.74 | 1.48 | 2.61 | 0.57 | 0.24 | 1.26 | 1.73 | 0 | 0.08 |
| 3.05 | 0.23 | 0.65 | 1.06 | 3.04 | 0.66 | 0.35 | 1.01 | 1.61 | 0 | 0.24 |
| 3.15 | 0.32 | 0.72 | 0.76 | 3.06 | 0.71 | 0.36 | 0.77 | 1.61 | 0 | 0.20 |
| 3.25 | 0.46 | 0.94 | 0.55 | 2.75 | 0.77 | 0.49 | 0.68 | 1.71 | 0 | 0.36 |
| 3.35 | 0.54 | 1.29 | 0.49 | 2.40 | 0.82 | 0.75 | 0.55 | 1.87 | 0 | 0.31 |
| 3.45 | 0.62 | 1.71 | 0.45 | 2.18 | 0.89 | 1.16 | 0.52 | 1.02 | 0 | 0.36 |
| 3.55 | 0.72 | 2.02 | 0.43 | 1.78 | 0.91 | 1.72 | 0.53 | 1.27 | 0 | 0.42 |
| 3.65 | 0.75 | 2.00 | 0.49 | 1.67 | 0.97 | 2.23 | 0.59 | 0.91 | 0 | 0.43 |
| 3.75 | 0.79 | 1.63 | 0.61 | 1.41 | 1.02 | 2.16 | 0.66 | 0.50 | 0 | 0.41 |
| 3.85 | 0.83 | 1.20 | 0.85 | 1.16 | 1.05 | 1.71 | 0.77 | 0.68 | 0 | 0.64 |
| 3.95 | 0.88 | 1.00 | 1.30 | 0.88 | 1.09 | 1.32 | 0.81 | 0.97 | 0 | 0.61 |
| 4.05 | 0.88 | 0.90 | 1.82 | 0.78 | 1.12 | 1.08 | 1.00 | 0.61 | 0 | 0.83 |
| 4.15 | 0.84 | 0.84 | 1.97 | 0.70 | 1.03 | 1.00 | 1.19 | 0.69 | 0 | 0.86 |
| 4.25 | 0.81 | 0.78 | 1.50 | 0.57 | 0.94 | 0.87 | 1.44 | 0.83 | 0 | 0.87 |
| 4.35 | 0.83 | 0.72 | 1.17 | 0.63 | 0.90 | 0.84 | 1.62 | 1.38 | 0 | 0.82 |
| 4.45 | 0.87 | 0.70 | 0.92 | 0.65 | 1.07 | 0.86 | 1.56 | 0.86 | 0 | 0.80 |
| 4.55 | 1.02 | 0.66 | 0.92 | 0.75 | 1.21 | 0.80 | 1.48 | 1.11 | 0 | 0.59 |
| 4.65 | 1.27 | 0.64 | 0.92 | 0.88 | 1.30 | 0.86 | 1.33 | 1.81 | 0.02 | 0.88 |
| 4.75 | 1.61 | 0.65 | 0.91 | 0.94 | 1.18 | 0.90 | 1.20 | 1.15 | 0.01 | 0.70 |
| 4.85 | 1.86 | 0.68 | 1.00 | 1.00 | 1.02 | 0.93 | 1.07 | 1.19 | 0.04 | 0.75 |
| 4.95 | 1.76 | 0.75 | 1.10 | 1.14 | 0.92 | 1.01 | 0.99 | 0.74 | 0.17 | 0.81 |
| 5.05 | 1.46 | 0.85 | 1.25 | 1.30 | 0.89 | 1.04 | 0.97 | 0.67 | 0.08 | 0.60 |
| 5.15 | 1.07 | 0.96 | 1.23 | 1.38 | 0.89 | 1.18 | 0.92 | 0.53 | 0.28 | 0.89 |
| 5.25 | 0.88 | 1.09 | 1.27 | 1.49 | 0.88 | 1.24 | 0.95 | 0.80 | 0.45 | 1.16 |
| 5.35 | 0.80 | 1.18 | 1.15 | 1.38 | 0.88 | 1.36 | 0.91 | 0.52 | 0.89 | 1.46 |
| 5.45 | 0.75 | 1.24 | 1.13 | 1.28 | 0.88 | 1.29 | 0.95 | 0.47 | 1.51 | 2.05 |
| 5.55 | 0.72 | 1.28 | 1.03 | 1.07 | 0.90 | 1.16 | 0.89 | 0.36 | 2.07 | 2.30 |
| 5.65 | 0.71 | 1.33 | 1.08 | 0.93 | 0.91 | 0.96 | 0.94 | 0.22 | 3.04 | 2.23 |
| 5.75 | 0.70 | 1.36 | 1.01 | 0.79 | 0.96 | 0.76 | 0.91 | 0.27 | 4.11 | 2.12 |
| 5.85 | 0.72 | 1.32 | 1.00 | 0.64 | 0.98 | 0.74 | 0.96 | 0.38 | 4.72 | 1.67 |
| 5.95 | 0.73 | 1.24 | 0.93 | 0.60 | 1.02 | 0.72 | 0.95 | 0.40 | 5.51 | 1.15 |

At 1400 K:

| r (Å) | B–B | B–O | B–Mn | B–Ag | O–O | O–Mn | O–Ag | Mn–Mn | Mn–Ag | Ag–Ag |
| --- | --- | --- | --- | --- | --- | --- | --- | --- | --- | --- |
| 1.15 | 0 | 0.01 | 0 | 0 | 0.02 | 0 | 0 | 0 | 0 | 0 |
| 1.25 | 0 | 1.89 | 0 | 0 | 0.08 | 0 | 0 | 0 | 0 | 0 |
| 1.35 | 0 | 10.25 | 0 | 0 | 0.02 | 0 | 0 | 0 | 0 | 0 |
| 1.45 | 0 | 7.94 | 0 | 0 | 0.02 | 0 | 0 | 0 | 0 | 0 |
| 1.55 | 0 | 2.68 | 0 | 0 | 0.01 | 0.56 | 0 | 0 | 0 | 0 |
| 1.65 | 0 | 0.70 | 0 | 0 | 0 | 1.48 | 0 | 0 | 0 | 0 |
| 1.75 | 0 | 0.18 | 0 | 0 | 0 | 2.48 | 0 | 0 | 0 | 0 |
| 1.85 | 0 | 0.07 | 0 | 0 | 0 | 3.34 | 0.01 | 0 | 0 | 0 |
| 1.95 | 0 | 0.04 | 0 | 0 | 0 | 3.56 | 0.04 | 0 | 0 | 0 |
| 2.05 | 0 | 0.02 | 0 | 0 | 0.02 | 2.68 | 0.25 | 0 | 0 | 0 |
| 2.15 | 0.02 | 0.02 | 0.01 | 0 | 0.35 | 1.77 | 0.72 | 0 | 0 | 0 |
| 2.25 | 0.34 | 0.03 | 0.05 | 0 | 1.84 | 1.43 | 1.31 | 0 | 0 | 0 |
| 2.35 | 1.62 | 0.04 | 0.40 | 0 | 3.65 | 0.71 | 1.85 | 0 | 0 | 0 |
| 2.45 | 3.15 | 0.07 | 1.05 | 0.02 | 3.37 | 0.65 | 2.23 | 0 | 0 | 0 |
| 2.55 | 3.15 | 0.16 | 2.16 | 0.10 | 1.65 | 0.48 | 2.20 | 0.46 | 0 | 0 |
| 2.65 | 2.35 | 0.38 | 2.55 | 0.28 | 0.74 | 0.32 | 2.02 | 0.58 | 0 | 0.07 |
| 2.75 | 1.32 | 0.65 | 2.65 | 0.74 | 0.52 | 0.36 | 1.85 | 0.67 | 0 | 0.27 |
| 2.85 | 0.54 | 0.80 | 2.27 | 1.57 | 0.56 | 0.26 | 1.57 | 1.86 | 0 | 0.12 |
| 2.95 | 0.30 | 0.74 | 1.86 | 2.43 | 0.63 | 0.36 | 1.29 | 2.11 | 0 | 0.38 |
| 3.05 | 0.30 | 0.70 | 1.33 | 2.96 | 0.68 | 0.35 | 1.09 | 2.07 | 0 | 0.57 |
| 3.15 | 0.38 | 0.77 | 1.11 | 2.79 | 0.73 | 0.48 | 0.92 | 1.84 | 0 | 0.46 |
| 3.25 | 0.50 | 0.93 | 0.85 | 2.73 | 0.75 | 0.58 | 0.70 | 2.11 | 0 | 0.36 |
| 3.35 | 0.57 | 1.25 | 0.60 | 2.41 | 0.83 | 0.77 | 0.66 | 1.98 | 0 | 0.38 |
| 3.45 | 0.65 | 1.60 | 0.46 | 2.18 | 0.86 | 1.11 | 0.61 | 1.19 | 0 | 0.42 |
| 3.55 | 0.68 | 1.94 | 0.54 | 1.90 | 0.91 | 1.63 | 0.60 | 1.29 | 0 | 0.46 |
| 3.65 | 0.75 | 2.00 | 0.56 | 1.60 | 0.97 | 1.75 | 0.60 | 0.68 | 0 | 0.45 |
| 3.75 | 0.77 | 1.66 | 0.64 | 1.39 | 1.00 | 1.91 | 0.70 | 1.08 | 0 | 0.45 |
| 3.85 | 0.78 | 1.28 | 0.91 | 1.20 | 1.03 | 1.70 | 0.77 | 0.61 | 0 | 0.48 |
| 3.95 | 0.83 | 1.03 | 1.28 | 0.99 | 1.08 | 1.51 | 0.86 | 0.91 | 0.02 | 0.58 |
| 4.05 | 0.81 | 0.90 | 1.44 | 0.85 | 1.09 | 1.27 | 1.01 | 0.80 | 0 | 0.62 |
| 4.15 | 0.82 | 0.84 | 1.64 | 0.78 | 1.08 | 1.17 | 1.17 | 0.59 | 0 | 0.91 |
| 4.25 | 0.83 | 0.77 | 1.61 | 0.66 | 0.98 | 0.97 | 1.40 | 0.90 | 0 | 0.78 |
| 4.35 | 0.85 | 0.72 | 1.24 | 0.72 | 0.96 | 0.92 | 1.58 | 0.64 | 0.05 | 0.84 |
| 4.45 | 0.91 | 0.69 | 1.17 | 0.71 | 1.05 | 0.89 | 1.48 | 0.72 | 0.04 | 0.68 |
| 4.55 | 1.02 | 0.67 | 1.19 | 0.73 | 1.18 | 0.90 | 1.44 | 0.44 | 0.01 | 0.62 |
| 4.65 | 1.26 | 0.67 | 1.09 | 0.83 | 1.23 | 0.87 | 1.34 | 1.07 | 0.06 | 0.74 |
| 4.75 | 1.54 | 0.66 | 1.06 | 0.87 | 1.19 | 0.89 | 1.22 | 0.76 | 0.10 | 0.69 |
| 4.85 | 1.78 | 0.71 | 1.08 | 1.02 | 1.03 | 0.89 | 1.09 | 0.90 | 0.13 | 0.79 |
| 4.95 | 1.69 | 0.78 | 1.04 | 1.12 | 0.94 | 0.99 | 1.02 | 0.70 | 0.22 | 0.67 |
| 5.05 | 1.47 | 0.85 | 1.10 | 1.24 | 0.88 | 1.00 | 0.96 | 0.75 | 0.29 | 0.79 |
| 5.15 | 1.11 | 0.94 | 1.12 | 1.27 | 0.88 | 1.08 | 0.93 | 0.76 | 0.47 | 1.04 |
| 5.25 | 0.90 | 1.08 | 1.04 | 1.36 | 0.88 | 1.14 | 0.88 | 0.40 | 0.58 | 1.17 |
| 5.35 | 0.82 | 1.14 | 1.08 | 1.28 | 0.89 | 1.14 | 0.87 | 0.60 | 1.13 | 1.35 |
| 5.45 | 0.76 | 1.20 | 1.02 | 1.23 | 0.88 | 1.20 | 0.92 | 0.38 | 1.77 | 1.57 |
| 5.55 | 0.72 | 1.23 | 1.05 | 1.08 | 0.89 | 1.09 | 0.90 | 0.33 | 2.23 | 1.67 |
| 5.65 | 0.73 | 1.30 | 1.01 | 0.98 | 0.92 | 0.98 | 0.91 | 0.48 | 2.89 | 1.87 |
| 5.75 | 0.73 | 1.32 | 0.94 | 0.89 | 0.96 | 0.87 | 0.90 | 0.49 | 3.59 | 1.91 |
| 5.85 | 0.76 | 1.33 | 0.94 | 0.71 | 0.98 | 0.80 | 0.93 | 0.44 | 4.15 | 1.69 |
| 5.95 | 0.77 | 1.26 | 0.93 | 0.65 | 1.03 | 0.83 | 0.94 | 0.40 | 4.14 | 1.56 |

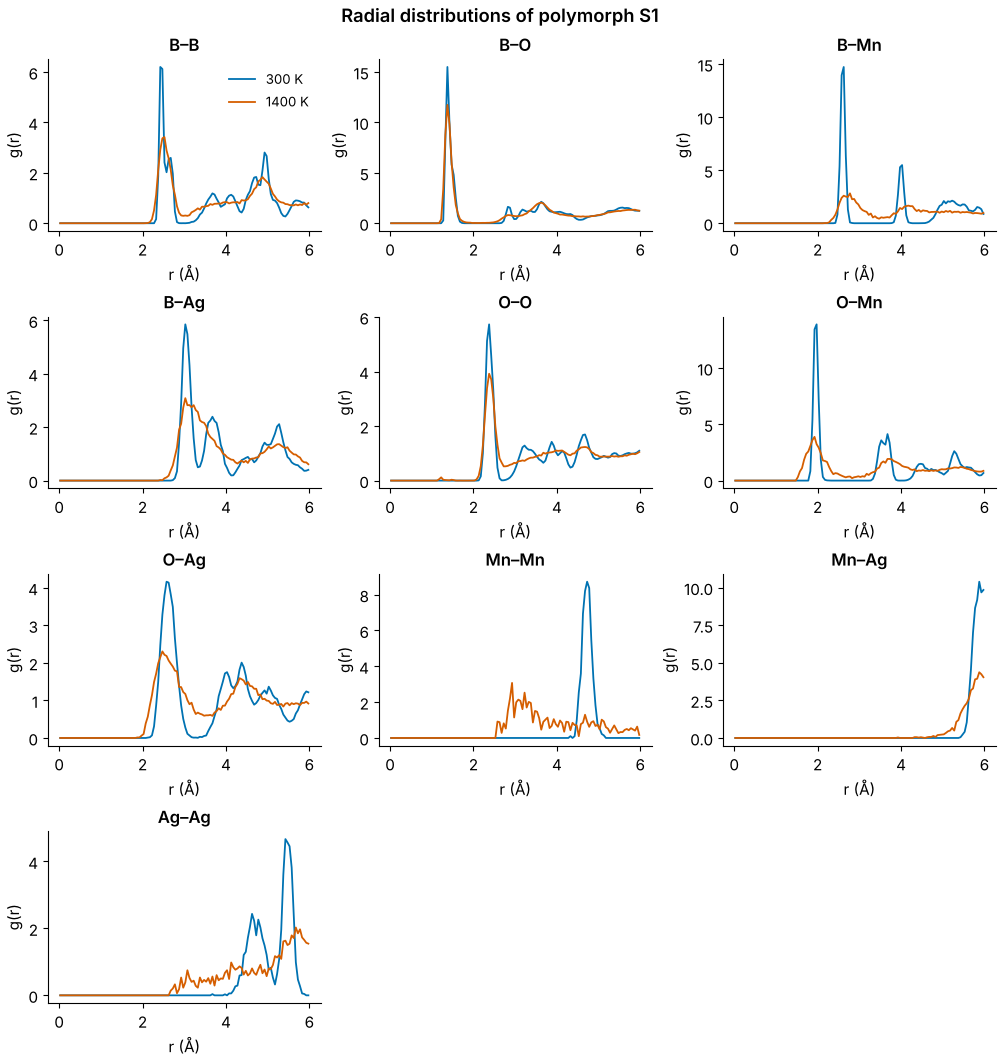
The radial distribution of each pair of elements in polymorph S1, at 300 and 1400 K.

The number of neighbours is the integral of 4πr²ρ g(r) out to the minimum after the first peak, on the finer steps. A peak under 0.8 doesn't count, and a pair is left out unless g(r), smoothed, then falls to under 1 and under 0.6 of the peak within the range gathered.

| T (K) | Pair | Peak (Å) | Height | Minimum (Å) | Of the second round the first | Of the first round the second |
| --- | --- | --- | --- | --- | --- | --- |
| 300 | B–B | 2.43 | 6.2 | 3.00 | 3.50 | 3.50 |
| 575 | B–B | 2.48 | 5.2 | 3.05 | 3.50 | 3.50 |
| 850 | B–B | 2.48 | 4.6 | 3.00 | 3.45 | 3.45 |
| 1125 | B–B | 2.48 | 3.6 | 3.00 | 3.32 | 3.32 |
| 1400 | B–B | 2.53 | 3.4 | 3.05 | 3.36 | 3.36 |
| 300 | B–O | 1.38 | 15.5 | 1.95 | 3.50 | 2.00 |
| 575 | B–O | 1.38 | 13.8 | 2.40 | 3.50 | 2.00 |
| 850 | B–O | 1.38 | 12.9 | 2.15 | 3.46 | 1.97 |
| 1125 | B–O | 1.38 | 12.7 | 2.10 | 3.33 | 1.90 |
| 1400 | B–O | 1.38 | 11.7 | 2.10 | 3.30 | 1.89 |
| 300 | B–Mn | 2.62 | 14.7 | 3.00 | 0.50 | 6.00 |
| 575 | B–Mn | 2.62 | 11.3 | 3.35 | 0.50 | 6.00 |
| 850 | B–Mn | 2.62 | 7.1 | 3.60 | 0.50 | 6.01 |
| 1125 | B–Mn | 2.68 | 3.7 | 3.60 | 0.48 | 5.75 |
| 1400 | B–Mn | 2.78 | 2.8 | 3.50 | 0.46 | 5.54 |
| 300 | B–Ag | 3.03 | 5.9 | 3.40 | 1.02 | 6.13 |
| 850 | B–Ag | 3.08 | 3.6 | 4.30 | 2.08 | 12.46 |
| 1125 | B–Ag | 3.12 | 3.3 | 4.30 | 2.08 | 12.48 |
| 1400 | B–Ag | 3.03 | 3.1 | 4.30 | 2.09 | 12.52 |
| 300 | O–O | 2.38 | 5.7 | 2.75 | 5.15 | 5.15 |
| 575 | O–O | 2.38 | 5.2 | 2.80 | 5.19 | 5.19 |
| 850 | O–O | 2.38 | 4.6 | 2.80 | 5.18 | 5.18 |
| 1125 | O–O | 2.38 | 4.3 | 2.80 | 5.05 | 5.05 |
| 1400 | O–O | 2.38 | 3.9 | 2.80 | 4.95 | 4.95 |
| 300 | O–Mn | 1.98 | 13.9 | 2.45 | 0.29 | 6.00 |
| 575 | O–Mn | 1.98 | 10.1 | 2.75 | 0.29 | 6.00 |
| 850 | O–Mn | 1.93 | 7.6 | 3.00 | 0.29 | 6.02 |
| 1125 | O–Mn | 1.93 | 4.4 | 2.75 | 0.26 | 5.54 |
| 1400 | O–Mn | 1.93 | 3.9 | 2.85 | 0.27 | 5.63 |
| 300 | O–Ag | 2.58 | 4.2 | 3.30 | 0.86 | 9.00 |
| 575 | O–Ag | 2.58 | 3.6 | 3.35 | 0.86 | 9.06 |
| 850 | O–Ag | 2.58 | 2.9 | 3.40 | 0.89 | 9.35 |
| 1125 | O–Ag | 2.53 | 2.5 | 3.50 | 0.94 | 9.88 |
| 1400 | O–Ag | 2.48 | 2.3 | 3.60 | 0.99 | 10.38 |
| 300 | Mn–Mn | 4.73 | 8.7 | 5.30 | 2.00 | 2.00 |
| 575 | Mn–Mn | 4.73 | 7.8 | 5.35 | 2.00 | 2.00 |
| 1125 | Mn–Mn | 3.38 | 2.3 | 3.80 | 0.49 | 0.49 |
| 1400 | Mn–Mn | 2.93 | 3.1 | 4.55 | 0.90 | 0.90 |
| 300 | Ag–Ag | 4.62 | 2.4 | 5.20 | 1.99 | 1.99 |

### Vibrational spectra

Each element's spectrum is the power of the Fourier transform of its velocities, in overlapping windows of 4 ps, with the frequencies corrected for the time step. For comparison the 1296 harmonic modes of the same box were found at 0 K by finite displacements, up to 45.4 THz, and none is imaginary beyond 0.3i THz. The difference between the two is from expansion and anharmonic motion.

The spectrum of B in 1/THz, smoothed by a Gaussian of σ = 0.45 THz, up to 52.1 THz and without the empty rows:

| THz | Harmonic | 300 K | 575 K | 850 K | 1125 K | 1400 K |
| --- | --- | --- | --- | --- | --- | --- |
| 0.38 | 0.002 | 0.001 | 0.001 | 0.001 | 0.002 | 0.002 |
| 1.12 | 0.004 | 0.004 | 0.003 | 0.005 | 0.006 | 0.006 |
| 1.88 | 0.009 | 0.009 | 0.007 | 0.009 | 0.010 | 0.011 |
| 2.62 | 0.015 | 0.015 | 0.014 | 0.015 | 0.016 | 0.017 |
| 3.38 | 0.013 | 0.014 | 0.014 | 0.017 | 0.019 | 0.020 |
| 4.12 | 0.011 | 0.011 | 0.012 | 0.014 | 0.018 | 0.018 |
| 4.88 | 0.008 | 0.010 | 0.012 | 0.013 | 0.016 | 0.016 |
| 5.62 | 0.009 | 0.010 | 0.012 | 0.012 | 0.014 | 0.014 |
| 6.38 | 0.011 | 0.011 | 0.011 | 0.011 | 0.012 | 0.012 |
| 7.12 | 0.010 | 0.009 | 0.010 | 0.011 | 0.011 | 0.011 |
| 7.88 | 0.012 | 0.011 | 0.013 | 0.013 | 0.011 | 0.011 |
| 8.62 | 0.016 | 0.015 | 0.015 | 0.015 | 0.012 | 0.012 |
| 9.38 | 0.018 | 0.018 | 0.017 | 0.016 | 0.013 | 0.012 |
| 10.12 | 0.014 | 0.014 | 0.014 | 0.013 | 0.012 | 0.011 |
| 10.88 | 0.008 | 0.009 | 0.010 | 0.010 | 0.010 | 0.010 |
| 11.62 | 0.007 | 0.008 | 0.008 | 0.008 | 0.009 | 0.009 |
| 12.38 | 0.008 | 0.007 | 0.007 | 0.008 | 0.009 | 0.009 |
| 13.12 | 0.008 | 0.008 | 0.009 | 0.010 | 0.009 | 0.010 |
| 13.88 | 0.009 | 0.012 | 0.013 | 0.013 | 0.011 | 0.011 |
| 14.62 | 0.018 | 0.018 | 0.018 | 0.016 | 0.014 | 0.014 |
| 15.38 | 0.019 | 0.017 | 0.016 | 0.017 | 0.019 | 0.019 |
| 16.12 | 0.012 | 0.015 | 0.017 | 0.020 | 0.025 | 0.025 |
| 16.88 | 0.022 | 0.025 | 0.028 | 0.031 | 0.034 | 0.034 |
| 17.62 | 0.033 | 0.033 | 0.038 | 0.039 | 0.040 | 0.039 |
| 18.38 | 0.046 | 0.045 | 0.048 | 0.049 | 0.049 | 0.050 |
| 19.12 | 0.073 | 0.072 | 0.075 | 0.072 | 0.062 | 0.063 |
| 19.88 | 0.070 | 0.069 | 0.074 | 0.069 | 0.061 | 0.062 |
| 20.62 | 0.034 | 0.040 | 0.046 | 0.043 | 0.045 | 0.049 |
| 21.38 | 0.024 | 0.025 | 0.025 | 0.025 | 0.031 | 0.033 |
| 22.12 | 0.018 | 0.020 | 0.019 | 0.018 | 0.021 | 0.022 |
| 22.88 | 0.022 | 0.017 | 0.018 | 0.017 | 0.016 | 0.017 |
| 23.62 | 0.012 | 0.017 | 0.017 | 0.016 | 0.014 | 0.016 |
| 24.38 | 0.020 | 0.017 | 0.017 | 0.017 | 0.014 | 0.016 |
| 25.12 | 0.020 | 0.021 | 0.022 | 0.019 | 0.017 | 0.018 |
| 25.88 | 0.029 | 0.029 | 0.025 | 0.021 | 0.019 | 0.019 |
| 26.62 | 0.031 | 0.022 | 0.017 | 0.018 | 0.020 | 0.020 |
| 27.38 | 0.010 | 0.008 | 0.013 | 0.018 | 0.021 | 0.020 |
| 28.12 | 0.001 | 0.013 | 0.022 | 0.023 | 0.022 | 0.021 |
| 28.88 | 0.017 | 0.032 | 0.030 | 0.025 | 0.023 | 0.021 |
| 29.62 | 0.041 | 0.032 | 0.025 | 0.023 | 0.023 | 0.021 |
| 30.38 | 0.030 | 0.023 | 0.021 | 0.023 | 0.022 | 0.021 |
| 31.12 | 0.023 | 0.021 | 0.021 | 0.023 | 0.021 | 0.020 |
| 31.88 | 0.018 | 0.022 | 0.024 | 0.024 | 0.020 | 0.019 |
| 32.62 | 0.022 | 0.025 | 0.027 | 0.022 | 0.020 | 0.019 |
| 33.38 | 0.029 | 0.023 | 0.023 | 0.023 | 0.020 | 0.018 |
| 34.12 | 0.019 | 0.024 | 0.027 | 0.024 | 0.018 | 0.018 |
| 34.88 | 0.032 | 0.033 | 0.028 | 0.023 | 0.017 | 0.019 |
| 35.62 | 0.036 | 0.028 | 0.023 | 0.021 | 0.018 | 0.023 |
| 36.38 | 0.023 | 0.024 | 0.021 | 0.017 | 0.021 | 0.027 |
| 37.12 | 0.029 | 0.020 | 0.014 | 0.015 | 0.026 | 0.032 |
| 37.88 | 0.012 | 0.008 | 0.009 | 0.017 | 0.032 | 0.036 |
| 38.62 | 0.003 | 0.006 | 0.010 | 0.023 | 0.037 | 0.037 |
| 39.38 | 0.002 | 0.010 | 0.022 | 0.033 | 0.039 | 0.037 |
| 40.12 | 0.015 | 0.033 | 0.040 | 0.040 | 0.038 | 0.034 |
| 40.88 | 0.048 | 0.049 | 0.042 | 0.039 | 0.035 | 0.032 |
| 41.62 | 0.046 | 0.043 | 0.041 | 0.039 | 0.033 | 0.028 |
| 42.38 | 0.042 | 0.047 | 0.041 | 0.037 | 0.028 | 0.023 |
| 43.12 | 0.052 | 0.039 | 0.036 | 0.029 | 0.022 | 0.018 |
| 43.88 | 0.029 | 0.035 | 0.024 | 0.018 | 0.016 | 0.013 |
| 44.62 | 0.032 | 0.022 | 0.009 | 0.010 | 0.011 | 0.008 |
| 45.38 | 0.022 | 0.006 | 0.004 | 0.005 | 0.006 | 0.006 |
| 46.12 | 0.003 | 0.002 | 0.002 | 0.003 | 0.004 | 0.004 |
| 46.88 | 0.000 | 0.001 | 0.002 | 0.002 | 0.003 | 0.003 |
| 47.62 | 0.000 | 0.001 | 0.001 | 0.001 | 0.002 | 0.002 |
| 48.38 | 0.000 | 0.001 | 0.001 | 0.001 | 0.001 | 0.002 |
| 49.12 | 0.000 | 0.000 | 0.001 | 0.001 | 0.001 | 0.001 |
| 49.88 | 0.000 | 0.000 | 0.001 | 0.001 | 0.001 | 0.001 |
| 50.62 | 0.000 | 0.000 | 0.000 | 0.001 | 0.001 | 0.001 |
| 51.38 | 0.000 | 0.000 | 0.000 | 0.001 | 0.001 | 0.001 |
| 52.12 | 0.000 | 0.000 | 0.000 | 0.000 | 0.001 | 0.001 |

The spectrum of O in 1/THz, smoothed by a Gaussian of σ = 0.45 THz, up to 52.1 THz and without the empty rows:

| THz | Harmonic | 300 K | 575 K | 850 K | 1125 K | 1400 K |
| --- | --- | --- | --- | --- | --- | --- |
| 0.38 | 0.004 | 0.002 | 0.002 | 0.002 | 0.003 | 0.003 |
| 1.12 | 0.008 | 0.007 | 0.006 | 0.009 | 0.012 | 0.012 |
| 1.88 | 0.021 | 0.019 | 0.015 | 0.020 | 0.023 | 0.025 |
| 2.62 | 0.034 | 0.033 | 0.031 | 0.035 | 0.039 | 0.040 |
| 3.38 | 0.040 | 0.036 | 0.035 | 0.042 | 0.048 | 0.050 |
| 4.12 | 0.043 | 0.038 | 0.035 | 0.041 | 0.050 | 0.052 |
| 4.88 | 0.026 | 0.036 | 0.040 | 0.042 | 0.050 | 0.050 |
| 5.62 | 0.030 | 0.035 | 0.039 | 0.040 | 0.047 | 0.048 |
| 6.38 | 0.044 | 0.042 | 0.040 | 0.036 | 0.042 | 0.043 |
| 7.12 | 0.036 | 0.032 | 0.032 | 0.034 | 0.038 | 0.039 |
| 7.88 | 0.038 | 0.033 | 0.036 | 0.040 | 0.040 | 0.040 |
| 8.62 | 0.059 | 0.051 | 0.051 | 0.051 | 0.045 | 0.044 |
| 9.38 | 0.061 | 0.065 | 0.063 | 0.061 | 0.050 | 0.047 |
| 10.12 | 0.041 | 0.045 | 0.048 | 0.051 | 0.050 | 0.047 |
| 10.88 | 0.023 | 0.029 | 0.035 | 0.037 | 0.041 | 0.040 |
| 11.62 | 0.025 | 0.029 | 0.029 | 0.029 | 0.031 | 0.030 |
| 12.38 | 0.026 | 0.023 | 0.025 | 0.024 | 0.025 | 0.024 |
| 13.12 | 0.026 | 0.024 | 0.025 | 0.022 | 0.021 | 0.022 |
| 13.88 | 0.022 | 0.023 | 0.025 | 0.025 | 0.020 | 0.022 |
| 14.62 | 0.029 | 0.031 | 0.033 | 0.029 | 0.023 | 0.023 |
| 15.38 | 0.037 | 0.033 | 0.029 | 0.026 | 0.026 | 0.026 |
| 16.12 | 0.021 | 0.022 | 0.021 | 0.024 | 0.028 | 0.028 |
| 16.88 | 0.022 | 0.025 | 0.027 | 0.029 | 0.031 | 0.031 |
| 17.62 | 0.027 | 0.028 | 0.033 | 0.034 | 0.031 | 0.031 |
| 18.38 | 0.029 | 0.033 | 0.037 | 0.034 | 0.028 | 0.028 |
| 19.12 | 0.038 | 0.038 | 0.039 | 0.035 | 0.027 | 0.027 |
| 19.88 | 0.039 | 0.040 | 0.042 | 0.037 | 0.029 | 0.029 |
| 20.62 | 0.045 | 0.049 | 0.049 | 0.039 | 0.030 | 0.029 |
| 21.38 | 0.054 | 0.043 | 0.038 | 0.034 | 0.029 | 0.028 |
| 22.12 | 0.023 | 0.025 | 0.025 | 0.027 | 0.027 | 0.028 |
| 22.88 | 0.020 | 0.020 | 0.023 | 0.025 | 0.025 | 0.026 |
| 23.62 | 0.014 | 0.021 | 0.022 | 0.022 | 0.022 | 0.022 |
| 24.38 | 0.020 | 0.022 | 0.022 | 0.019 | 0.019 | 0.019 |
| 25.12 | 0.025 | 0.027 | 0.023 | 0.020 | 0.018 | 0.018 |
| 25.88 | 0.035 | 0.030 | 0.024 | 0.020 | 0.019 | 0.018 |
| 26.62 | 0.028 | 0.019 | 0.014 | 0.015 | 0.018 | 0.017 |
| 27.38 | 0.007 | 0.006 | 0.008 | 0.012 | 0.016 | 0.014 |
| 28.12 | 0.001 | 0.006 | 0.010 | 0.012 | 0.013 | 0.012 |
| 28.88 | 0.007 | 0.014 | 0.013 | 0.012 | 0.012 | 0.011 |
| 29.62 | 0.017 | 0.014 | 0.011 | 0.011 | 0.012 | 0.011 |
| 30.38 | 0.013 | 0.010 | 0.010 | 0.011 | 0.011 | 0.011 |
| 31.12 | 0.010 | 0.011 | 0.010 | 0.011 | 0.011 | 0.011 |
| 31.88 | 0.009 | 0.010 | 0.010 | 0.010 | 0.010 | 0.011 |
| 32.62 | 0.009 | 0.010 | 0.010 | 0.009 | 0.010 | 0.009 |
| 33.38 | 0.010 | 0.008 | 0.009 | 0.010 | 0.010 | 0.008 |
| 34.12 | 0.006 | 0.009 | 0.012 | 0.010 | 0.007 | 0.007 |
| 34.88 | 0.013 | 0.013 | 0.011 | 0.008 | 0.006 | 0.006 |
| 35.62 | 0.013 | 0.010 | 0.007 | 0.006 | 0.005 | 0.006 |
| 36.38 | 0.007 | 0.006 | 0.005 | 0.004 | 0.006 | 0.007 |
| 37.12 | 0.005 | 0.004 | 0.003 | 0.004 | 0.006 | 0.007 |
| 37.88 | 0.003 | 0.002 | 0.002 | 0.004 | 0.007 | 0.008 |
| 38.62 | 0.001 | 0.002 | 0.002 | 0.005 | 0.008 | 0.009 |
| 39.38 | 0.001 | 0.002 | 0.005 | 0.008 | 0.010 | 0.010 |
| 40.12 | 0.003 | 0.007 | 0.009 | 0.010 | 0.011 | 0.010 |
| 40.88 | 0.010 | 0.011 | 0.011 | 0.011 | 0.011 | 0.010 |
| 41.62 | 0.011 | 0.012 | 0.012 | 0.013 | 0.011 | 0.009 |
| 42.38 | 0.012 | 0.014 | 0.014 | 0.013 | 0.009 | 0.008 |
| 43.12 | 0.015 | 0.013 | 0.013 | 0.011 | 0.008 | 0.006 |
| 43.88 | 0.010 | 0.014 | 0.009 | 0.007 | 0.006 | 0.005 |
| 44.62 | 0.015 | 0.010 | 0.004 | 0.004 | 0.004 | 0.003 |
| 45.38 | 0.011 | 0.002 | 0.002 | 0.002 | 0.002 | 0.002 |
| 46.12 | 0.002 | 0.001 | 0.001 | 0.001 | 0.002 | 0.001 |
| 46.88 | 0.000 | 0.000 | 0.001 | 0.001 | 0.001 | 0.001 |
| 47.62 | 0.000 | 0.000 | 0.000 | 0.001 | 0.001 | 0.001 |
| 48.38 | 0.000 | 0.000 | 0.000 | 0.000 | 0.001 | 0.001 |
| 49.12 | 0.000 | 0.000 | 0.000 | 0.000 | 0.001 | 0.001 |

The spectrum of Mn in 1/THz, smoothed by a Gaussian of σ = 0.45 THz, up to 52.1 THz and without the empty rows:

| THz | Harmonic | 300 K | 575 K | 850 K | 1125 K | 1400 K |
| --- | --- | --- | --- | --- | --- | --- |
| 0.38 | 0.005 | 0.001 | 0.001 | 0.004 | 0.010 | 0.017 |
| 1.12 | 0.011 | 0.010 | 0.009 | 0.019 | 0.035 | 0.053 |
| 1.88 | 0.028 | 0.028 | 0.026 | 0.049 | 0.082 | 0.101 |
| 2.62 | 0.068 | 0.069 | 0.074 | 0.104 | 0.125 | 0.132 |
| 3.38 | 0.115 | 0.114 | 0.114 | 0.123 | 0.110 | 0.119 |
| 4.12 | 0.086 | 0.078 | 0.067 | 0.078 | 0.092 | 0.100 |
| 4.88 | 0.042 | 0.046 | 0.052 | 0.061 | 0.089 | 0.095 |
| 5.62 | 0.039 | 0.046 | 0.056 | 0.060 | 0.079 | 0.086 |
| 6.38 | 0.038 | 0.039 | 0.043 | 0.051 | 0.063 | 0.067 |
| 7.12 | 0.022 | 0.027 | 0.033 | 0.047 | 0.059 | 0.059 |
| 7.88 | 0.032 | 0.036 | 0.047 | 0.065 | 0.067 | 0.064 |
| 8.62 | 0.075 | 0.102 | 0.116 | 0.120 | 0.078 | 0.068 |
| 9.38 | 0.185 | 0.200 | 0.181 | 0.136 | 0.068 | 0.056 |
| 10.12 | 0.131 | 0.120 | 0.103 | 0.076 | 0.045 | 0.035 |
| 10.88 | 0.037 | 0.058 | 0.075 | 0.053 | 0.032 | 0.026 |
| 11.62 | 0.104 | 0.109 | 0.085 | 0.049 | 0.027 | 0.022 |
| 12.38 | 0.128 | 0.074 | 0.047 | 0.032 | 0.022 | 0.021 |
| 13.12 | 0.027 | 0.016 | 0.018 | 0.019 | 0.020 | 0.020 |
| 13.88 | 0.018 | 0.020 | 0.020 | 0.020 | 0.020 | 0.019 |
| 14.62 | 0.037 | 0.024 | 0.020 | 0.019 | 0.018 | 0.017 |
| 15.38 | 0.010 | 0.009 | 0.011 | 0.014 | 0.016 | 0.015 |
| 16.12 | 0.001 | 0.004 | 0.009 | 0.013 | 0.014 | 0.013 |
| 16.88 | 0.001 | 0.004 | 0.008 | 0.011 | 0.012 | 0.012 |
| 17.62 | 0.001 | 0.003 | 0.008 | 0.011 | 0.010 | 0.010 |
| 18.38 | 0.001 | 0.004 | 0.009 | 0.010 | 0.008 | 0.009 |
| 19.12 | 0.003 | 0.008 | 0.011 | 0.009 | 0.008 | 0.008 |
| 19.88 | 0.008 | 0.010 | 0.011 | 0.008 | 0.008 | 0.007 |
| 20.62 | 0.010 | 0.010 | 0.010 | 0.008 | 0.008 | 0.006 |
| 21.38 | 0.007 | 0.006 | 0.006 | 0.006 | 0.007 | 0.006 |
| 22.12 | 0.001 | 0.002 | 0.004 | 0.005 | 0.007 | 0.006 |
| 22.88 | 0.001 | 0.004 | 0.006 | 0.006 | 0.008 | 0.006 |
| 23.62 | 0.003 | 0.009 | 0.008 | 0.007 | 0.008 | 0.006 |
| 24.38 | 0.016 | 0.010 | 0.006 | 0.006 | 0.009 | 0.006 |
| 25.12 | 0.011 | 0.004 | 0.005 | 0.005 | 0.009 | 0.006 |
| 25.88 | 0.003 | 0.004 | 0.005 | 0.004 | 0.009 | 0.006 |
| 26.62 | 0.003 | 0.004 | 0.003 | 0.003 | 0.010 | 0.007 |
| 27.38 | 0.002 | 0.002 | 0.003 | 0.003 | 0.012 | 0.007 |
| 28.12 | 0.000 | 0.002 | 0.004 | 0.003 | 0.010 | 0.004 |
| 28.88 | 0.003 | 0.004 | 0.004 | 0.003 | 0.006 | 0.003 |
| 29.62 | 0.004 | 0.003 | 0.002 | 0.002 | 0.003 | 0.002 |
| 30.38 | 0.002 | 0.002 | 0.001 | 0.001 | 0.002 | 0.001 |
| 31.12 | 0.001 | 0.001 | 0.001 | 0.002 | 0.002 | 0.001 |
| 31.88 | 0.001 | 0.002 | 0.002 | 0.002 | 0.001 | 0.001 |
| 32.62 | 0.003 | 0.002 | 0.002 | 0.001 | 0.001 | 0.001 |
| 33.38 | 0.002 | 0.001 | 0.001 | 0.001 | 0.001 | 0.001 |
| 34.12 | 0.000 | 0.000 | 0.001 | 0.001 | 0.001 | 0.000 |

The spectrum of Ag in 1/THz, smoothed by a Gaussian of σ = 0.45 THz, up to 52.1 THz and without the empty rows:

| THz | Harmonic | 300 K | 575 K | 850 K | 1125 K | 1400 K |
| --- | --- | --- | --- | --- | --- | --- |
| 0.38 | 0.041 | 0.041 | 0.054 | 0.081 | 0.106 | 0.106 |
| 1.12 | 0.222 | 0.225 | 0.242 | 0.232 | 0.250 | 0.240 |
| 1.88 | 0.276 | 0.297 | 0.250 | 0.226 | 0.239 | 0.254 |
| 2.62 | 0.395 | 0.361 | 0.347 | 0.340 | 0.317 | 0.323 |
| 3.38 | 0.289 | 0.276 | 0.286 | 0.279 | 0.229 | 0.215 |
| 4.12 | 0.064 | 0.076 | 0.084 | 0.090 | 0.089 | 0.084 |
| 4.88 | 0.012 | 0.023 | 0.027 | 0.030 | 0.035 | 0.035 |
| 5.62 | 0.003 | 0.008 | 0.011 | 0.014 | 0.017 | 0.019 |
| 6.38 | 0.004 | 0.006 | 0.008 | 0.009 | 0.010 | 0.012 |
| 7.12 | 0.003 | 0.004 | 0.005 | 0.006 | 0.007 | 0.008 |
| 7.88 | 0.002 | 0.003 | 0.005 | 0.005 | 0.005 | 0.006 |
| 8.62 | 0.003 | 0.003 | 0.004 | 0.004 | 0.004 | 0.004 |
| 9.38 | 0.002 | 0.003 | 0.003 | 0.003 | 0.003 | 0.004 |
| 10.12 | 0.001 | 0.001 | 0.002 | 0.002 | 0.003 | 0.003 |
| 10.88 | 0.000 | 0.001 | 0.001 | 0.002 | 0.002 | 0.002 |
| 11.62 | 0.000 | 0.000 | 0.001 | 0.001 | 0.001 | 0.002 |
| 12.38 | 0.000 | 0.000 | 0.000 | 0.001 | 0.001 | 0.001 |
| 13.12 | 0.000 | 0.000 | 0.000 | 0.001 | 0.001 | 0.001 |
| 13.88 | 0.000 | 0.000 | 0.000 | 0.000 | 0.001 | 0.001 |
| 14.62 | 0.000 | 0.000 | 0.000 | 0.000 | 0.000 | 0.001 |

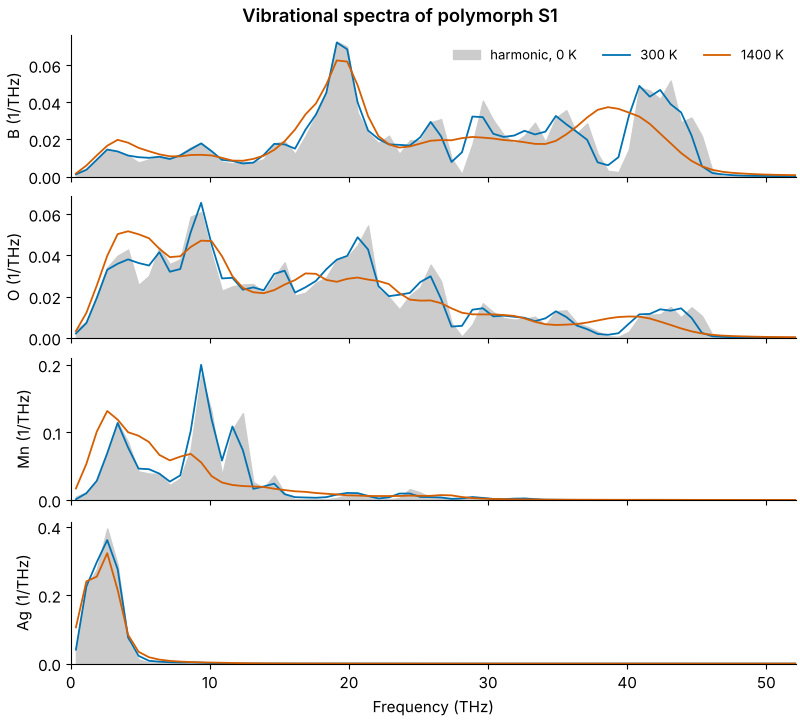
Each element's vibrational spectrum in polymorph S1, from its velocities at 300 and 1400 K, over the harmonic spectrum of the same box at 0 K (grey). Each curve has an area of 1.

Each element's mean frequency is the first moment of its spectrum before smoothing, from 0.2 THz to a quarter above the highest harmonic mode. Broad tails count in it, so it can rise while the peaks fall. The table has it in THz, with the error from the scatter between parts of the run, and its change from the harmonic one.

| Element | Harmonic | 300 K | 575 K | 850 K | 1125 K | 1400 K |
| --- | --- | --- | --- | --- | --- | --- |
| B | 26.69 | 26.42 ± 0.12 (−1.0%) | 25.82 ± 0.10 (−3.3%) | 25.63 ± 0.04 (−4.0%) | 25.55 ± 0.14 (−4.3%) | 25.32 ± 0.07 (−5.1%) |
| O | 17.28 | 17.27 ± 0.09 (−0.1%) | 17.06 ± 0.05 (−1.3%) | 16.70 ± 0.06 (−3.4%) | 16.30 ± 0.11 (−5.7%) | 16.14 ± 0.12 (−6.6%) |
| Mn | 9.37 | 9.32 ± 0.08 (−0.6%) | 9.34 ± 0.21 (−0.4%) | 8.63 ± 0.09 (−7.9%) | 8.50 ± 0.11 (−9.3%) | 7.60 ± 0.25 (−18.9%) |
| Ag | 2.46 | 2.54 ± 0.05 (+3.2%) | 2.59 ± 0.04 (+5.3%) | 2.60 ± 0.05 (+5.7%) | 2.55 ± 0.03 (+3.6%) | 2.57 ± 0.02 (+4.3%) |

In the heating the potential warned, for 1% of the configurations, that its answers are less reliable.

## The melt of MnAg2B12O21

Classical molecular dynamics of the melt in a learned interatomic potential, with diffusion from mean squared displacements and viscosity from the Green–Kubo relation. A melt has no memory of a polymorph, so this holds for the composition. The box holds 432 atoms for 82 ps, so the melt cannot part into two liquids or lose a gas as a real one might, and diffusion in so small a box is somewhat too slow. The nuclei are classical, and the potential has no explicit electrons.

A box of 432 atoms was melted at 2360 K and drawn out into a cube. Copies were run at 1.05, 1.2 and 1.35 times 1510 K, a working value that was set from the runs on polymorph S1 and is not a melting point. Each settled for 12 ps and was measured for 20 ps at zero pressure, and then ran for 50 ps at its mean volume with a weak thermostat. The time step was 2 fs.

A run is left out if it swelled to over 2.5 times the volume of the crystal at rest, as when something boils off, or if its volume drifted steadily by over 6% from the first three tenths of the measured stretch to the last three. So is any run hotter than one that swelled.

| T (K) | Volume over the crystal's | Drift (%) | Kept |
| --- | --- | --- | --- |
| 1590 | 1.40 ± 0.02 | 3.6 | yes |
| 1810 | 1.48 ± 0.01 | 1.0 | yes |
| 2040 | 1.43 ± 0.02 | 2.6 | yes |

At 1590 K the volume still changed by over 3%, so the values there are rough.

### Density and heat capacity

The enthalpy is measured from the crystal at rest, whose volume is 10.05 Å³ per atom. Errors are from five blocks, and are doubled, since a melt's blocks are correlated. The density is 1.66054 × 20.455/V, where 20.455 is the mean atomic mass.

| T set (K) | T found (K) | Enthalpy (meV/atom) | V (Å³/atom) | Density (g/cm³) |
| --- | --- | --- | --- | --- |
| 1590 | 1590 | 507.8 ± 4.0 | 14.12 ± 0.23 | 2.406 ± 0.039 |
| 1810 | 1809 | 582.7 ± 10.3 | 14.87 ± 0.12 | 2.284 ± 0.019 |
| 2040 | 2046 | 648.7 ± 6.4 | 14.38 ± 0.24 | 2.362 ± 0.039 |

A melt that is still settling, or boiling, shows a drift. These are successive tenths of each measured stretch, as the enthalpy and V.

| Tenth | 1590 K | 1810 K | 2040 K |
| --- | --- | --- | --- |
| 1 | 505.6, 13.93 | 602.1, 14.89 | 653.3, 14.44 |
| 2 | 510.0, 13.84 | 592.1, 14.60 | 655.4, 14.27 |
| 3 | 506.3, 13.93 | 602.5, 14.92 | 637.5, 14.08 |
| 4 | 501.0, 13.95 | 583.8, 14.89 | 650.6, 14.06 |
| 5 | 513.6, 13.96 | 573.6, 14.60 | 633.5, 14.26 |
| 6 | 516.5, 14.16 | 577.8, 14.84 | 647.5, 14.15 |
| 7 | 501.5, 14.22 | 575.5, 15.15 | 663.2, 14.62 |
| 8 | 508.2, 14.13 | 575.6, 14.93 | 652.4, 14.88 |
| 9 | 512.2, 14.57 | 567.1, 14.98 | 649.6, 14.74 |
| 10 | 503.7, 14.49 | 577.0, 14.91 | 644.4, 14.29 |

A straight line's slope is Σ (T − T̄) y / Σ (T − T̄)², with the temperatures found, and its error is from the points' errors or their scatter, whichever is larger. With y = ln V the expansion is 3.93/104022 = 38 ± 109 × 10⁻⁶/K, and with y the enthalpy the heat capacity is 32100/104022 = 0.3086 meV/K per atom, or 3.58 ± 0.21 k.

### Structure

g(r) is the density of one element's atoms at a distance r from another's, over their mean density. It was gathered in steps of 0.05 Å, and is printed in steps of 0.1 Å from the first that isn't empty.

At 1590 K:

| r (Å) | B–B | B–O | B–Mn | B–Ag | O–O | O–Mn | O–Ag | Mn–Mn | Mn–Ag | Ag–Ag |
| --- | --- | --- | --- | --- | --- | --- | --- | --- | --- | --- |
| 1.15 | 0 | 0.06 | 0 | 0 | 0.16 | 0 | 0 | 0 | 0 | 0 |
| 1.25 | 0 | 3.66 | 0 | 0 | 0.24 | 0 | 0 | 0 | 0 | 0 |
| 1.35 | 0 | 14.81 | 0 | 0 | 0.01 | 0 | 0 | 0 | 0 | 0 |
| 1.45 | 0 | 9.38 | 0 | 0 | 0 | 0 | 0 | 0 | 0 | 0 |
| 1.55 | 0 | 2.10 | 0 | 0 | 0 | 0.18 | 0 | 0 | 0 | 0 |
| 1.65 | 0 | 0.39 | 0 | 0 | 0 | 0.52 | 0 | 0 | 0 | 0 |
| 1.75 | 0 | 0.08 | 0 | 0 | 0 | 2.08 | 0 | 0 | 0 | 0 |
| 1.85 | 0.01 | 0.03 | 0 | 0 | 0 | 4.29 | 0.03 | 0 | 0 | 0 |
| 1.95 | 0.02 | 0.02 | 0 | 0 | 0 | 4.49 | 0.33 | 0 | 0 | 0 |
| 2.05 | 0.06 | 0.02 | 0.01 | 0 | 0.04 | 3.24 | 0.83 | 0 | 0 | 0 |
| 2.15 | 0.33 | 0.02 | 0.05 | 0 | 0.53 | 2.11 | 1.41 | 0 | 0 | 0 |
| 2.25 | 1.26 | 0.03 | 0.17 | 0.04 | 2.27 | 1.40 | 1.71 | 0 | 0 | 0 |
| 2.35 | 2.91 | 0.05 | 0.33 | 0.09 | 4.11 | 0.91 | 1.71 | 0 | 0.02 | 0 |
| 2.45 | 3.83 | 0.12 | 0.52 | 0.17 | 3.61 | 0.69 | 1.49 | 0 | 0.04 | 0.18 |
| 2.55 | 3.34 | 0.24 | 0.75 | 0.33 | 1.69 | 0.48 | 1.37 | 0.33 | 0.14 | 0.37 |
| 2.65 | 2.17 | 0.44 | 1.16 | 0.67 | 0.72 | 0.46 | 1.19 | 0.53 | 0.15 | 1.00 |
| 2.75 | 0.92 | 0.66 | 1.69 | 1.00 | 0.49 | 0.43 | 1.02 | 1.42 | 0.34 | 0.91 |
| 2.85 | 0.28 | 0.76 | 2.09 | 1.34 | 0.51 | 0.46 | 0.98 | 1.60 | 0.60 | 1.49 |
| 2.95 | 0.14 | 0.83 | 2.59 | 1.69 | 0.57 | 0.51 | 0.95 | 1.80 | 0.88 | 1.57 |
| 3.05 | 0.16 | 0.88 | 2.28 | 1.86 | 0.60 | 0.61 | 0.98 | 3.36 | 1.42 | 1.45 |
| 3.15 | 0.23 | 0.94 | 2.03 | 1.99 | 0.64 | 0.59 | 0.99 | 3.37 | 1.41 | 1.47 |
| 3.25 | 0.28 | 1.02 | 1.63 | 1.85 | 0.66 | 0.71 | 0.91 | 2.86 | 1.85 | 1.62 |
| 3.35 | 0.37 | 1.14 | 1.09 | 1.74 | 0.68 | 0.75 | 0.96 | 2.83 | 2.07 | 1.59 |
| 3.45 | 0.46 | 1.34 | 0.86 | 1.60 | 0.70 | 0.84 | 0.98 | 2.17 | 1.94 | 1.40 |
| 3.55 | 0.56 | 1.60 | 0.72 | 1.42 | 0.74 | 0.95 | 0.97 | 2.27 | 2.03 | 1.45 |
| 3.65 | 0.60 | 1.62 | 0.64 | 1.29 | 0.77 | 1.01 | 0.97 | 1.66 | 1.81 | 1.31 |
| 3.75 | 0.72 | 1.32 | 0.73 | 1.18 | 0.82 | 1.16 | 1.03 | 2.04 | 1.76 | 1.17 |
| 3.85 | 0.82 | 0.98 | 0.62 | 1.05 | 0.87 | 1.22 | 1.00 | 1.79 | 1.56 | 1.22 |
| 3.95 | 0.90 | 0.81 | 0.65 | 1.02 | 0.95 | 1.33 | 1.05 | 1.21 | 1.36 | 1.26 |
| 4.05 | 0.97 | 0.78 | 0.70 | 0.97 | 1.05 | 1.41 | 1.13 | 1.12 | 1.25 | 1.11 |
| 4.15 | 1.09 | 0.78 | 0.84 | 0.96 | 1.11 | 1.39 | 1.18 | 0.94 | 1.04 | 1.07 |
| 4.25 | 1.17 | 0.80 | 0.80 | 0.97 | 1.16 | 1.34 | 1.23 | 0.75 | 0.91 | 0.93 |
| 4.35 | 1.19 | 0.83 | 0.89 | 0.96 | 1.17 | 1.24 | 1.25 | 0.57 | 0.97 | 0.79 |
| 4.45 | 1.24 | 0.84 | 0.91 | 0.93 | 1.24 | 1.04 | 1.25 | 0.74 | 0.76 | 0.83 |
| 4.55 | 1.24 | 0.88 | 0.94 | 0.91 | 1.25 | 0.92 | 1.16 | 0.55 | 0.63 | 0.73 |
| 4.65 | 1.29 | 0.91 | 1.04 | 0.94 | 1.22 | 0.94 | 1.12 | 0.55 | 0.65 | 0.85 |
| 4.75 | 1.29 | 0.95 | 1.10 | 0.94 | 1.14 | 0.89 | 1.08 | 0.64 | 0.75 | 0.86 |
| 4.85 | 1.24 | 0.99 | 1.19 | 0.98 | 1.03 | 0.91 | 1.01 | 0.78 | 0.74 | 0.85 |
| 4.95 | 1.09 | 1.01 | 1.20 | 0.99 | 0.95 | 0.90 | 1.02 | 0.66 | 0.70 | 0.89 |
| 5.05 | 1.00 | 1.05 | 1.23 | 1.00 | 0.92 | 0.94 | 0.94 | 0.87 | 0.80 | 0.78 |
| 5.15 | 0.90 | 1.08 | 1.26 | 1.08 | 0.91 | 0.97 | 0.94 | 0.77 | 0.67 | 0.82 |
| 5.25 | 0.90 | 1.08 | 1.20 | 1.05 | 0.92 | 0.97 | 0.94 | 0.88 | 0.79 | 0.99 |
| 5.35 | 0.87 | 1.09 | 1.20 | 1.07 | 0.92 | 0.95 | 0.94 | 1.02 | 0.81 | 0.96 |
| 5.45 | 0.89 | 1.09 | 1.14 | 1.08 | 0.93 | 1.01 | 0.92 | 1.16 | 0.88 | 0.95 |
| 5.55 | 0.91 | 1.09 | 1.06 | 1.05 | 0.94 | 1.05 | 0.96 | 0.86 | 0.88 | 0.96 |
| 5.65 | 0.92 | 1.09 | 1.01 | 1.01 | 0.97 | 1.00 | 0.91 | 1.17 | 0.85 | 0.96 |
| 5.75 | 0.93 | 1.08 | 0.98 | 1.00 | 0.96 | 1.06 | 0.95 | 1.29 | 0.86 | 0.99 |
| 5.85 | 0.96 | 1.07 | 0.97 | 0.99 | 0.98 | 1.06 | 0.93 | 1.29 | 0.91 | 0.87 |
| 5.95 | 0.97 | 1.02 | 0.94 | 0.99 | 0.99 | 1.06 | 0.96 | 1.29 | 0.95 | 1.06 |

At 1810 K:

| r (Å) | B–B | B–O | B–Mn | B–Ag | O–O | O–Mn | O–Ag | Mn–Mn | Mn–Ag | Ag–Ag |
| --- | --- | --- | --- | --- | --- | --- | --- | --- | --- | --- |
| 1.15 | 0 | 0.09 | 0 | 0 | 0.16 | 0 | 0 | 0 | 0 | 0 |
| 1.25 | 0 | 4.40 | 0 | 0 | 0.26 | 0 | 0 | 0 | 0 | 0 |
| 1.35 | 0 | 14.95 | 0 | 0 | 0.01 | 0 | 0 | 0 | 0 | 0 |
| 1.45 | 0 | 9.56 | 0 | 0 | 0 | 0.01 | 0 | 0 | 0 | 0 |
| 1.55 | 0 | 2.34 | 0 | 0 | 0 | 0.13 | 0 | 0 | 0 | 0 |
| 1.65 | 0 | 0.44 | 0 | 0 | 0 | 0.60 | 0 | 0 | 0 | 0 |
| 1.75 | 0 | 0.10 | 0 | 0 | 0 | 2.25 | 0 | 0 | 0 | 0 |
| 1.85 | 0.02 | 0.03 | 0 | 0 | 0 | 4.47 | 0.06 | 0 | 0 | 0 |
| 1.95 | 0.05 | 0.02 | 0 | 0 | 0 | 4.38 | 0.34 | 0 | 0 | 0 |
| 2.05 | 0.12 | 0.02 | 0 | 0 | 0.09 | 3.34 | 0.95 | 0 | 0 | 0 |
| 2.15 | 0.36 | 0.03 | 0.07 | 0.02 | 0.66 | 2.15 | 1.48 | 0 | 0 | 0 |
| 2.25 | 1.31 | 0.04 | 0.16 | 0.04 | 2.37 | 1.49 | 1.72 | 0 | 0 | 0 |
| 2.35 | 2.72 | 0.07 | 0.37 | 0.10 | 4.01 | 0.98 | 1.60 | 0 | 0.03 | 0 |
| 2.45 | 3.64 | 0.14 | 0.65 | 0.23 | 3.53 | 0.73 | 1.49 | 0.10 | 0.02 | 0.35 |
| 2.55 | 3.47 | 0.25 | 0.95 | 0.41 | 1.83 | 0.63 | 1.31 | 0.09 | 0.20 | 0.48 |
| 2.65 | 2.33 | 0.42 | 1.32 | 0.62 | 0.80 | 0.48 | 1.12 | 0.72 | 0.32 | 0.97 |
| 2.75 | 1.07 | 0.60 | 1.85 | 1.06 | 0.54 | 0.44 | 1.04 | 0.83 | 0.49 | 1.23 |
| 2.85 | 0.40 | 0.73 | 2.24 | 1.39 | 0.50 | 0.46 | 1.03 | 0.84 | 0.88 | 1.59 |
| 2.95 | 0.17 | 0.81 | 2.50 | 1.66 | 0.56 | 0.55 | 0.95 | 1.90 | 1.06 | 1.49 |
| 3.05 | 0.17 | 0.91 | 2.37 | 1.76 | 0.61 | 0.56 | 0.93 | 2.45 | 1.40 | 1.35 |
| 3.15 | 0.25 | 0.99 | 2.03 | 1.84 | 0.62 | 0.60 | 0.97 | 3.25 | 1.43 | 1.56 |
| 3.25 | 0.31 | 1.06 | 1.44 | 1.87 | 0.64 | 0.73 | 0.89 | 3.22 | 1.75 | 1.32 |
| 3.35 | 0.38 | 1.18 | 1.13 | 1.69 | 0.65 | 0.72 | 0.94 | 2.33 | 1.87 | 1.59 |
| 3.45 | 0.48 | 1.39 | 0.86 | 1.52 | 0.71 | 0.83 | 0.95 | 2.39 | 1.94 | 1.34 |
| 3.55 | 0.54 | 1.59 | 0.77 | 1.35 | 0.72 | 0.98 | 1.00 | 1.80 | 2.11 | 1.31 |
| 3.65 | 0.60 | 1.58 | 0.66 | 1.21 | 0.76 | 0.99 | 0.97 | 1.49 | 1.90 | 1.43 |
| 3.75 | 0.71 | 1.31 | 0.66 | 1.12 | 0.81 | 1.13 | 0.98 | 1.26 | 1.80 | 1.39 |
| 3.85 | 0.80 | 0.97 | 0.66 | 1.04 | 0.85 | 1.16 | 1.03 | 1.08 | 1.60 | 1.37 |
| 3.95 | 0.86 | 0.81 | 0.64 | 1.00 | 0.94 | 1.34 | 1.03 | 0.95 | 1.64 | 1.27 |
| 4.05 | 0.97 | 0.76 | 0.72 | 0.97 | 1.03 | 1.38 | 1.12 | 0.76 | 1.26 | 0.96 |
| 4.15 | 1.04 | 0.77 | 0.75 | 0.95 | 1.09 | 1.37 | 1.16 | 0.89 | 1.12 | 1.04 |
| 4.25 | 1.12 | 0.79 | 0.80 | 0.93 | 1.15 | 1.32 | 1.21 | 0.57 | 1.12 | 1.05 |
| 4.35 | 1.17 | 0.80 | 0.85 | 0.93 | 1.19 | 1.15 | 1.21 | 0.72 | 1.00 | 1.00 |
| 4.45 | 1.24 | 0.84 | 0.88 | 0.88 | 1.25 | 1.07 | 1.18 | 0.77 | 1.00 | 0.83 |
| 4.55 | 1.25 | 0.88 | 0.98 | 0.96 | 1.26 | 0.99 | 1.15 | 0.60 | 0.83 | 0.86 |
| 4.65 | 1.25 | 0.90 | 1.08 | 0.92 | 1.21 | 0.90 | 1.10 | 0.55 | 0.81 | 0.98 |
| 4.75 | 1.26 | 0.94 | 1.15 | 0.92 | 1.12 | 0.92 | 1.07 | 0.63 | 0.84 | 0.78 |
| 4.85 | 1.21 | 0.97 | 1.14 | 0.97 | 1.02 | 0.88 | 1.01 | 0.75 | 0.79 | 0.84 |
| 4.95 | 1.10 | 1.01 | 1.19 | 0.97 | 0.94 | 0.88 | 0.97 | 0.60 | 0.81 | 0.87 |
| 5.05 | 1.01 | 1.05 | 1.19 | 0.97 | 0.93 | 0.91 | 0.95 | 0.69 | 0.81 | 0.90 |
| 5.15 | 0.93 | 1.08 | 1.23 | 1.04 | 0.92 | 0.91 | 0.93 | 0.58 | 0.78 | 1.01 |
| 5.25 | 0.90 | 1.08 | 1.19 | 1.03 | 0.92 | 0.92 | 0.96 | 0.74 | 0.77 | 0.92 |
| 5.35 | 0.90 | 1.11 | 1.20 | 1.02 | 0.95 | 0.98 | 0.95 | 1.15 | 0.98 | 0.84 |
| 5.45 | 0.93 | 1.12 | 1.12 | 1.07 | 0.94 | 1.00 | 0.93 | 1.00 | 0.89 | 0.92 |
| 5.55 | 0.94 | 1.11 | 1.04 | 1.02 | 0.96 | 0.99 | 0.91 | 1.09 | 1.04 | 0.95 |
| 5.65 | 0.94 | 1.11 | 1.02 | 1.01 | 0.96 | 1.02 | 0.94 | 1.09 | 0.90 | 1.01 |
| 5.75 | 0.97 | 1.10 | 0.97 | 0.99 | 0.98 | 1.04 | 0.95 | 0.98 | 1.04 | 1.02 |
| 5.85 | 0.99 | 1.08 | 0.97 | 0.96 | 0.99 | 1.06 | 0.94 | 1.06 | 0.96 | 0.98 |
| 5.95 | 1.01 | 1.04 | 0.95 | 0.98 | 1.00 | 1.08 | 0.95 | 1.14 | 1.06 | 1.09 |

At 2040 K:

| r (Å) | B–B | B–O | B–Mn | B–Ag | O–O | O–Mn | O–Ag | Mn–Mn | Mn–Ag | Ag–Ag |
| --- | --- | --- | --- | --- | --- | --- | --- | --- | --- | --- |
| 1.05 | 0 | 0 | 0 | 0 | 0.01 | 0 | 0 | 0 | 0 | 0 |
| 1.15 | 0 | 0.17 | 0 | 0 | 0.15 | 0 | 0 | 0 | 0 | 0 |
| 1.25 | 0 | 4.49 | 0 | 0 | 0.23 | 0 | 0 | 0 | 0 | 0 |
| 1.35 | 0 | 13.75 | 0 | 0 | 0.03 | 0 | 0 | 0 | 0 | 0 |
| 1.45 | 0 | 9.06 | 0 | 0 | 0 | 0.01 | 0 | 0 | 0 | 0 |
| 1.55 | 0 | 2.57 | 0 | 0 | 0 | 0.26 | 0 | 0 | 0 | 0 |
| 1.65 | 0 | 0.50 | 0 | 0 | 0 | 0.60 | 0 | 0 | 0 | 0 |
| 1.75 | 0.01 | 0.11 | 0 | 0 | 0 | 2.06 | 0 | 0 | 0 | 0 |
| 1.85 | 0.03 | 0.04 | 0 | 0 | 0 | 3.59 | 0.07 | 0 | 0 | 0 |
| 1.95 | 0.05 | 0.03 | 0 | 0 | 0.01 | 3.91 | 0.38 | 0 | 0 | 0 |
| 2.05 | 0.11 | 0.02 | 0.01 | 0 | 0.11 | 3.27 | 0.93 | 0 | 0 | 0 |
| 2.15 | 0.48 | 0.04 | 0.05 | 0 | 0.71 | 2.27 | 1.35 | 0 | 0 | 0 |
| 2.25 | 1.33 | 0.05 | 0.21 | 0.08 | 2.25 | 1.60 | 1.56 | 0 | 0 | 0.03 |
| 2.35 | 2.53 | 0.08 | 0.30 | 0.13 | 3.66 | 0.96 | 1.49 | 0 | 0 | 0.15 |
| 2.45 | 3.34 | 0.14 | 0.61 | 0.26 | 3.30 | 0.66 | 1.42 | 0.27 | 0.12 | 0.27 |
| 2.55 | 3.26 | 0.27 | 0.76 | 0.47 | 1.91 | 0.53 | 1.30 | 0.09 | 0.13 | 0.63 |
| 2.65 | 2.23 | 0.44 | 1.23 | 0.72 | 0.89 | 0.51 | 1.15 | 0.39 | 0.41 | 0.98 |
| 2.75 | 1.12 | 0.60 | 1.65 | 1.05 | 0.58 | 0.47 | 1.04 | 0.87 | 0.91 | 1.22 |
| 2.85 | 0.44 | 0.72 | 2.08 | 1.34 | 0.55 | 0.46 | 1.03 | 1.49 | 0.78 | 1.28 |
| 2.95 | 0.22 | 0.81 | 1.98 | 1.53 | 0.58 | 0.52 | 1.00 | 2.02 | 1.02 | 1.46 |
| 3.05 | 0.23 | 0.91 | 2.16 | 1.66 | 0.61 | 0.55 | 0.96 | 1.77 | 1.75 | 1.66 |
| 3.15 | 0.29 | 1.00 | 1.95 | 1.70 | 0.65 | 0.62 | 0.93 | 2.60 | 1.62 | 1.52 |
| 3.25 | 0.33 | 1.06 | 1.53 | 1.61 | 0.67 | 0.68 | 0.99 | 2.44 | 2.16 | 1.40 |
| 3.35 | 0.43 | 1.21 | 1.18 | 1.55 | 0.70 | 0.71 | 0.91 | 2.94 | 1.78 | 1.27 |
| 3.45 | 0.55 | 1.40 | 0.86 | 1.44 | 0.72 | 0.80 | 0.96 | 2.26 | 2.07 | 1.31 |
| 3.55 | 0.62 | 1.59 | 0.72 | 1.33 | 0.74 | 0.85 | 0.93 | 2.26 | 2.13 | 1.40 |
| 3.65 | 0.72 | 1.56 | 0.57 | 1.27 | 0.80 | 0.98 | 0.97 | 1.94 | 2.16 | 1.47 |
| 3.75 | 0.79 | 1.32 | 0.63 | 1.15 | 0.83 | 1.05 | 0.98 | 2.43 | 1.88 | 1.32 |
| 3.85 | 0.85 | 1.04 | 0.65 | 1.09 | 0.88 | 1.13 | 1.01 | 1.88 | 1.88 | 1.14 |
| 3.95 | 0.96 | 0.88 | 0.70 | 0.99 | 0.96 | 1.26 | 1.06 | 1.16 | 1.68 | 1.30 |
| 4.05 | 1.02 | 0.80 | 0.68 | 0.93 | 1.03 | 1.34 | 1.06 | 1.24 | 1.24 | 1.24 |
| 4.15 | 1.12 | 0.79 | 0.73 | 0.97 | 1.09 | 1.34 | 1.13 | 1.12 | 1.42 | 1.30 |
| 4.25 | 1.19 | 0.82 | 0.72 | 0.85 | 1.15 | 1.28 | 1.19 | 0.85 | 1.42 | 1.03 |
| 4.35 | 1.19 | 0.83 | 0.78 | 0.91 | 1.20 | 1.12 | 1.20 | 0.87 | 1.20 | 0.92 |
| 4.45 | 1.25 | 0.87 | 0.86 | 0.85 | 1.24 | 1.08 | 1.13 | 0.56 | 0.98 | 1.00 |
| 4.55 | 1.27 | 0.91 | 0.89 | 0.87 | 1.25 | 0.97 | 1.07 | 0.61 | 0.92 | 0.95 |
| 4.65 | 1.27 | 0.93 | 0.97 | 0.90 | 1.21 | 0.90 | 1.09 | 0.76 | 0.98 | 0.91 |
| 4.75 | 1.23 | 0.95 | 0.99 | 0.90 | 1.12 | 0.93 | 1.04 | 0.93 | 0.90 | 1.07 |
| 4.85 | 1.21 | 0.99 | 1.11 | 0.96 | 1.04 | 0.87 | 0.99 | 0.74 | 0.86 | 0.96 |
| 4.95 | 1.13 | 1.03 | 1.20 | 0.96 | 0.96 | 0.87 | 1.00 | 0.76 | 1.05 | 1.05 |
| 5.05 | 1.03 | 1.04 | 1.14 | 0.97 | 0.93 | 0.92 | 0.93 | 0.95 | 0.92 | 0.84 |
| 5.15 | 0.93 | 1.05 | 1.13 | 1.01 | 0.92 | 0.94 | 0.98 | 1.26 | 0.89 | 0.88 |
| 5.25 | 0.91 | 1.09 | 1.20 | 1.05 | 0.93 | 0.94 | 0.94 | 0.94 | 0.94 | 0.93 |
| 5.35 | 0.91 | 1.08 | 1.14 | 1.06 | 0.93 | 0.94 | 0.95 | 1.02 | 0.98 | 0.78 |
| 5.45 | 0.91 | 1.10 | 1.10 | 1.03 | 0.95 | 0.99 | 0.92 | 1.09 | 0.94 | 1.04 |
| 5.55 | 0.93 | 1.10 | 1.05 | 1.04 | 0.96 | 0.97 | 0.95 | 0.91 | 1.03 | 0.91 |
| 5.65 | 0.96 | 1.10 | 1.01 | 1.06 | 0.96 | 0.97 | 0.96 | 1.03 | 0.97 | 0.98 |
| 5.75 | 0.95 | 1.08 | 0.91 | 1.03 | 0.97 | 0.99 | 0.97 | 1.23 | 1.02 | 0.99 |
| 5.85 | 0.97 | 1.05 | 1.00 | 1.01 | 0.99 | 1.00 | 0.98 | 1.07 | 1.11 | 1.07 |
| 5.95 | 0.99 | 1.03 | 0.93 | 0.98 | 1.00 | 1.06 | 0.99 | 1.02 | 1.12 | 1.09 |

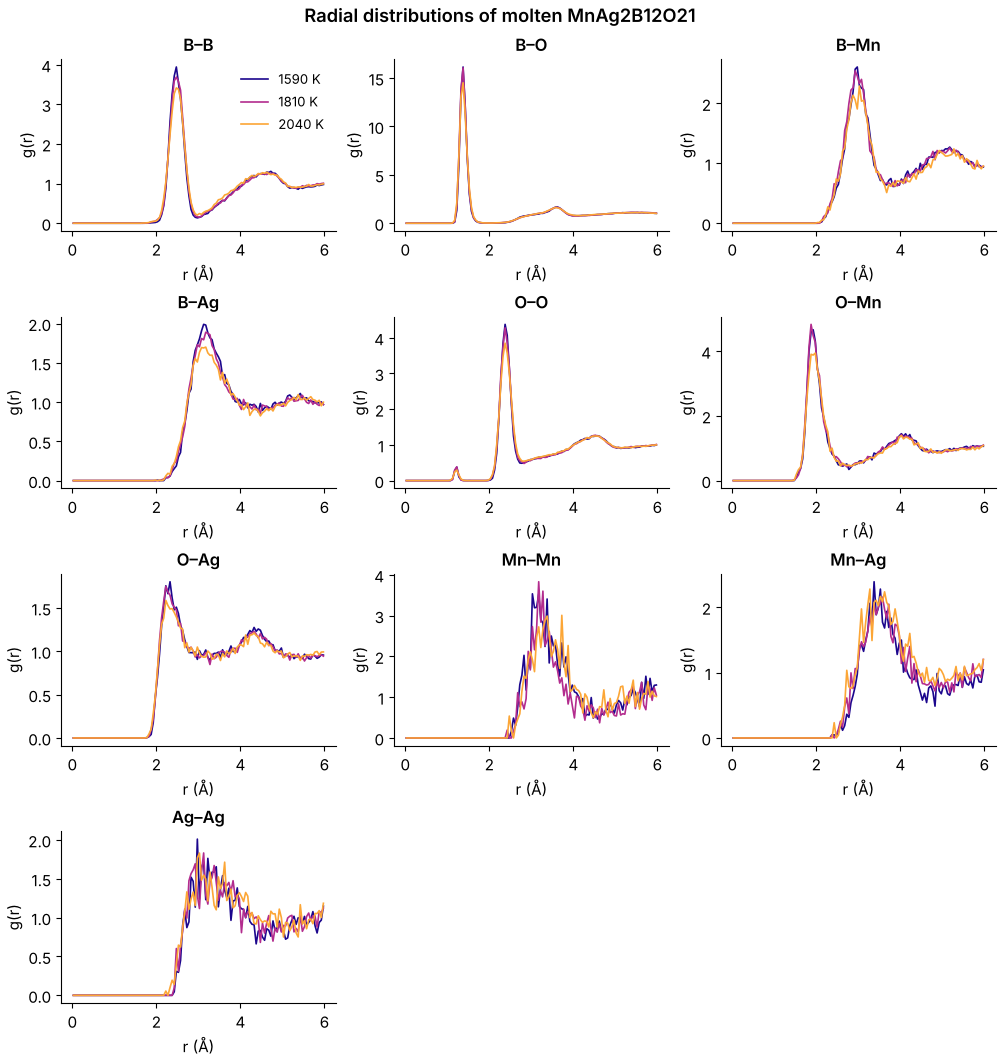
The radial distribution of each pair of elements in molten MnAg2B12O21, at 1590, 1810 and 2040 K.

The number of neighbours is the integral of 4πr²ρ g(r) out to the minimum after the first peak, on the finer steps. A peak under 0.8 doesn't count, and a pair is left out unless g(r), smoothed, then falls to under 1 and under 0.6 of the peak within the range gathered.

| T (K) | Pair | Peak (Å) | Height | Minimum (Å) | Of the second round the first | Of the first round the second |
| --- | --- | --- | --- | --- | --- | --- |
| 1590 | B–B | 2.48 | 3.9 | 3.00 | 2.81 | 2.81 |
| 1810 | B–B | 2.48 | 3.7 | 3.05 | 2.77 | 2.77 |
| 2040 | B–B | 2.48 | 3.4 | 3.05 | 2.79 | 2.79 |
| 1590 | B–O | 1.38 | 16.1 | 2.05 | 3.07 | 1.75 |
| 1810 | B–O | 1.38 | 16.1 | 2.05 | 3.04 | 1.74 |
| 2040 | B–O | 1.38 | 14.5 | 2.05 | 3.03 | 1.73 |
| 1590 | B–Mn | 2.98 | 2.6 | 3.90 | 0.47 | 5.62 |
| 1810 | B–Mn | 2.93 | 2.5 | 3.85 | 0.44 | 5.33 |
| 2040 | B–Mn | 3.03 | 2.3 | 3.70 | 0.39 | 4.73 |
| 1590 | B–Ag | 3.12 | 2.0 | 4.55 | 1.56 | 9.37 |
| 1810 | B–Ag | 3.18 | 1.9 | 4.50 | 1.40 | 8.41 |
| 2040 | B–Ag | 3.18 | 1.7 | 4.50 | 1.41 | 8.44 |
| 1590 | O–O | 2.38 | 4.4 | 2.85 | 4.20 | 4.20 |
| 1810 | O–O | 2.38 | 4.3 | 2.85 | 4.09 | 4.09 |
| 2040 | O–O | 2.38 | 3.8 | 2.85 | 4.13 | 4.13 |
| 1590 | O–Mn | 1.93 | 4.7 | 2.80 | 0.22 | 4.64 |
| 1810 | O–Mn | 1.88 | 4.8 | 2.80 | 0.22 | 4.58 |
| 2040 | O–Mn | 1.98 | 3.9 | 2.80 | 0.21 | 4.49 |
| 1590 | O–Ag | 2.33 | 1.8 | 3.30 | 0.54 | 5.62 |
| 1810 | O–Ag | 2.23 | 1.7 | 3.30 | 0.50 | 5.29 |
| 1590 | Mn–Mn | 3.03 | 3.5 | 4.60 | 1.01 | 1.01 |
| 1810 | Mn–Mn | 3.18 | 3.8 | 4.65 | 0.83 | 0.83 |
| 2040 | Mn–Mn | 3.38 | 3.0 | 4.50 | 0.94 | 0.94 |
| 1590 | Mn–Ag | 3.38 | 2.4 | 4.60 | 1.64 | 0.82 |
| 1810 | Mn–Ag | 3.58 | 2.2 | 5.20 | 2.22 | 1.11 |
| 2040 | Mn–Ag | 3.62 | 2.2 | 4.80 | 2.11 | 1.06 |
| 1590 | Ag–Ag | 3.23 | 1.8 | 4.60 | 1.55 | 1.55 |
| 1810 | Ag–Ag | 2.93 | 1.7 | 4.80 | 1.70 | 1.70 |
| 2040 | Ag–Ag | 3.03 | 1.8 | 5.30 | 2.40 | 2.40 |

The same integral, out to about a covalent bond's length, shows bonds between elements that were given negative nominal charges, which those charges don't allow for. The crystal's are counted for as many atoms. All runs began from one melt, so any beyond the crystal's may have formed while that was made.

| T (K) | Pair | Within (Å) | Bonds in the box |
| --- | --- | --- | --- |
| crystal at rest | O–O | 1.70 | 0.0 |
| 1590 | O–O | 1.70 | 4.0 |
| 1810 | O–O | 1.70 | 4.0 |
| 2040 | O–O | 1.70 | 4.0 |

### Diffusion

The mean squared displacement of B, in Å²:

| Time (ps) | 1590 K | 1810 K | 2040 K |
| --- | --- | --- | --- |
| 0.1 | 0.27 | 0.32 | 0.37 |
| 0.2 | 0.55 | 0.67 | 0.75 |
| 0.3 | 0.74 | 0.93 | 1.04 |
| 0.4 | 0.87 | 1.12 | 1.24 |
| 0.7 | 1.10 | 1.46 | 1.62 |
| 1.2 | 1.29 | 1.75 | 1.99 |
| 1.9 | 1.50 | 2.05 | 2.41 |
| 3.1 | 1.85 | 2.48 | 3.09 |
| 5.0 | 2.26 | 3.18 | 4.03 |
| 7.5 | 2.80 | 3.97 | 5.13 |
| 10.0 | 3.22 | 4.71 | 6.13 |
| 12.5 | 3.80 | 5.46 | 7.17 |
| 15.0 | 4.02 | 6.39 | 8.24 |
| 17.5 | 4.64 | 7.03 | 9.33 |
| 20.0 | 4.94 | 7.55 | 10.20 |

The mean squared displacement of O, in Å²:

| Time (ps) | 1590 K | 1810 K | 2040 K |
| --- | --- | --- | --- |
| 0.1 | 0.54 | 0.64 | 0.72 |
| 0.2 | 0.98 | 1.21 | 1.34 |
| 0.3 | 1.27 | 1.60 | 1.76 |
| 0.4 | 1.48 | 1.90 | 2.09 |
| 0.7 | 1.87 | 2.48 | 2.71 |
| 1.2 | 2.20 | 3.04 | 3.38 |
| 1.9 | 2.56 | 3.64 | 4.11 |
| 3.1 | 3.15 | 4.54 | 5.22 |
| 5.0 | 3.93 | 5.95 | 6.64 |
| 7.5 | 4.82 | 7.81 | 8.28 |
| 10.0 | 5.60 | 9.60 | 9.92 |
| 12.5 | 6.45 | 11.41 | 11.44 |
| 15.0 | 6.90 | 13.17 | 13.01 |
| 17.5 | 7.97 | 14.54 | 14.38 |
| 20.0 | 8.70 | 15.79 | 15.86 |

The mean squared displacement of Mn, in Å²:

| Time (ps) | 1590 K | 1810 K | 2040 K |
| --- | --- | --- | --- |
| 0.1 | 0.32 | 0.37 | 0.43 |
| 0.2 | 0.62 | 0.75 | 0.88 |
| 0.3 | 0.83 | 1.05 | 1.23 |
| 0.4 | 1.00 | 1.30 | 1.53 |
| 0.7 | 1.32 | 1.78 | 2.19 |
| 1.2 | 1.68 | 2.25 | 2.99 |
| 1.9 | 2.11 | 2.92 | 4.02 |
| 3.1 | 2.83 | 3.86 | 5.68 |
| 5.0 | 3.86 | 5.17 | 8.14 |
| 7.5 | 4.97 | 6.49 | 10.35 |
| 10.0 | 6.27 | 8.64 | 13.15 |
| 12.5 | 7.57 | 9.70 | 15.34 |
| 15.0 | 8.45 | 12.17 | 17.54 |
| 17.5 | 9.66 | 13.23 | 19.93 |
| 20.0 | 11.47 | 14.92 | 21.94 |

The mean squared displacement of Ag, in Å²:

| Time (ps) | 1590 K | 1810 K | 2040 K |
| --- | --- | --- | --- |
| 0.1 | 0.31 | 0.35 | 0.39 |
| 0.2 | 0.94 | 1.10 | 1.24 |
| 0.3 | 1.62 | 1.94 | 2.18 |
| 0.4 | 2.24 | 2.74 | 3.09 |
| 0.7 | 3.56 | 4.69 | 5.34 |
| 1.2 | 4.94 | 6.91 | 8.26 |
| 1.9 | 6.57 | 9.60 | 12.01 |
| 3.1 | 9.08 | 13.99 | 18.40 |
| 5.0 | 12.95 | 21.01 | 27.61 |
| 7.5 | 17.61 | 30.26 | 38.69 |
| 10.0 | 21.60 | 38.77 | 50.02 |
| 12.5 | 25.77 | 46.78 | 61.69 |
| 15.0 | 29.38 | 55.14 | 73.51 |
| 17.5 | 33.97 | 63.68 | 85.92 |
| 20.0 | 37.07 | 72.72 | 99.90 |

D is a sixth of the slope between a tenth and four tenths of the run, with an error from resampling the atoms. The table has it in 10⁻⁵ cm²/s, which is a tenth of an Å²/ps.

| Element | 1590 K | 1810 K | 2040 K |
| --- | --- | --- | --- |
| B | 0.30 ± 0.02 | 0.50 ± 0.05 | 0.69 ± 0.06 |
| O | 0.52 ± 0.06 | 1.11 ± 0.19 | 1.02 ± 0.07 |
| Mn | 0.82 ± 0.25 | 1.10 ± 0.19 | 1.55 ± 0.26 |
| Ag | 2.69 ± 0.43 | 5.68 ± 0.63 | 7.97 ± 1.18 |

No ionic conductivity is given for a run that isn't fluid, or in which 3% of the anions or more are bonded to one another.

### Viscosity

The viscosity is V/kT times the integral of a shear stress's correlation with itself. Five independent shear stresses were followed, each in two halves of the run, and the error is the standard error of those ten. The table has the integral in mPa s against its upper limit.

| Limit (ps) | 1590 K | 1810 K | 2040 K |
| --- | --- | --- | --- |
| 0.2 | 1.79 ± 0.30 | 1.34 ± 0.10 | 1.34 ± 0.09 |
| 0.4 | 2.63 ± 0.58 | 1.96 ± 0.23 | 1.74 ± 0.17 |
| 0.6 | 3.55 ± 0.84 | 2.41 ± 0.33 | 2.18 ± 0.25 |
| 0.8 | 4.42 ± 1.10 | 2.92 ± 0.42 | 2.55 ± 0.31 |
| 1.0 | 5.19 ± 1.36 | 3.38 ± 0.51 | 2.85 ± 0.40 |
| 1.2 | 5.99 ± 1.61 | 3.86 ± 0.61 | 3.10 ± 0.47 |
| 1.4 | 6.74 ± 1.86 | 4.31 ± 0.68 | 3.42 ± 0.54 |
| 1.6 | 7.47 ± 2.08 | 4.69 ± 0.74 | 3.57 ± 0.60 |
| 1.8 | 8.09 ± 2.31 | 5.04 ± 0.81 | 3.65 ± 0.66 |
| 2.0 | 8.76 ± 2.55 | 5.36 ± 0.91 | 3.88 ± 0.69 |
| 2.2 | 9.50 ± 2.79 | 5.65 ± 0.99 | 4.09 ± 0.72 |
| 2.4 | 10.28 ± 3.01 | 5.88 ± 1.07 | 4.25 ± 0.79 |
| 2.6 | 10.89 ± 3.28 | 6.12 ± 1.16 | 4.44 ± 0.86 |
| 2.8 | 11.65 ± 3.49 | 6.35 ± 1.25 | 4.54 ± 0.94 |
| 3.0 | 12.39 ± 3.70 | 6.66 ± 1.32 | 4.62 ± 1.02 |
| 3.2 | 12.96 ± 3.93 | 6.95 ± 1.43 | 4.77 ± 1.08 |
| 3.4 | 13.52 ± 4.13 | 7.31 ± 1.54 | 4.96 ± 1.13 |
| 3.6 | 14.11 ± 4.35 | 7.54 ± 1.64 | 5.04 ± 1.20 |
| 3.8 | 14.61 ± 4.55 | 7.84 ± 1.79 | 5.21 ± 1.27 |
| 4.0 | 15.22 ± 4.77 | 8.01 ± 1.87 | 5.37 ± 1.32 |

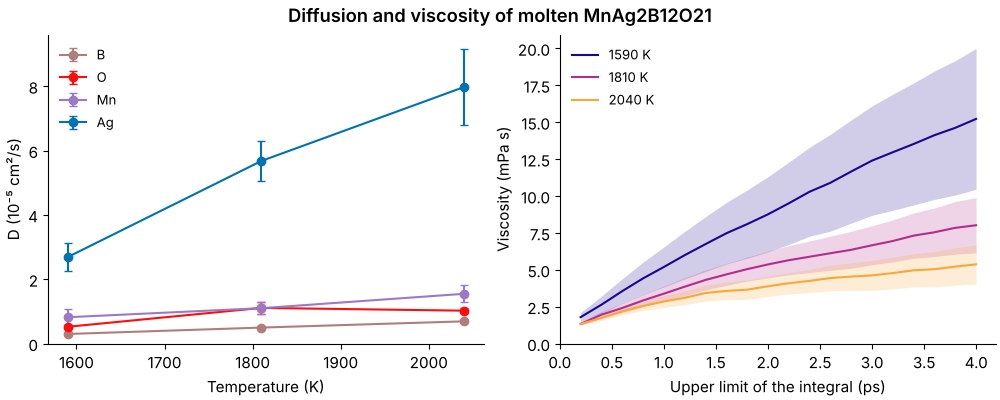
Each element's diffusion coefficient in molten MnAg2B12O21 against temperature (left), and the Green–Kubo integral of its shear stress with its standard error (right). Its noise grows with the limit, so a viscosity is read from the first stretch that rises by under 15%, if there is one, and leaves out any later drift.

Noise grows with the limit, so the value taken is the mean over the first stretch, from 0.6, 1, 1.4 or 2 ps to twice that, in which the integral rises by under 15%. Half that stretch's change is added to its error in quadrature. Failing such a stretch the last is used, and gives only a lower limit if the rise is larger than the error. At 1590 K it is over 12.17 ± 4.90 mPa s, from 2 to 4 ps. At 1810 K it is over 6.70 ± 1.90 mPa s, from 2 to 4 ps. At 2040 K it is over 4.65 ± 1.25 mPa s, from 2 to 4 ps.

In the runs of the melt the potential warned, for 5% of the configurations, that its answers are less reliable.

## Valence photoemission of MnAg2B12O21, polymorph S1

An X-ray ejects a valence electron from close to a nucleus, where its orbital is much as in the free atom. So the spectrum is the density of filled states, with each element's s, p, d and f parts weighted by that atomic shell's cross-section: I(E) = Σ (σ/s) × D(E), with s the share that is explained below. The weights fall at different rates as the photons harden, so two photon energies tell the orbitals apart.

The states are from r²SCAN+U, at a cutoff of 500 eV, on the structure that r²SCAN+rVV10 relaxed, and are repeated in LAK, a meta-GGA of another design, for an error bar. Their energies are Kohn–Sham levels, which put localised bands at too small a binding energy. Spin–orbit splitting, satellites, lifetimes and the angle of emission are left out. Spectra are broadened to 0.6 eV at half height.

A cross-section is for a whole electron, while D(E) counts only the part of each state that lies inside the atoms' spheres. So each cross-section is divided by the share of the free atom's orbital that lies inside the same sphere. That is rough where the share is small, as for a cation's empty outer shells.

Nothing bound by more than 34 eV is shown.

Polymorph S1 has the space group P-3 and 36 atoms in its cell.

Spins in S1 are parallel (ferromagnetic), as relaxed, which need not be the lowest order; in MnO2 are parallel (ferromagnetic), as relaxed, which need not be the lowest order. U − J is 1.6 eV on Mn (set by HSE06's moment), in r²SCAN and LAK alike. The orbitals' filling isn't controlled, so a shell that can be filled in several ways need not be in the lowest, or in the same one in every run.

For reference, AgB3O5, B2O3 and MnO2 are relaxed in the same way and put through the same calculation. They made up the lowest mixture of competing phases at 0 K in the learned potential of the structure search. DFT may favour another mixture, so a sample that split could hold other phases, with other spectra.

The cross-sections are calculated for free atoms in their ground configurations, in the Hartree–Fock–Slater model, without relativity. For each electron of a shell l they are σ = (4π²αω/3)[l R(l − 1)² + (l + 1) R(l + 1)²]/(2l + 1), with R the radial dipole integral to the continuum. Each orbital is given the cross-section of the element's outermost shell of that kind. Where the filled s or p shell beneath is in the valence too, states within 6 eV of that deep band's peak are given the deep shell's cross-section instead. A d or f part with no such shell in the valence is mostly the neighbours' tails, and gets no weight.

| Shell | Level in the free atom (eV) | Barns per electron at 1.5 keV | Barns per electron at 6 keV | Radius set for the sphere (Å) | Share inside it |
| --- | --- | --- | --- | --- | --- |
| B 2s | -12.6 | 146 | 2.13 | 0.85 | 0.422 |
| B 2p | -6.7 | 2.68 | 0.00998 | 0.85 | 0.358 |
| O 2s | -29.2 | 934 | 18.3 | 0.85 | 0.85 |
| O 2p | -14.2 | 63.5 | 0.31 | 0.85 | 0.778 |
| Mn 4s | -7.2 | 308 | 14.9 | 1.39 | 0.402 |
| Mn 4p | -3.6 | 81 | 1.36 | 1.39 | 0.135 |
| Mn 3d | -12.1 | 278 | 1.03 | 1.39 | 0.973 |
| Ag 4d | -12.7 | 2100 | 24.3 | 1.45 | 0.969 |
| Ag 5s | -6.4 | 271 | 18.3 | 1.45 | 0.375 |
| Ag 5p | -3.3 | 85 | 3.48 | 1.45 | 0.101 |

### MnAg2B12O21, polymorph S1

In r²SCAN+U, on a 6×4×4 mesh, the highest filled level is at 2.4823 eV. The settings and the last cycles are below, and then, as a sample of VASP's projections, those of the highest filled band of spin up at the first k-point. The atoms are 12 B, 21 O, 1 Mn, 2 Ag, in that order.

```
ENCUT = 500
ISMEAR = 0
SIGMA = 0.03
ISPIN = 2
LDAU = True
LDAUL = -1 -1 2 -1
LDAUU = 0.0 0.0 1.6 0.0
METAGGA = R2SCAN
LORBIT = 1
RWIGS = 0.85 0.85 1.39 1.45

       N       E                     dE             d eps       ncg     rms          rms(c)
DAV:  18    -0.349850931261E+03   -0.43087E-04   -0.10112E-04 11507   0.906E-02    0.197E-02
DAV:  19    -0.349850944309E+03   -0.13048E-04   -0.30094E-05  9057   0.761E-02
   1 F= -.34985094E+03 E0= -.34985094E+03  d E =-.932704E-47  mag=     2.9997

band   109 # energy    2.33894561 # occ.  1.00000000
ion      s     py     pz     px    dxy    dyz    dz2    dxz  x2-y2  fy3x2   fxyz   fyz2    fz3   fxz2   fzx2    fx3    tot
    1  0.000  0.000  0.000  0.000  0.000  0.000  0.000  0.000  0.000  0.000  0.000  0.000  0.000  0.000  0.000  0.000  0.001
    2  0.000  0.000  0.000  0.000  0.000  0.000  0.000  0.000  0.000  0.000  0.000  0.000  0.000  0.000  0.000  0.000  0.001
    3  0.000  0.000  0.000  0.001  0.000  0.000  0.000  0.000  0.000  0.000  0.000  0.000  0.000  0.000  0.000  0.000  0.002
    4  0.000  0.000  0.000  0.000  0.000  0.000  0.000  0.000  0.000  0.000  0.000  0.000  0.000  0.000  0.000  0.000  0.000
    5  0.000  0.000  0.000  0.000  0.000  0.000  0.000  0.000  0.000  0.000  0.000  0.000  0.000  0.000  0.000  0.000  0.000
    6  0.000  0.000  0.000  0.001  0.000  0.000  0.000  0.000  0.000  0.000  0.000  0.000  0.000  0.000  0.000  0.000  0.002
    7  0.000  0.000  0.000  0.000  0.000  0.000  0.000  0.000  0.000  0.000  0.000  0.000  0.000  0.000  0.000  0.000  0.001
    8  0.000  0.000  0.000  0.000  0.000  0.000  0.000  0.000  0.000  0.000  0.000  0.000  0.000  0.000  0.000  0.000  0.001
    9  0.000  0.000  0.000  0.000  0.000  0.000  0.000  0.000  0.000  0.000  0.000  0.000  0.000  0.000  0.000  0.000  0.001
   10  0.000  0.000  0.000  0.000  0.000  0.000  0.000  0.000  0.000  0.000  0.000  0.000  0.000  0.000  0.000  0.000  0.001
   11  0.000  0.000  0.000  0.000  0.000  0.000  0.000  0.000  0.000  0.000  0.000  0.000  0.000  0.000  0.000  0.000  0.001
   12  0.000  0.000  0.000  0.000  0.000  0.000  0.000  0.000  0.000  0.000  0.000  0.000  0.000  0.000  0.000  0.000  0.001
   13  0.001  0.002  0.007  0.000  0.000  0.000  0.000  0.000  0.000  0.000  0.000  0.000  0.000  0.000  0.000  0.000  0.010
   14  0.002  0.009  0.009  0.006  0.000  0.000  0.000  0.000  0.000  0.000  0.000  0.000  0.000  0.000  0.000  0.000  0.026
   15  0.002  0.009  0.009  0.006  0.000  0.000  0.000  0.000  0.000  0.000  0.000  0.000  0.000  0.000  0.000  0.000  0.026
   16  0.001  0.002  0.007  0.000  0.000  0.000  0.000  0.000  0.000  0.000  0.000  0.000  0.000  0.000  0.000  0.000  0.010
   17  0.000  0.000  0.000  0.006  0.000  0.000  0.000  0.000  0.000  0.000  0.000  0.000  0.000  0.000  0.000  0.000  0.007
   18  0.000  0.000  0.000  0.006  0.000  0.000  0.000  0.000  0.000  0.000  0.000  0.000  0.000  0.000  0.000  0.000  0.007
   19  0.000  0.003  0.000  0.001  0.000  0.000  0.000  0.000  0.000  0.000  0.000  0.000  0.000  0.000  0.000  0.000  0.004
   20  0.001  0.001  0.000  0.002  0.000  0.000  0.000  0.000  0.000  0.000  0.000  0.000  0.000  0.000  0.000  0.000  0.003
   21  0.001  0.001  0.000  0.002  0.000  0.000  0.000  0.000  0.000  0.000  0.000  0.000  0.000  0.000  0.000  0.000  0.003
   22  0.000  0.003  0.000  0.001  0.000  0.000  0.000  0.000  0.000  0.000  0.000  0.000  0.000  0.000  0.000  0.000  0.004
   23  0.000  0.000  0.000  0.001  0.000  0.000  0.000  0.000  0.000  0.000  0.000  0.000  0.000  0.000  0.000  0.000  0.001
   24  0.000  0.000  0.000  0.001  0.000  0.000  0.000  0.000  0.000  0.000  0.000  0.000  0.000  0.000  0.000  0.000  0.001
   25  0.000  0.000  0.001  0.001  0.000  0.000  0.000  0.000  0.000  0.000  0.000  0.000  0.000  0.000  0.000  0.000  0.003
   26  0.000  0.000  0.000  0.000  0.000  0.000  0.000  0.000  0.000  0.000  0.000  0.000  0.000  0.000  0.000  0.000  0.000
   27  0.000  0.003  0.001  0.000  0.000  0.000  0.000  0.000  0.000  0.000  0.000  0.000  0.000  0.000  0.000  0.000  0.004
   28  0.000  0.003  0.001  0.000  0.000  0.000  0.000  0.000  0.000  0.000  0.000  0.000  0.000  0.000  0.000  0.000  0.004
   29  0.000  0.000  0.000  0.000  0.000  0.000  0.000  0.000  0.000  0.000  0.000  0.000  0.000  0.000  0.000  0.000  0.000
   30  0.000  0.000  0.001  0.001  0.000  0.000  0.000  0.000  0.000  0.000  0.000  0.000  0.000  0.000  0.000  0.000  0.003
   31  0.000  0.029  0.001  0.000  0.000  0.000  0.000  0.000  0.000  0.000  0.000  0.000  0.000  0.000  0.000  0.000  0.031
   32  0.000  0.001  0.001  0.002  0.000  0.000  0.000  0.000  0.000  0.000  0.000  0.000  0.000  0.000  0.000  0.000  0.003
   33  0.000  0.003  0.000  0.012  0.000  0.000  0.000  0.000  0.000  0.000  0.000  0.000  0.000  0.000  0.000  0.000  0.015
   34  0.000  0.000  0.000  0.000  0.000  0.000  0.000  0.000  0.000  0.000  0.000  0.000  0.000  0.000  0.000  0.000  0.001
   35  0.000  0.000  0.000  0.000  0.073  0.140  0.000  0.038  0.128  0.000  0.000  0.000  0.000  0.000  0.000  0.000  0.379
   36  0.000  0.000  0.000  0.000  0.073  0.140  0.000  0.038  0.128  0.000  0.000  0.000  0.000  0.000  0.000  0.000  0.379
tot    0.009  0.070  0.040  0.052  0.147  0.282  0.000  0.076  0.257  0.000  0.000  0.000  0.000  0.000  0.000  0.000  0.934
```

In LAK+U, on a 6×4×4 mesh, the highest filled level is at 2.5316 eV. The settings and the last cycles are below, and then, as a sample of VASP's projections, those of the highest filled band of spin up at the first k-point. The atoms are 12 B, 21 O, 1 Mn, 2 Ag, in that order.

```
ENCUT = 500
ISMEAR = 0
SIGMA = 0.03
ISPIN = 2
LDAU = True
LDAUL = -1 -1 2 -1
LDAUU = 0.0 0.0 1.6 0.0
METAGGA = LAK
LORBIT = 1
RWIGS = 0.85 0.85 1.39 1.45

       N       E                     dE             d eps       ncg     rms          rms(c)
DAV:  17    -0.208005540497E+03   -0.15079E-03   -0.32579E-04 17900   0.142E-01    0.314E-02
DAV:  18    -0.208005567095E+03   -0.26598E-04   -0.68963E-05 10340   0.726E-02
   1 F= -.20800557E+03 E0= -.20800557E+03  d E =-.182101E-13  mag=     2.9999

band   109 # energy    2.39141875 # occ.  1.00000000
ion      s     py     pz     px    dxy    dyz    dz2    dxz  x2-y2  fy3x2   fxyz   fyz2    fz3   fxz2   fzx2    fx3    tot
    1  0.000  0.000  0.000  0.001  0.000  0.000  0.000  0.000  0.000  0.000  0.000  0.000  0.000  0.000  0.000  0.000  0.001
    2  0.000  0.000  0.000  0.001  0.000  0.000  0.000  0.000  0.000  0.000  0.000  0.000  0.000  0.000  0.000  0.000  0.001
    3  0.000  0.000  0.000  0.001  0.000  0.000  0.000  0.000  0.000  0.000  0.000  0.000  0.000  0.000  0.000  0.000  0.001
    4  0.000  0.000  0.000  0.000  0.000  0.000  0.000  0.000  0.000  0.000  0.000  0.000  0.000  0.000  0.000  0.000  0.000
    5  0.000  0.000  0.000  0.000  0.000  0.000  0.000  0.000  0.000  0.000  0.000  0.000  0.000  0.000  0.000  0.000  0.000
    6  0.000  0.000  0.000  0.001  0.000  0.000  0.000  0.000  0.000  0.000  0.000  0.000  0.000  0.000  0.000  0.000  0.001
    7  0.000  0.000  0.000  0.000  0.000  0.000  0.000  0.000  0.000  0.000  0.000  0.000  0.000  0.000  0.000  0.000  0.001
    8  0.000  0.000  0.000  0.000  0.000  0.000  0.000  0.000  0.000  0.000  0.000  0.000  0.000  0.000  0.000  0.000  0.001
    9  0.000  0.000  0.000  0.000  0.000  0.000  0.000  0.000  0.000  0.000  0.000  0.000  0.000  0.000  0.000  0.000  0.001
   10  0.000  0.000  0.000  0.000  0.000  0.000  0.000  0.000  0.000  0.000  0.000  0.000  0.000  0.000  0.000  0.000  0.001
   11  0.000  0.000  0.000  0.000  0.000  0.000  0.000  0.000  0.000  0.000  0.000  0.000  0.000  0.000  0.000  0.000  0.001
   12  0.000  0.000  0.000  0.000  0.000  0.000  0.000  0.000  0.000  0.000  0.000  0.000  0.000  0.000  0.000  0.000  0.001
   13  0.001  0.005  0.010  0.000  0.000  0.000  0.000  0.000  0.000  0.000  0.000  0.000  0.000  0.000  0.000  0.000  0.017
   14  0.002  0.008  0.006  0.006  0.000  0.000  0.000  0.000  0.000  0.000  0.000  0.000  0.000  0.000  0.000  0.000  0.023
   15  0.002  0.008  0.006  0.006  0.000  0.000  0.000  0.000  0.000  0.000  0.000  0.000  0.000  0.000  0.000  0.000  0.023
   16  0.001  0.005  0.010  0.000  0.000  0.000  0.000  0.000  0.000  0.000  0.000  0.000  0.000  0.000  0.000  0.000  0.017
   17  0.000  0.000  0.000  0.002  0.000  0.000  0.000  0.000  0.000  0.000  0.000  0.000  0.000  0.000  0.000  0.000  0.003
   18  0.000  0.000  0.000  0.002  0.000  0.000  0.000  0.000  0.000  0.000  0.000  0.000  0.000  0.000  0.000  0.000  0.003
   19  0.001  0.002  0.000  0.002  0.000  0.000  0.000  0.000  0.000  0.000  0.000  0.000  0.000  0.000  0.000  0.000  0.005
   20  0.000  0.001  0.000  0.001  0.000  0.000  0.000  0.000  0.000  0.000  0.000  0.000  0.000  0.000  0.000  0.000  0.002
   21  0.000  0.001  0.000  0.001  0.000  0.000  0.000  0.000  0.000  0.000  0.000  0.000  0.000  0.000  0.000  0.000  0.002
   22  0.001  0.002  0.000  0.002  0.000  0.000  0.000  0.000  0.000  0.000  0.000  0.000  0.000  0.000  0.000  0.000  0.005
   23  0.000  0.000  0.000  0.001  0.000  0.000  0.000  0.000  0.000  0.000  0.000  0.000  0.000  0.000  0.000  0.000  0.002
   24  0.000  0.000  0.000  0.001  0.000  0.000  0.000  0.000  0.000  0.000  0.000  0.000  0.000  0.000  0.000  0.000  0.002
   25  0.000  0.001  0.001  0.002  0.000  0.000  0.000  0.000  0.000  0.000  0.000  0.000  0.000  0.000  0.000  0.000  0.004
   26  0.000  0.000  0.000  0.000  0.000  0.000  0.000  0.000  0.000  0.000  0.000  0.000  0.000  0.000  0.000  0.000  0.000
   27  0.000  0.003  0.000  0.000  0.000  0.000  0.000  0.000  0.000  0.000  0.000  0.000  0.000  0.000  0.000  0.000  0.003
   28  0.000  0.003  0.000  0.000  0.000  0.000  0.000  0.000  0.000  0.000  0.000  0.000  0.000  0.000  0.000  0.000  0.003
   29  0.000  0.000  0.000  0.000  0.000  0.000  0.000  0.000  0.000  0.000  0.000  0.000  0.000  0.000  0.000  0.000  0.000
   30  0.000  0.001  0.001  0.002  0.000  0.000  0.000  0.000  0.000  0.000  0.000  0.000  0.000  0.000  0.000  0.000  0.004
   31  0.000  0.022  0.001  0.000  0.000  0.000  0.000  0.000  0.000  0.000  0.000  0.000  0.000  0.000  0.000  0.000  0.024
   32  0.000  0.000  0.000  0.000  0.000  0.000  0.000  0.000  0.000  0.000  0.000  0.000  0.000  0.000  0.000  0.000  0.000
   33  0.000  0.005  0.000  0.019  0.000  0.000  0.000  0.000  0.000  0.000  0.000  0.000  0.000  0.000  0.000  0.000  0.024
   34  0.000  0.000  0.000  0.001  0.000  0.000  0.000  0.000  0.000  0.000  0.000  0.000  0.000  0.000  0.000  0.000  0.001
   35  0.000  0.000  0.000  0.000  0.135  0.174  0.000  0.005  0.067  0.000  0.000  0.000  0.000  0.000  0.000  0.000  0.380
   36  0.000  0.000  0.000  0.000  0.135  0.174  0.000  0.005  0.067  0.000  0.000  0.000  0.000  0.000  0.000  0.000  0.380
tot    0.009  0.070  0.039  0.050  0.270  0.349  0.000  0.011  0.135  0.000  0.000  0.000  0.000  0.000  0.000  0.000  0.934
```

The filled states of r²SCAN+U, per eV and atom, summed from VASP's projections with a Gaussian of standard deviation 0.15 eV, and the two spectra in barns per eV and atom, are below. Rows with next to no filled states are left out.

| Binding energy (eV) | B s | B p | B d | O s | O p | Mn s | Mn p | Mn d | Ag d | At 1.5 keV | At 6 keV |
| --- | --- | --- | --- | --- | --- | --- | --- | --- | --- | --- | --- |
| -0.4 | 0.000 | 0.000 | 0.000 | 0.000 | 0.000 | 0.000 | 0.000 | 0.000 | 0.001 | 57.1 | 0.66 |
| -0.2 | 0.000 | 0.000 | 0.000 | 0.000 | 0.008 | 0.000 | 0.000 | 0.000 | 0.035 | 222 | 2.57 |
| 0.0 | 0.001 | 0.002 | 0.001 | 0.003 | 0.053 | 0.000 | 0.000 | 0.001 | 0.247 | 512 | 5.92 |
| 0.2 | 0.001 | 0.003 | 0.002 | 0.005 | 0.085 | 0.000 | 0.000 | 0.002 | 0.429 | 762 | 8.82 |
| 0.4 | 0.000 | 0.003 | 0.001 | 0.003 | 0.064 | 0.000 | 0.000 | 0.001 | 0.374 | 874 | 10.1 |
| 0.6 | 0.000 | 0.002 | 0.000 | 0.002 | 0.058 | 0.000 | 0.000 | 0.000 | 0.442 | 901 | 10.4 |
| 0.8 | 0.000 | 0.001 | 0.000 | 0.001 | 0.031 | 0.000 | 0.000 | 0.000 | 0.460 | 790 | 9.13 |
| 1.0 | 0.000 | 0.000 | 0.000 | 0.000 | 0.011 | 0.000 | 0.000 | 0.000 | 0.215 | 498 | 5.75 |
| 1.2 | 0.000 | 0.000 | 0.000 | 0.000 | 0.016 | 0.000 | 0.000 | 0.000 | 0.021 | 201 | 2.31 |
| 1.4 | 0.000 | 0.001 | 0.001 | 0.000 | 0.072 | 0.000 | 0.001 | 0.000 | 0.003 | 60.3 | 0.658 |
| 1.6 | 0.000 | 0.002 | 0.002 | 0.001 | 0.161 | 0.000 | 0.001 | 0.000 | 0.006 | 38.5 | 0.368 |
| 1.8 | 0.001 | 0.005 | 0.005 | 0.002 | 0.276 | 0.000 | 0.000 | 0.004 | 0.012 | 57.9 | 0.544 |
| 2.0 | 0.001 | 0.010 | 0.009 | 0.004 | 0.439 | 0.000 | 0.000 | 0.011 | 0.021 | 86.9 | 0.834 |
| 2.2 | 0.002 | 0.013 | 0.011 | 0.006 | 0.526 | 0.000 | 0.001 | 0.014 | 0.027 | 116 | 1.15 |
| 2.4 | 0.003 | 0.018 | 0.012 | 0.008 | 0.579 | 0.000 | 0.002 | 0.012 | 0.037 | 146 | 1.5 |
| 2.6 | 0.003 | 0.022 | 0.013 | 0.008 | 0.573 | 0.000 | 0.002 | 0.016 | 0.053 | 171 | 1.82 |
| 2.8 | 0.003 | 0.026 | 0.014 | 0.008 | 0.569 | 0.000 | 0.002 | 0.023 | 0.060 | 179 | 1.95 |
| 3.0 | 0.003 | 0.029 | 0.014 | 0.008 | 0.552 | 0.000 | 0.005 | 0.022 | 0.049 | 161 | 1.8 |
| 3.2 | 0.002 | 0.024 | 0.010 | 0.006 | 0.428 | 0.000 | 0.006 | 0.011 | 0.029 | 123 | 1.44 |
| 3.4 | 0.002 | 0.021 | 0.007 | 0.005 | 0.323 | 0.001 | 0.006 | 0.005 | 0.017 | 85.9 | 1.05 |
| 3.6 | 0.001 | 0.016 | 0.005 | 0.004 | 0.227 | 0.001 | 0.006 | 0.004 | 0.009 | 59.4 | 0.75 |
| 3.8 | 0.001 | 0.014 | 0.003 | 0.004 | 0.171 | 0.001 | 0.004 | 0.011 | 0.005 | 46.9 | 0.589 |
| 4.0 | 0.002 | 0.016 | 0.003 | 0.006 | 0.193 | 0.004 | 0.002 | 0.030 | 0.005 | 44.6 | 0.546 |
| 4.2 | 0.002 | 0.016 | 0.003 | 0.005 | 0.175 | 0.003 | 0.002 | 0.035 | 0.004 | 43.8 | 0.505 |
| 4.4 | 0.002 | 0.015 | 0.002 | 0.005 | 0.143 | 0.001 | 0.001 | 0.048 | 0.003 | 41.6 | 0.429 |
| 4.6 | 0.002 | 0.012 | 0.002 | 0.004 | 0.106 | 0.000 | 0.001 | 0.061 | 0.002 | 40.2 | 0.369 |
| 4.8 | 0.003 | 0.013 | 0.002 | 0.005 | 0.101 | 0.001 | 0.001 | 0.074 | 0.002 | 40.8 | 0.358 |
| 5.0 | 0.003 | 0.027 | 0.002 | 0.005 | 0.167 | 0.001 | 0.001 | 0.056 | 0.002 | 41 | 0.37 |
| 5.2 | 0.003 | 0.040 | 0.003 | 0.005 | 0.217 | 0.000 | 0.002 | 0.027 | 0.003 | 38.3 | 0.375 |
| 5.4 | 0.003 | 0.026 | 0.002 | 0.004 | 0.147 | 0.001 | 0.001 | 0.013 | 0.002 | 36 | 0.41 |
| 5.6 | 0.007 | 0.020 | 0.003 | 0.011 | 0.153 | 0.001 | 0.004 | 0.005 | 0.002 | 39.5 | 0.534 |
| 5.8 | 0.010 | 0.023 | 0.004 | 0.016 | 0.198 | 0.002 | 0.005 | 0.007 | 0.003 | 45.6 | 0.683 |
| 6.0 | 0.009 | 0.027 | 0.004 | 0.011 | 0.179 | 0.007 | 0.002 | 0.012 | 0.002 | 50.1 | 0.778 |
| 6.2 | 0.010 | 0.052 | 0.006 | 0.012 | 0.254 | 0.009 | 0.001 | 0.024 | 0.002 | 55.3 | 0.829 |
| 6.4 | 0.012 | 0.060 | 0.006 | 0.016 | 0.280 | 0.005 | 0.002 | 0.025 | 0.002 | 59.9 | 0.838 |
| 6.6 | 0.015 | 0.054 | 0.005 | 0.021 | 0.272 | 0.001 | 0.003 | 0.019 | 0.002 | 59.5 | 0.783 |
| 6.8 | 0.014 | 0.043 | 0.004 | 0.018 | 0.227 | 0.000 | 0.002 | 0.028 | 0.001 | 50.2 | 0.628 |
| 7.0 | 0.008 | 0.025 | 0.002 | 0.008 | 0.123 | 0.000 | 0.000 | 0.022 | 0.001 | 33.4 | 0.397 |
| 7.2 | 0.003 | 0.017 | 0.001 | 0.002 | 0.058 | 0.000 | 0.000 | 0.005 | 0.000 | 19.6 | 0.216 |
| 7.4 | 0.001 | 0.035 | 0.001 | 0.001 | 0.100 | 0.000 | 0.000 | 0.000 | 0.000 | 16.7 | 0.167 |
| 7.6 | 0.005 | 0.062 | 0.002 | 0.003 | 0.186 | 0.000 | 0.001 | 0.000 | 0.001 | 21.1 | 0.203 |
| 7.8 | 0.007 | 0.071 | 0.003 | 0.005 | 0.217 | 0.000 | 0.002 | 0.001 | 0.001 | 24.4 | 0.23 |
| 8.0 | 0.006 | 0.053 | 0.002 | 0.003 | 0.157 | 0.000 | 0.001 | 0.003 | 0.000 | 24.5 | 0.223 |
| 8.2 | 0.008 | 0.068 | 0.002 | 0.002 | 0.196 | 0.000 | 0.001 | 0.010 | 0.001 | 24.5 | 0.215 |
| 8.4 | 0.010 | 0.062 | 0.002 | 0.002 | 0.183 | 0.000 | 0.000 | 0.011 | 0.001 | 22.7 | 0.204 |
| 8.6 | 0.011 | 0.029 | 0.001 | 0.002 | 0.095 | 0.000 | 0.000 | 0.004 | 0.000 | 18.8 | 0.185 |
| 8.8 | 0.016 | 0.019 | 0.001 | 0.002 | 0.077 | 0.000 | 0.000 | 0.001 | 0.000 | 16.1 | 0.179 |
| 9.0 | 0.018 | 0.015 | 0.001 | 0.002 | 0.070 | 0.000 | 0.000 | 0.001 | 0.000 | 15.7 | 0.188 |
| 9.2 | 0.017 | 0.012 | 0.001 | 0.003 | 0.062 | 0.000 | 0.000 | 0.001 | 0.000 | 17.6 | 0.216 |
| 9.4 | 0.026 | 0.016 | 0.001 | 0.004 | 0.090 | 0.000 | 0.000 | 0.003 | 0.000 | 21.3 | 0.263 |
| 9.6 | 0.032 | 0.016 | 0.001 | 0.005 | 0.103 | 0.000 | 0.000 | 0.004 | 0.000 | 23.4 | 0.289 |
| 9.8 | 0.028 | 0.012 | 0.001 | 0.004 | 0.084 | 0.000 | 0.000 | 0.002 | 0.000 | 21.5 | 0.266 |
| 10.0 | 0.025 | 0.011 | 0.000 | 0.003 | 0.073 | 0.000 | 0.000 | 0.000 | 0.000 | 17.3 | 0.213 |
| 10.2 | 0.012 | 0.006 | 0.000 | 0.001 | 0.034 | 0.000 | 0.000 | 0.000 | 0.000 | 16 | 0.193 |
| 10.4 | 0.027 | 0.013 | 0.001 | 0.002 | 0.076 | 0.000 | 0.000 | 0.000 | 0.000 | 22.3 | 0.264 |
| 10.6 | 0.065 | 0.027 | 0.002 | 0.004 | 0.172 | 0.000 | 0.000 | 0.001 | 0.000 | 29.9 | 0.354 |
| 10.8 | 0.055 | 0.020 | 0.002 | 0.003 | 0.139 | 0.000 | 0.000 | 0.000 | 0.000 | 26.3 | 0.312 |
| 11.0 | 0.011 | 0.004 | 0.000 | 0.001 | 0.029 | 0.000 | 0.000 | 0.000 | 0.000 | 13.7 | 0.163 |
| 11.2 | 0.001 | 0.000 | 0.000 | 0.000 | 0.001 | 0.000 | 0.000 | 0.000 | 0.000 | 4.1 | 0.0489 |
| 19.2 | 0.000 | 0.000 | 0.000 | 0.005 | 0.000 | 0.000 | 0.000 | 0.000 | 0.000 | 25.7 | 0.501 |
| 19.4 | 0.000 | 0.003 | 0.001 | 0.051 | 0.000 | 0.000 | 0.001 | 0.000 | 0.000 | 76.8 | 1.5 |
| 19.6 | 0.000 | 0.008 | 0.001 | 0.120 | 0.001 | 0.000 | 0.001 | 0.000 | 0.000 | 177 | 3.45 |
| 19.8 | 0.000 | 0.027 | 0.004 | 0.271 | 0.004 | 0.000 | 0.001 | 0.004 | 0.000 | 333 | 6.49 |
| 20.0 | 0.001 | 0.061 | 0.009 | 0.556 | 0.010 | 0.000 | 0.001 | 0.007 | 0.000 | 468 | 9.11 |
| 20.2 | 0.002 | 0.055 | 0.007 | 0.465 | 0.009 | 0.000 | 0.002 | 0.003 | 0.000 | 480 | 9.35 |
| 20.4 | 0.005 | 0.040 | 0.005 | 0.339 | 0.007 | 0.000 | 0.002 | 0.001 | 0.000 | 411 | 8.01 |
| 20.6 | 0.014 | 0.026 | 0.004 | 0.293 | 0.007 | 0.001 | 0.002 | 0.001 | 0.000 | 355 | 6.91 |
| 20.8 | 0.020 | 0.026 | 0.004 | 0.320 | 0.008 | 0.001 | 0.002 | 0.001 | 0.000 | 314 | 6.11 |
| 21.0 | 0.015 | 0.016 | 0.003 | 0.204 | 0.005 | 0.001 | 0.001 | 0.001 | 0.000 | 258 | 5.02 |
| 21.2 | 0.015 | 0.011 | 0.002 | 0.169 | 0.004 | 0.001 | 0.001 | 0.001 | 0.000 | 214 | 4.15 |
| 21.4 | 0.017 | 0.010 | 0.002 | 0.168 | 0.004 | 0.001 | 0.001 | 0.001 | 0.000 | 198 | 3.85 |
| 21.6 | 0.021 | 0.008 | 0.002 | 0.172 | 0.004 | 0.001 | 0.001 | 0.001 | 0.000 | 198 | 3.84 |
| 21.8 | 0.027 | 0.007 | 0.002 | 0.186 | 0.005 | 0.000 | 0.000 | 0.000 | 0.000 | 190 | 3.67 |
| 22.0 | 0.022 | 0.004 | 0.002 | 0.139 | 0.004 | 0.000 | 0.000 | 0.000 | 0.000 | 164 | 3.17 |
| 22.2 | 0.015 | 0.002 | 0.001 | 0.087 | 0.003 | 0.000 | 0.001 | 0.000 | 0.000 | 148 | 2.85 |
| 22.4 | 0.029 | 0.002 | 0.001 | 0.166 | 0.006 | 0.000 | 0.003 | 0.000 | 0.000 | 149 | 2.88 |
| 22.6 | 0.020 | 0.001 | 0.001 | 0.115 | 0.004 | 0.000 | 0.002 | 0.000 | 0.000 | 134 | 2.6 |
| 22.8 | 0.013 | 0.001 | 0.000 | 0.076 | 0.003 | 0.002 | 0.000 | 0.000 | 0.000 | 104 | 2.03 |
| 23.0 | 0.013 | 0.001 | 0.000 | 0.078 | 0.003 | 0.003 | 0.000 | 0.001 | 0.000 | 72.5 | 1.43 |
| 23.2 | 0.003 | 0.000 | 0.000 | 0.019 | 0.001 | 0.001 | 0.000 | 0.000 | 0.000 | 37.5 | 0.743 |
| 23.4 | 0.000 | 0.000 | 0.000 | 0.001 | 0.000 | 0.000 | 0.000 | 0.000 | 0.000 | 11.8 | 0.234 |

The peaks at 1.5 keV are below. A peak's place in LAK is the energy that has the same share of the electrons above it.

| Phase | Binding energy (eV) | In LAK (eV) | Height (b/eV per atom) | Made of |
| --- | --- | --- | --- | --- |
| S1 | 0.6 ± <0.1 | 0.6 | 901 | Ag d 99% |
| S1 | 2.8 ± <0.1 | 2.8 | 179 | Ag d 63%, O p 25% |
| S1 | 20.1 ± 0.5 | 20.6 | 490 | O s 99% |

### AgB3O5, a competing phase

In r²SCAN, on a 6×4×3 mesh, the highest filled level is at 2.7543 eV. The settings and the last cycles are below, and then, as a sample of VASP's projections, those of the highest filled band at the first k-point. The atoms are 12 B, 20 O, 4 Ag, in that order.

```
ENCUT = 500
ISMEAR = 0
SIGMA = 0.03
METAGGA = R2SCAN
LORBIT = 1
RWIGS = 0.85 0.85 1.45

       N       E                     dE             d eps       ncg     rms          rms(c)
DAV:   7    -0.364031974931E+03   -0.44582E-04   -0.88459E-05  6144   0.445E-02    0.162E-02
DAV:   8    -0.364031971453E+03    0.34779E-05   -0.19284E-05  4752   0.524E-02
   1 F= -.36403197E+03 E0= -.36403197E+03  d E =-.634287E-63

band   116 # energy    2.75432315 # occ.  2.00000000
ion      s     py     pz     px    dxy    dyz    dz2    dxz  x2-y2  fy3x2   fxyz   fyz2    fz3   fxz2   fzx2    fx3    tot
    1  0.000  0.000  0.000  0.000  0.000  0.000  0.000  0.000  0.000  0.000  0.000  0.000  0.000  0.000  0.000  0.000  0.001
    2  0.000  0.000  0.000  0.000  0.000  0.000  0.000  0.000  0.000  0.000  0.000  0.000  0.000  0.000  0.000  0.000  0.001
    3  0.000  0.000  0.000  0.000  0.000  0.000  0.000  0.000  0.000  0.000  0.000  0.000  0.000  0.000  0.000  0.000  0.001
    4  0.000  0.000  0.000  0.000  0.000  0.000  0.000  0.000  0.000  0.000  0.000  0.000  0.000  0.000  0.000  0.000  0.001
    5  0.000  0.000  0.000  0.000  0.000  0.000  0.000  0.000  0.000  0.000  0.000  0.000  0.000  0.000  0.000  0.000  0.002
    6  0.000  0.000  0.000  0.000  0.000  0.000  0.000  0.000  0.000  0.000  0.000  0.000  0.000  0.000  0.000  0.000  0.002
    7  0.000  0.000  0.000  0.000  0.000  0.000  0.000  0.000  0.000  0.000  0.000  0.000  0.000  0.000  0.000  0.000  0.002
    8  0.000  0.000  0.000  0.000  0.000  0.000  0.000  0.000  0.000  0.000  0.000  0.000  0.000  0.000  0.000  0.000  0.002
    9  0.000  0.000  0.000  0.000  0.000  0.000  0.000  0.000  0.000  0.000  0.000  0.000  0.000  0.000  0.000  0.000  0.001
   10  0.000  0.000  0.000  0.000  0.000  0.000  0.000  0.000  0.000  0.000  0.000  0.000  0.000  0.000  0.000  0.000  0.001
   11  0.000  0.000  0.000  0.000  0.000  0.000  0.000  0.000  0.000  0.000  0.000  0.000  0.000  0.000  0.000  0.000  0.001
   12  0.000  0.000  0.000  0.000  0.000  0.000  0.000  0.000  0.000  0.000  0.000  0.000  0.000  0.000  0.000  0.000  0.001
   13  0.000  0.000  0.000  0.006  0.000  0.000  0.000  0.000  0.000  0.000  0.000  0.000  0.000  0.000  0.000  0.000  0.006
   14  0.000  0.000  0.000  0.006  0.000  0.000  0.000  0.000  0.000  0.000  0.000  0.000  0.000  0.000  0.000  0.000  0.006
   15  0.000  0.000  0.000  0.006  0.000  0.000  0.000  0.000  0.000  0.000  0.000  0.000  0.000  0.000  0.000  0.000  0.006
   16  0.000  0.000  0.000  0.006  0.000  0.000  0.000  0.000  0.000  0.000  0.000  0.000  0.000  0.000  0.000  0.000  0.006
   17  0.000  0.016  0.002  0.000  0.000  0.000  0.000  0.000  0.000  0.000  0.000  0.000  0.000  0.000  0.000  0.000  0.019
   18  0.000  0.016  0.002  0.000  0.000  0.000  0.000  0.000  0.000  0.000  0.000  0.000  0.000  0.000  0.000  0.000  0.019
   19  0.000  0.016  0.002  0.000  0.000  0.000  0.000  0.000  0.000  0.000  0.000  0.000  0.000  0.000  0.000  0.000  0.019
   20  0.000  0.016  0.002  0.000  0.000  0.000  0.000  0.000  0.000  0.000  0.000  0.000  0.000  0.000  0.000  0.000  0.019
   21  0.000  0.007  0.000  0.001  0.000  0.000  0.000  0.000  0.000  0.000  0.000  0.000  0.000  0.000  0.000  0.000  0.008
   22  0.000  0.007  0.000  0.001  0.000  0.000  0.000  0.000  0.000  0.000  0.000  0.000  0.000  0.000  0.000  0.000  0.008
   23  0.000  0.007  0.000  0.001  0.000  0.000  0.000  0.000  0.000  0.000  0.000  0.000  0.000  0.000  0.000  0.000  0.008
   24  0.000  0.007  0.000  0.001  0.000  0.000  0.000  0.000  0.000  0.000  0.000  0.000  0.000  0.000  0.000  0.000  0.008
   25  0.001  0.000  0.008  0.018  0.000  0.000  0.000  0.000  0.000  0.000  0.000  0.000  0.000  0.000  0.000  0.000  0.027
   26  0.001  0.000  0.008  0.018  0.000  0.000  0.000  0.000  0.000  0.000  0.000  0.000  0.000  0.000  0.000  0.000  0.027
   27  0.001  0.000  0.008  0.018  0.000  0.000  0.000  0.000  0.000  0.000  0.000  0.000  0.000  0.000  0.000  0.000  0.027
   28  0.001  0.000  0.008  0.018  0.000  0.000  0.000  0.000  0.000  0.000  0.000  0.000  0.000  0.000  0.000  0.000  0.027
   29  0.000  0.001  0.001  0.006  0.000  0.000  0.000  0.000  0.000  0.000  0.000  0.000  0.000  0.000  0.000  0.000  0.009
   30  0.000  0.001  0.001  0.006  0.000  0.000  0.000  0.000  0.000  0.000  0.000  0.000  0.000  0.000  0.000  0.000  0.009
   31  0.000  0.001  0.001  0.006  0.000  0.000  0.000  0.000  0.000  0.000  0.000  0.000  0.000  0.000  0.000  0.000  0.009
   32  0.000  0.001  0.001  0.006  0.000  0.000  0.000  0.000  0.000  0.000  0.000  0.000  0.000  0.000  0.000  0.000  0.009
   33  0.001  0.000  0.000  0.000  0.007  0.022  0.001  0.029  0.096  0.000  0.000  0.000  0.000  0.000  0.000  0.000  0.157
   34  0.001  0.000  0.000  0.000  0.007  0.022  0.001  0.029  0.096  0.000  0.000  0.000  0.000  0.000  0.000  0.000  0.157
   35  0.001  0.000  0.000  0.000  0.007  0.022  0.001  0.029  0.096  0.000  0.000  0.000  0.000  0.000  0.000  0.000  0.157
   36  0.001  0.000  0.000  0.000  0.007  0.022  0.001  0.029  0.096  0.000  0.000  0.000  0.000  0.000  0.000  0.000  0.157
tot    0.012  0.100  0.048  0.130  0.030  0.091  0.003  0.117  0.388  0.000  0.000  0.000  0.001  0.001  0.000  0.000  0.921
```

In LAK, on a 6×4×3 mesh, the highest filled level is at 2.8257 eV. The settings and the last cycles are below, and then, as a sample of VASP's projections, those of the highest filled band at the first k-point. The atoms are 12 B, 20 O, 4 Ag, in that order.

```
ENCUT = 500
ISMEAR = 0
SIGMA = 0.03
METAGGA = LAK
LORBIT = 1
RWIGS = 0.85 0.85 1.45

       N       E                     dE             d eps       ncg     rms          rms(c)
DAV:   7    -0.142899437695E+03   -0.13775E-03   -0.20144E-04  7648   0.803E-02    0.161E-02
DAV:   8    -0.142899463698E+03   -0.26003E-04   -0.35796E-05  5056   0.512E-02
   1 F= -.14289946E+03 E0= -.14289946E+03  d E =-.147303E-22

band   116 # energy    2.82569956 # occ.  2.00000000
ion      s     py     pz     px    dxy    dyz    dz2    dxz  x2-y2  fy3x2   fxyz   fyz2    fz3   fxz2   fzx2    fx3    tot
    1  0.000  0.000  0.000  0.000  0.000  0.000  0.000  0.000  0.000  0.000  0.000  0.000  0.000  0.000  0.000  0.000  0.001
    2  0.000  0.000  0.000  0.000  0.000  0.000  0.000  0.000  0.000  0.000  0.000  0.000  0.000  0.000  0.000  0.000  0.001
    3  0.000  0.000  0.000  0.000  0.000  0.000  0.000  0.000  0.000  0.000  0.000  0.000  0.000  0.000  0.000  0.000  0.001
    4  0.000  0.000  0.000  0.000  0.000  0.000  0.000  0.000  0.000  0.000  0.000  0.000  0.000  0.000  0.000  0.000  0.001
    5  0.000  0.000  0.000  0.000  0.000  0.000  0.000  0.000  0.000  0.000  0.000  0.000  0.000  0.000  0.000  0.000  0.002
    6  0.000  0.000  0.000  0.000  0.000  0.000  0.000  0.000  0.000  0.000  0.000  0.000  0.000  0.000  0.000  0.000  0.002
    7  0.000  0.000  0.000  0.000  0.000  0.000  0.000  0.000  0.000  0.000  0.000  0.000  0.000  0.000  0.000  0.000  0.002
    8  0.000  0.000  0.000  0.000  0.000  0.000  0.000  0.000  0.000  0.000  0.000  0.000  0.000  0.000  0.000  0.000  0.002
    9  0.000  0.000  0.000  0.000  0.000  0.000  0.000  0.000  0.000  0.000  0.000  0.000  0.000  0.000  0.000  0.000  0.001
   10  0.000  0.000  0.000  0.000  0.000  0.000  0.000  0.000  0.000  0.000  0.000  0.000  0.000  0.000  0.000  0.000  0.001
   11  0.000  0.000  0.000  0.000  0.000  0.000  0.000  0.000  0.000  0.000  0.000  0.000  0.000  0.000  0.000  0.000  0.001
   12  0.000  0.000  0.000  0.000  0.000  0.000  0.000  0.000  0.000  0.000  0.000  0.000  0.000  0.000  0.000  0.000  0.001
   13  0.000  0.000  0.000  0.006  0.000  0.000  0.000  0.000  0.000  0.000  0.000  0.000  0.000  0.000  0.000  0.000  0.006
   14  0.000  0.000  0.000  0.006  0.000  0.000  0.000  0.000  0.000  0.000  0.000  0.000  0.000  0.000  0.000  0.000  0.006
   15  0.000  0.000  0.000  0.006  0.000  0.000  0.000  0.000  0.000  0.000  0.000  0.000  0.000  0.000  0.000  0.000  0.006
   16  0.000  0.000  0.000  0.006  0.000  0.000  0.000  0.000  0.000  0.000  0.000  0.000  0.000  0.000  0.000  0.000  0.006
   17  0.000  0.016  0.002  0.000  0.000  0.000  0.000  0.000  0.000  0.000  0.000  0.000  0.000  0.000  0.000  0.000  0.019
   18  0.000  0.016  0.002  0.000  0.000  0.000  0.000  0.000  0.000  0.000  0.000  0.000  0.000  0.000  0.000  0.000  0.019
   19  0.000  0.016  0.002  0.000  0.000  0.000  0.000  0.000  0.000  0.000  0.000  0.000  0.000  0.000  0.000  0.000  0.019
   20  0.000  0.016  0.002  0.000  0.000  0.000  0.000  0.000  0.000  0.000  0.000  0.000  0.000  0.000  0.000  0.000  0.019
   21  0.000  0.007  0.000  0.001  0.000  0.000  0.000  0.000  0.000  0.000  0.000  0.000  0.000  0.000  0.000  0.000  0.008
   22  0.000  0.007  0.000  0.001  0.000  0.000  0.000  0.000  0.000  0.000  0.000  0.000  0.000  0.000  0.000  0.000  0.008
   23  0.000  0.007  0.000  0.001  0.000  0.000  0.000  0.000  0.000  0.000  0.000  0.000  0.000  0.000  0.000  0.000  0.008
   24  0.000  0.007  0.000  0.001  0.000  0.000  0.000  0.000  0.000  0.000  0.000  0.000  0.000  0.000  0.000  0.000  0.008
   25  0.001  0.000  0.008  0.018  0.000  0.000  0.000  0.000  0.000  0.000  0.000  0.000  0.000  0.000  0.000  0.000  0.027
   26  0.001  0.000  0.008  0.018  0.000  0.000  0.000  0.000  0.000  0.000  0.000  0.000  0.000  0.000  0.000  0.000  0.027
   27  0.001  0.000  0.008  0.018  0.000  0.000  0.000  0.000  0.000  0.000  0.000  0.000  0.000  0.000  0.000  0.000  0.027
   28  0.001  0.000  0.008  0.018  0.000  0.000  0.000  0.000  0.000  0.000  0.000  0.000  0.000  0.000  0.000  0.000  0.027
   29  0.000  0.001  0.001  0.006  0.000  0.000  0.000  0.000  0.000  0.000  0.000  0.000  0.000  0.000  0.000  0.000  0.009
   30  0.000  0.001  0.001  0.006  0.000  0.000  0.000  0.000  0.000  0.000  0.000  0.000  0.000  0.000  0.000  0.000  0.009
   31  0.000  0.001  0.001  0.006  0.000  0.000  0.000  0.000  0.000  0.000  0.000  0.000  0.000  0.000  0.000  0.000  0.009
   32  0.000  0.001  0.001  0.006  0.000  0.000  0.000  0.000  0.000  0.000  0.000  0.000  0.000  0.000  0.000  0.000  0.009
   33  0.001  0.000  0.000  0.000  0.007  0.022  0.001  0.029  0.097  0.000  0.000  0.000  0.000  0.000  0.000  0.000  0.157
   34  0.001  0.000  0.000  0.000  0.007  0.022  0.001  0.029  0.097  0.000  0.000  0.000  0.000  0.000  0.000  0.000  0.157
   35  0.001  0.000  0.000  0.000  0.007  0.022  0.001  0.029  0.097  0.000  0.000  0.000  0.000  0.000  0.000  0.000  0.157
   36  0.001  0.000  0.000  0.000  0.007  0.022  0.001  0.029  0.097  0.000  0.000  0.000  0.000  0.000  0.000  0.000  0.157
tot    0.011  0.099  0.047  0.128  0.030  0.092  0.003  0.116  0.390  0.000  0.000  0.000  0.001  0.001  0.000  0.000  0.921
```

The filled states of r²SCAN, per eV and atom, summed from VASP's projections with a Gaussian of standard deviation 0.15 eV, and the two spectra in barns per eV and atom, are below. Rows with next to no filled states are left out.

| Binding energy (eV) | B s | B p | B d | O s | O p | Ag s | Ag p | Ag d | At 1.5 keV | At 6 keV |
| --- | --- | --- | --- | --- | --- | --- | --- | --- | --- | --- |
| -0.2 | 0.000 | 0.000 | 0.000 | 0.000 | 0.004 | 0.000 | 0.000 | 0.010 | 105 | 1.23 |
| 0.0 | 0.000 | 0.001 | 0.001 | 0.002 | 0.033 | 0.000 | 0.000 | 0.099 | 292 | 3.41 |
| 0.2 | 0.001 | 0.004 | 0.002 | 0.005 | 0.097 | 0.001 | 0.001 | 0.304 | 494 | 5.77 |
| 0.4 | 0.001 | 0.004 | 0.001 | 0.005 | 0.086 | 0.001 | 0.001 | 0.276 | 579 | 6.76 |
| 0.6 | 0.000 | 0.002 | 0.001 | 0.002 | 0.048 | 0.001 | 0.001 | 0.190 | 660 | 7.69 |
| 0.8 | 0.001 | 0.004 | 0.002 | 0.003 | 0.098 | 0.001 | 0.002 | 0.445 | 867 | 10.1 |
| 1.0 | 0.001 | 0.004 | 0.002 | 0.003 | 0.120 | 0.001 | 0.003 | 0.505 | 1060 | 12.4 |
| 1.2 | 0.001 | 0.005 | 0.003 | 0.003 | 0.155 | 0.001 | 0.003 | 0.556 | 1130 | 13.1 |
| 1.4 | 0.001 | 0.005 | 0.004 | 0.002 | 0.193 | 0.001 | 0.002 | 0.506 | 1070 | 12.4 |
| 1.6 | 0.001 | 0.007 | 0.006 | 0.002 | 0.292 | 0.001 | 0.004 | 0.405 | 910 | 10.6 |
| 1.8 | 0.001 | 0.010 | 0.007 | 0.003 | 0.351 | 0.002 | 0.006 | 0.323 | 720 | 8.37 |
| 2.0 | 0.001 | 0.010 | 0.006 | 0.003 | 0.321 | 0.003 | 0.004 | 0.209 | 538 | 6.27 |
| 2.2 | 0.002 | 0.011 | 0.007 | 0.004 | 0.330 | 0.002 | 0.003 | 0.150 | 420 | 4.9 |
| 2.4 | 0.002 | 0.015 | 0.009 | 0.006 | 0.390 | 0.003 | 0.003 | 0.148 | 380 | 4.44 |
| 2.6 | 0.003 | 0.016 | 0.009 | 0.007 | 0.399 | 0.004 | 0.003 | 0.163 | 367 | 4.31 |
| 2.8 | 0.002 | 0.014 | 0.008 | 0.006 | 0.331 | 0.003 | 0.003 | 0.137 | 338 | 3.99 |
| 3.0 | 0.003 | 0.015 | 0.007 | 0.005 | 0.316 | 0.003 | 0.003 | 0.115 | 302 | 3.59 |
| 3.2 | 0.003 | 0.020 | 0.007 | 0.006 | 0.344 | 0.005 | 0.004 | 0.111 | 270 | 3.27 |
| 3.4 | 0.002 | 0.021 | 0.007 | 0.005 | 0.305 | 0.005 | 0.004 | 0.086 | 241 | 2.97 |
| 3.6 | 0.002 | 0.024 | 0.008 | 0.005 | 0.324 | 0.006 | 0.005 | 0.083 | 219 | 2.75 |
| 3.8 | 0.002 | 0.025 | 0.007 | 0.006 | 0.307 | 0.007 | 0.005 | 0.078 | 196 | 2.5 |
| 4.0 | 0.002 | 0.023 | 0.005 | 0.006 | 0.251 | 0.005 | 0.003 | 0.056 | 166 | 2.14 |
| 4.2 | 0.004 | 0.026 | 0.005 | 0.008 | 0.259 | 0.005 | 0.003 | 0.045 | 137 | 1.81 |
| 4.4 | 0.006 | 0.028 | 0.005 | 0.009 | 0.263 | 0.006 | 0.003 | 0.038 | 108 | 1.46 |
| 4.6 | 0.004 | 0.018 | 0.003 | 0.005 | 0.160 | 0.004 | 0.002 | 0.020 | 73.1 | 1.01 |
| 4.8 | 0.002 | 0.010 | 0.001 | 0.002 | 0.075 | 0.002 | 0.001 | 0.007 | 45.5 | 0.624 |
| 5.0 | 0.002 | 0.020 | 0.002 | 0.003 | 0.118 | 0.001 | 0.001 | 0.007 | 38 | 0.511 |
| 5.2 | 0.003 | 0.033 | 0.003 | 0.005 | 0.197 | 0.003 | 0.002 | 0.011 | 39.6 | 0.532 |
| 5.4 | 0.002 | 0.025 | 0.003 | 0.004 | 0.147 | 0.002 | 0.001 | 0.008 | 34.8 | 0.473 |
| 5.6 | 0.001 | 0.014 | 0.001 | 0.003 | 0.078 | 0.001 | 0.001 | 0.004 | 27.5 | 0.38 |
| 5.8 | 0.003 | 0.010 | 0.001 | 0.004 | 0.061 | 0.001 | 0.001 | 0.004 | 30.5 | 0.426 |
| 6.0 | 0.007 | 0.029 | 0.003 | 0.010 | 0.146 | 0.002 | 0.001 | 0.007 | 46.8 | 0.657 |
| 6.2 | 0.015 | 0.069 | 0.006 | 0.016 | 0.301 | 0.003 | 0.002 | 0.011 | 65.7 | 0.927 |
| 6.4 | 0.017 | 0.076 | 0.007 | 0.018 | 0.336 | 0.004 | 0.003 | 0.012 | 71.6 | 1.02 |
| 6.6 | 0.011 | 0.051 | 0.004 | 0.015 | 0.237 | 0.004 | 0.002 | 0.009 | 60.3 | 0.872 |
| 6.8 | 0.005 | 0.036 | 0.002 | 0.008 | 0.147 | 0.002 | 0.001 | 0.005 | 43.3 | 0.613 |
| 7.0 | 0.005 | 0.048 | 0.003 | 0.005 | 0.160 | 0.001 | 0.001 | 0.003 | 32.5 | 0.428 |
| 7.2 | 0.008 | 0.051 | 0.003 | 0.004 | 0.166 | 0.001 | 0.001 | 0.003 | 28.4 | 0.344 |
| 7.4 | 0.010 | 0.048 | 0.002 | 0.004 | 0.158 | 0.001 | 0.001 | 0.002 | 26.6 | 0.307 |
| 7.6 | 0.008 | 0.042 | 0.002 | 0.003 | 0.132 | 0.001 | 0.000 | 0.002 | 27.5 | 0.308 |
| 7.8 | 0.012 | 0.078 | 0.002 | 0.005 | 0.233 | 0.001 | 0.001 | 0.002 | 31.2 | 0.345 |
| 8.0 | 0.015 | 0.079 | 0.002 | 0.005 | 0.240 | 0.001 | 0.001 | 0.002 | 31.4 | 0.351 |
| 8.2 | 0.014 | 0.033 | 0.001 | 0.004 | 0.116 | 0.000 | 0.000 | 0.001 | 26.9 | 0.314 |
| 8.4 | 0.021 | 0.023 | 0.002 | 0.005 | 0.103 | 0.000 | 0.000 | 0.001 | 24 | 0.292 |
| 8.6 | 0.023 | 0.022 | 0.002 | 0.005 | 0.102 | 0.000 | 0.000 | 0.001 | 23.7 | 0.295 |
| 8.8 | 0.025 | 0.020 | 0.002 | 0.004 | 0.101 | 0.000 | 0.000 | 0.001 | 24 | 0.299 |
| 9.0 | 0.029 | 0.020 | 0.002 | 0.005 | 0.107 | 0.000 | 0.000 | 0.001 | 22.3 | 0.277 |
| 9.2 | 0.021 | 0.013 | 0.001 | 0.003 | 0.072 | 0.000 | 0.000 | 0.001 | 17.2 | 0.212 |
| 9.4 | 0.008 | 0.005 | 0.000 | 0.001 | 0.028 | 0.000 | 0.000 | 0.000 | 11.8 | 0.144 |
| 9.6 | 0.010 | 0.006 | 0.000 | 0.001 | 0.031 | 0.000 | 0.000 | 0.000 | 11.7 | 0.141 |
| 9.8 | 0.024 | 0.013 | 0.001 | 0.002 | 0.072 | 0.000 | 0.000 | 0.000 | 17.3 | 0.207 |
| 10.0 | 0.037 | 0.016 | 0.001 | 0.002 | 0.104 | 0.000 | 0.000 | 0.001 | 24.8 | 0.295 |
| 10.2 | 0.051 | 0.018 | 0.001 | 0.003 | 0.134 | 0.000 | 0.000 | 0.001 | 29.8 | 0.354 |
| 10.4 | 0.058 | 0.018 | 0.001 | 0.003 | 0.145 | 0.000 | 0.000 | 0.001 | 27.3 | 0.324 |
| 10.6 | 0.024 | 0.007 | 0.000 | 0.001 | 0.058 | 0.000 | 0.000 | 0.000 | 16.9 | 0.2 |
| 10.8 | 0.002 | 0.001 | 0.000 | 0.000 | 0.005 | 0.000 | 0.000 | 0.000 | 6.37 | 0.0754 |
| 19.4 | 0.000 | 0.000 | 0.000 | 0.003 | 0.000 | 0.000 | 0.000 | 0.000 | 58.7 | 1.15 |
| 19.6 | 0.000 | 0.010 | 0.001 | 0.085 | 0.001 | 0.000 | 0.000 | 0.000 | 209 | 4.08 |
| 19.8 | 0.002 | 0.056 | 0.007 | 0.463 | 0.008 | 0.000 | 0.000 | 0.000 | 438 | 8.54 |
| 20.0 | 0.004 | 0.083 | 0.011 | 0.695 | 0.013 | 0.001 | 0.001 | 0.001 | 566 | 11 |
| 20.2 | 0.007 | 0.048 | 0.007 | 0.429 | 0.009 | 0.000 | 0.000 | 0.001 | 505 | 9.85 |
| 20.4 | 0.017 | 0.027 | 0.005 | 0.309 | 0.007 | 0.000 | 0.000 | 0.000 | 383 | 7.46 |
| 20.6 | 0.020 | 0.020 | 0.004 | 0.271 | 0.007 | 0.000 | 0.000 | 0.000 | 287 | 5.58 |
| 20.8 | 0.012 | 0.010 | 0.002 | 0.147 | 0.004 | 0.000 | 0.000 | 0.000 | 218 | 4.23 |
| 21.0 | 0.012 | 0.011 | 0.002 | 0.149 | 0.004 | 0.000 | 0.000 | 0.000 | 198 | 3.84 |
| 21.2 | 0.019 | 0.014 | 0.002 | 0.204 | 0.005 | 0.000 | 0.000 | 0.000 | 212 | 4.11 |
| 21.4 | 0.023 | 0.013 | 0.002 | 0.221 | 0.005 | 0.000 | 0.000 | 0.000 | 202 | 3.92 |
| 21.6 | 0.013 | 0.007 | 0.001 | 0.120 | 0.003 | 0.000 | 0.000 | 0.000 | 151 | 2.92 |
| 21.8 | 0.006 | 0.002 | 0.000 | 0.041 | 0.001 | 0.000 | 0.000 | 0.000 | 119 | 2.3 |
| 22.0 | 0.021 | 0.004 | 0.001 | 0.127 | 0.004 | 0.000 | 0.000 | 0.000 | 151 | 2.91 |
| 22.2 | 0.036 | 0.005 | 0.002 | 0.207 | 0.007 | 0.000 | 0.000 | 0.000 | 196 | 3.79 |
| 22.4 | 0.036 | 0.003 | 0.002 | 0.196 | 0.006 | 0.000 | 0.000 | 0.000 | 191 | 3.68 |
| 22.6 | 0.022 | 0.001 | 0.001 | 0.116 | 0.004 | 0.000 | 0.000 | 0.000 | 130 | 2.51 |
| 22.8 | 0.005 | 0.000 | 0.000 | 0.025 | 0.001 | 0.000 | 0.000 | 0.000 | 59.4 | 1.15 |
| 23.0 | 0.000 | 0.000 | 0.000 | 0.001 | 0.000 | 0.000 | 0.000 | 0.000 | 17 | 0.328 |

The peaks at 1.5 keV are below. A peak's place in LAK is the energy that has the same share of the electrons above it.

| Phase | Binding energy (eV) | In LAK (eV) | Height (b/eV per atom) | Made of |
| --- | --- | --- | --- | --- |
| AgB3O5 | 1.2 ± <0.1 | 1.2 | 1130 | Ag d 98% |
| AgB3O5 | 20.0 ± 0.5 | 20.5 | 566 | O s 99% |
| AgB3O5 | 22.3 ± 0.4 | 22.7 | 202 | O s 94% |

### B2O3, a competing phase

In r²SCAN, on a 7×7×7 mesh, the highest filled level is at 3.4816 eV. The settings and the last cycles are below, and then, as a sample of VASP's projections, those of the highest filled band at the first k-point. The atoms are 4 B, 6 O, in that order.

```
ENCUT = 500
ISMEAR = 0
SIGMA = 0.03
METAGGA = R2SCAN
LORBIT = 1
RWIGS = 0.85 0.85

       N       E                     dE             d eps       ncg     rms          rms(c)
DAV:   7    -0.906234045894E+02   -0.43332E-05   -0.14798E-04  6408   0.104E-01    0.982E-03
DAV:   8    -0.906234075276E+02   -0.29381E-05   -0.74319E-06  3832   0.395E-02
   1 F= -.90623408E+02 E0= -.90623408E+02  d E =-.107261E-18

band    24 # energy    3.20281665 # occ.  2.00000000
ion      s     py     pz     px    dxy    dyz    dz2    dxz  x2-y2    tot
    1  0.003  0.000  0.001  0.001  0.002  0.001  0.000  0.000  0.002  0.009
    2  0.003  0.000  0.001  0.001  0.002  0.001  0.000  0.000  0.002  0.009
    3  0.003  0.000  0.001  0.001  0.002  0.001  0.000  0.000  0.002  0.009
    4  0.003  0.000  0.001  0.001  0.002  0.001  0.000  0.000  0.002  0.009
    5  0.005  0.253  0.015  0.000  0.000  0.000  0.000  0.000  0.000  0.273
    6  0.005  0.253  0.015  0.000  0.000  0.000  0.000  0.000  0.000  0.273
    7  0.001  0.034  0.000  0.014  0.000  0.000  0.000  0.000  0.000  0.050
    8  0.001  0.034  0.000  0.014  0.000  0.000  0.000  0.000  0.000  0.050
    9  0.001  0.034  0.000  0.014  0.000  0.000  0.000  0.000  0.000  0.050
   10  0.001  0.034  0.000  0.014  0.000  0.000  0.000  0.000  0.000  0.050
tot    0.024  0.644  0.034  0.060  0.008  0.005  0.001  0.000  0.007  0.783
```

In LAK, on a 7×7×7 mesh, the highest filled level is at 3.5571 eV. The settings and the last cycles are below, and then, as a sample of VASP's projections, those of the highest filled band at the first k-point. The atoms are 4 B, 6 O, in that order.

```
ENCUT = 500
ISMEAR = 0
SIGMA = 0.03
METAGGA = LAK
LORBIT = 1
RWIGS = 0.85 0.85

       N       E                     dE             d eps       ncg     rms          rms(c)
DAV:   7    -0.816440440882E+02   -0.22780E-04   -0.85879E-05  6360   0.928E-02    0.132E-02
DAV:   8    -0.816440412783E+02    0.28099E-05   -0.62736E-06  3832   0.590E-02
   1 F= -.81644041E+02 E0= -.81644041E+02  d E =-.245033E-20

band    24 # energy    3.28326510 # occ.  2.00000000
ion      s     py     pz     px    dxy    dyz    dz2    dxz  x2-y2    tot
    1  0.003  0.000  0.001  0.001  0.002  0.001  0.000  0.000  0.002  0.010
    2  0.003  0.000  0.001  0.001  0.002  0.001  0.000  0.000  0.002  0.010
    3  0.003  0.000  0.001  0.001  0.002  0.001  0.000  0.000  0.002  0.010
    4  0.003  0.000  0.001  0.001  0.002  0.001  0.000  0.000  0.002  0.010
    5  0.005  0.255  0.015  0.000  0.000  0.000  0.000  0.000  0.000  0.275
    6  0.005  0.255  0.015  0.000  0.000  0.000  0.000  0.000  0.000  0.275
    7  0.001  0.034  0.000  0.014  0.000  0.000  0.000  0.000  0.000  0.049
    8  0.001  0.034  0.000  0.014  0.000  0.000  0.000  0.000  0.000  0.049
    9  0.001  0.034  0.000  0.014  0.000  0.000  0.000  0.000  0.000  0.049
   10  0.001  0.034  0.000  0.014  0.000  0.000  0.000  0.000  0.000  0.049
tot    0.023  0.645  0.034  0.058  0.008  0.005  0.001  0.000  0.007  0.782
```

The filled states of r²SCAN, per eV and atom, summed from VASP's projections with a Gaussian of standard deviation 0.15 eV, and the two spectra in barns per eV and atom, are below. Rows with next to no filled states are left out.

| Binding energy (eV) | B s | B p | B d | O s | O p | At 1.5 keV | At 6 keV |
| --- | --- | --- | --- | --- | --- | --- | --- |
| -0.4 | 0.000 | 0.000 | 0.000 | 0.000 | 0.001 | 1.86 | 0.0145 |
| -0.2 | 0.000 | 0.000 | 0.000 | 0.000 | 0.025 | 7.56 | 0.0587 |
| 0.0 | 0.001 | 0.003 | 0.002 | 0.003 | 0.159 | 19.5 | 0.15 |
| 0.2 | 0.003 | 0.007 | 0.006 | 0.006 | 0.380 | 34.1 | 0.256 |
| 0.4 | 0.003 | 0.009 | 0.010 | 0.007 | 0.504 | 43.4 | 0.32 |
| 0.6 | 0.003 | 0.009 | 0.010 | 0.006 | 0.461 | 45.6 | 0.332 |
| 0.8 | 0.002 | 0.011 | 0.011 | 0.006 | 0.461 | 44.2 | 0.325 |
| 1.0 | 0.002 | 0.012 | 0.010 | 0.007 | 0.427 | 40.4 | 0.304 |
| 1.2 | 0.002 | 0.010 | 0.007 | 0.006 | 0.324 | 34.9 | 0.267 |
| 1.4 | 0.001 | 0.009 | 0.006 | 0.004 | 0.256 | 31.9 | 0.245 |
| 1.6 | 0.002 | 0.012 | 0.009 | 0.005 | 0.338 | 33.9 | 0.259 |
| 1.8 | 0.002 | 0.014 | 0.010 | 0.007 | 0.412 | 35.8 | 0.277 |
| 2.0 | 0.002 | 0.011 | 0.008 | 0.006 | 0.319 | 32.4 | 0.26 |
| 2.2 | 0.001 | 0.008 | 0.005 | 0.005 | 0.218 | 26.4 | 0.222 |
| 2.4 | 0.001 | 0.008 | 0.005 | 0.005 | 0.173 | 22.9 | 0.203 |
| 2.6 | 0.001 | 0.010 | 0.005 | 0.006 | 0.197 | 23.2 | 0.213 |
| 2.8 | 0.002 | 0.011 | 0.006 | 0.007 | 0.218 | 24.2 | 0.228 |
| 3.0 | 0.002 | 0.010 | 0.006 | 0.007 | 0.200 | 23.1 | 0.222 |
| 3.2 | 0.002 | 0.008 | 0.004 | 0.006 | 0.151 | 19.8 | 0.195 |
| 3.4 | 0.001 | 0.008 | 0.004 | 0.005 | 0.119 | 16.3 | 0.161 |
| 3.6 | 0.001 | 0.011 | 0.003 | 0.004 | 0.108 | 13.6 | 0.13 |
| 3.8 | 0.001 | 0.013 | 0.003 | 0.003 | 0.096 | 11.9 | 0.105 |
| 4.0 | 0.001 | 0.020 | 0.003 | 0.001 | 0.102 | 11.6 | 0.0904 |
| 4.2 | 0.001 | 0.029 | 0.003 | 0.001 | 0.130 | 12.9 | 0.0919 |
| 4.4 | 0.002 | 0.035 | 0.004 | 0.002 | 0.151 | 15.3 | 0.108 |
| 4.6 | 0.003 | 0.043 | 0.004 | 0.002 | 0.180 | 18.2 | 0.133 |
| 4.8 | 0.004 | 0.050 | 0.005 | 0.003 | 0.205 | 21 | 0.159 |
| 5.0 | 0.005 | 0.054 | 0.005 | 0.003 | 0.219 | 23.3 | 0.183 |
| 5.2 | 0.005 | 0.058 | 0.005 | 0.004 | 0.226 | 25.5 | 0.206 |
| 5.4 | 0.007 | 0.064 | 0.005 | 0.005 | 0.243 | 27.7 | 0.228 |
| 5.6 | 0.007 | 0.076 | 0.006 | 0.005 | 0.275 | 28.8 | 0.236 |
| 5.8 | 0.006 | 0.078 | 0.006 | 0.004 | 0.267 | 27.2 | 0.218 |
| 6.0 | 0.006 | 0.060 | 0.004 | 0.003 | 0.204 | 23.3 | 0.188 |
| 6.2 | 0.005 | 0.046 | 0.003 | 0.003 | 0.157 | 20.3 | 0.167 |
| 6.4 | 0.005 | 0.052 | 0.003 | 0.003 | 0.170 | 19.7 | 0.167 |
| 6.6 | 0.006 | 0.052 | 0.003 | 0.004 | 0.171 | 20.5 | 0.18 |
| 6.8 | 0.008 | 0.050 | 0.003 | 0.004 | 0.168 | 22.2 | 0.205 |
| 7.0 | 0.012 | 0.054 | 0.003 | 0.005 | 0.182 | 25 | 0.242 |
| 7.2 | 0.015 | 0.057 | 0.003 | 0.006 | 0.198 | 28 | 0.286 |
| 7.4 | 0.018 | 0.055 | 0.003 | 0.008 | 0.199 | 30.3 | 0.323 |
| 7.6 | 0.021 | 0.051 | 0.003 | 0.008 | 0.193 | 30.6 | 0.338 |
| 7.8 | 0.019 | 0.041 | 0.003 | 0.007 | 0.162 | 28.8 | 0.327 |
| 8.0 | 0.020 | 0.035 | 0.002 | 0.007 | 0.144 | 25.9 | 0.3 |
| 8.2 | 0.017 | 0.027 | 0.002 | 0.006 | 0.113 | 22.8 | 0.269 |
| 8.4 | 0.016 | 0.023 | 0.001 | 0.005 | 0.097 | 20.8 | 0.249 |
| 8.6 | 0.017 | 0.020 | 0.001 | 0.005 | 0.093 | 21.1 | 0.259 |
| 8.8 | 0.022 | 0.020 | 0.001 | 0.006 | 0.101 | 24.1 | 0.3 |
| 9.0 | 0.032 | 0.021 | 0.001 | 0.007 | 0.122 | 28.5 | 0.357 |
| 9.2 | 0.040 | 0.022 | 0.002 | 0.008 | 0.138 | 32.5 | 0.406 |
| 9.4 | 0.044 | 0.020 | 0.001 | 0.007 | 0.139 | 35.4 | 0.44 |
| 9.6 | 0.055 | 0.019 | 0.001 | 0.007 | 0.158 | 37.1 | 0.457 |
| 9.8 | 0.058 | 0.016 | 0.001 | 0.005 | 0.155 | 35.4 | 0.43 |
| 10.0 | 0.048 | 0.012 | 0.001 | 0.003 | 0.122 | 28.9 | 0.347 |
| 10.2 | 0.031 | 0.007 | 0.000 | 0.002 | 0.079 | 19.7 | 0.234 |
| 10.4 | 0.016 | 0.003 | 0.000 | 0.001 | 0.038 | 10.9 | 0.129 |
| 10.6 | 0.005 | 0.001 | 0.000 | 0.000 | 0.012 | 4.72 | 0.0551 |
| 10.8 | 0.001 | 0.000 | 0.000 | 0.000 | 0.001 | 1.47 | 0.017 |
| 18.4 | 0.000 | 0.000 | 0.000 | 0.002 | 0.000 | 45.5 | 0.886 |
| 18.6 | 0.001 | 0.007 | 0.001 | 0.065 | 0.001 | 163 | 3.17 |
| 18.8 | 0.009 | 0.041 | 0.006 | 0.363 | 0.006 | 339 | 6.61 |
| 19.0 | 0.014 | 0.059 | 0.009 | 0.533 | 0.009 | 432 | 8.4 |
| 19.2 | 0.010 | 0.035 | 0.005 | 0.328 | 0.006 | 367 | 7.15 |
| 19.4 | 0.005 | 0.016 | 0.003 | 0.168 | 0.002 | 264 | 5.14 |
| 19.6 | 0.004 | 0.014 | 0.003 | 0.175 | 0.001 | 237 | 4.62 |
| 19.8 | 0.008 | 0.020 | 0.004 | 0.262 | 0.002 | 273 | 5.33 |
| 20.0 | 0.012 | 0.022 | 0.004 | 0.306 | 0.003 | 300 | 5.84 |
| 20.2 | 0.013 | 0.018 | 0.003 | 0.259 | 0.003 | 283 | 5.51 |
| 20.4 | 0.013 | 0.014 | 0.002 | 0.212 | 0.003 | 243 | 4.73 |
| 20.6 | 0.012 | 0.011 | 0.002 | 0.177 | 0.003 | 206 | 4 |
| 20.8 | 0.013 | 0.009 | 0.001 | 0.155 | 0.003 | 178 | 3.45 |
| 21.0 | 0.012 | 0.007 | 0.001 | 0.134 | 0.002 | 158 | 3.07 |
| 21.2 | 0.013 | 0.006 | 0.001 | 0.127 | 0.002 | 147 | 2.84 |
| 21.4 | 0.014 | 0.005 | 0.001 | 0.124 | 0.002 | 139 | 2.68 |
| 21.6 | 0.014 | 0.005 | 0.001 | 0.115 | 0.002 | 129 | 2.5 |
| 21.8 | 0.013 | 0.004 | 0.001 | 0.100 | 0.002 | 120 | 2.32 |
| 22.0 | 0.014 | 0.003 | 0.000 | 0.100 | 0.002 | 115 | 2.22 |
| 22.2 | 0.014 | 0.003 | 0.000 | 0.098 | 0.001 | 112 | 2.16 |
| 22.4 | 0.015 | 0.002 | 0.000 | 0.096 | 0.001 | 107 | 2.07 |
| 22.6 | 0.014 | 0.002 | 0.000 | 0.088 | 0.001 | 95.9 | 1.85 |
| 22.8 | 0.012 | 0.001 | 0.000 | 0.070 | 0.001 | 75.6 | 1.46 |
| 23.0 | 0.007 | 0.000 | 0.000 | 0.041 | 0.000 | 48.5 | 0.935 |
| 23.2 | 0.002 | 0.000 | 0.000 | 0.014 | 0.000 | 23.4 | 0.451 |
| 23.4 | 0.000 | 0.000 | 0.000 | 0.002 | 0.000 | 7.84 | 0.151 |

The peaks at 1.5 keV are below. A peak's place in LAK is the energy that has the same share of the electrons above it.

| Phase | Binding energy (eV) | In LAK (eV) | Height (b/eV per atom) | Made of |
| --- | --- | --- | --- | --- |
| B2O3 | 0.6 ± <0.1 | 0.6 | 45.6 | O p 83%, O s 15% |
| B2O3 | 1.8 ± <0.1 | 1.8 | 35.8 | O p 80%, O s 18% |
| B2O3 | 5.6 ± 0.1 | 5.7 | 28.8 | O p 73%, O s 17% |
| B2O3 | 7.5 ± 0.1 | 7.6 | 30.7 | O p 51%, O s 27%, B s 21% |
| B2O3 | 9.6 ± 0.1 | 9.7 | 37.1 | B s 48%, O p 33%, O s 19% |
| B2O3 | 19.0 ± 0.5 | 19.5 | 432 | O s 99% |
| B2O3 | 20.0 ± 0.5 | 20.5 | 300 | O s 99% |

### MnO2, a competing phase

In r²SCAN+U, on a 9×6×6 mesh, the highest filled level is at 5.7801 eV. The settings and the last cycles are below, and then, as a sample of VASP's projections, those of the highest filled band of spin up at the first k-point. The atoms are 4 O, 2 Mn, in that order.

```
ENCUT = 500
ISMEAR = 0
SIGMA = 0.03
ISPIN = 2
LDAU = True
LDAUL = -1 2
LDAUU = 0.0 1.6
METAGGA = R2SCAN
LORBIT = 1
RWIGS = 0.85 1.39

       N       E                     dE             d eps       ncg     rms          rms(c)
DAV:  16    -0.668265513057E+02    0.26671E-03   -0.57363E-04 21604   0.405E-01    0.377E-02
DAV:  17    -0.668265536412E+02   -0.23355E-05   -0.57584E-05 18680   0.327E-01
   1 F= -.66826554E+02 E0= -.66826554E+02  d E =-.869534E-18  mag=     6.0000

band    30 # energy    5.44695145 # occ.  1.00000000
ion      s     py     pz     px    dxy    dyz    dz2    dxz  x2-y2  fy3x2   fxyz   fyz2    fz3   fxz2   fzx2    fx3    tot
    1  0.000  0.095  0.000  0.097  0.000  0.000  0.000  0.000  0.000  0.000  0.000  0.000  0.000  0.000  0.000  0.000  0.192
    2  0.000  0.095  0.000  0.097  0.000  0.000  0.000  0.000  0.000  0.000  0.000  0.000  0.000  0.000  0.000  0.000  0.192
    3  0.000  0.095  0.000  0.097  0.000  0.000  0.000  0.000  0.000  0.000  0.000  0.000  0.000  0.000  0.000  0.000  0.192
    4  0.000  0.095  0.000  0.097  0.000  0.000  0.000  0.000  0.000  0.000  0.000  0.000  0.000  0.000  0.000  0.000  0.192
    5  0.001  0.000  0.000  0.000  0.000  0.000  0.002  0.000  0.005  0.000  0.000  0.000  0.000  0.000  0.000  0.000  0.009
    6  0.001  0.000  0.000  0.000  0.000  0.000  0.002  0.000  0.005  0.000  0.000  0.000  0.000  0.000  0.000  0.000  0.009
tot    0.002  0.381  0.000  0.389  0.000  0.000  0.004  0.000  0.011  0.000  0.000  0.000  0.000  0.000  0.000  0.000  0.787
```

In LAK+U, on a 9×6×6 mesh, the highest filled level is at 5.9734 eV. The settings and the last cycles are below, and then, as a sample of VASP's projections, those of the highest filled band of spin up at the first k-point. The atoms are 4 O, 2 Mn, in that order.

```
ENCUT = 500
ISMEAR = 0
SIGMA = 0.03
ISPIN = 2
LDAU = True
LDAUL = -1 2
LDAUU = 0.0 1.6
METAGGA = LAK
LORBIT = 1
RWIGS = 0.85 1.39

       N       E                     dE             d eps       ncg     rms          rms(c)
DAV:  17    -0.305464764538E+02    0.52558E-05   -0.26720E-04 22116   0.489E-01    0.216E-02
DAV:  18    -0.305464815109E+02   -0.50571E-05   -0.37983E-06  8786   0.823E-02
   1 F= -.30546482E+02 E0= -.30546482E+02  d E =-.874046E-27  mag=     5.9999

band    30 # energy    5.68961899 # occ.  1.00000000
ion      s     py     pz     px    dxy    dyz    dz2    dxz  x2-y2  fy3x2   fxyz   fyz2    fz3   fxz2   fzx2    fx3    tot
    1  0.000  0.095  0.000  0.097  0.000  0.000  0.000  0.000  0.000  0.000  0.000  0.000  0.000  0.000  0.000  0.000  0.192
    2  0.000  0.095  0.000  0.097  0.000  0.000  0.000  0.000  0.000  0.000  0.000  0.000  0.000  0.000  0.000  0.000  0.192
    3  0.000  0.095  0.000  0.097  0.000  0.000  0.000  0.000  0.000  0.000  0.000  0.000  0.000  0.000  0.000  0.000  0.192
    4  0.000  0.095  0.000  0.097  0.000  0.000  0.000  0.000  0.000  0.000  0.000  0.000  0.000  0.000  0.000  0.000  0.192
    5  0.001  0.000  0.000  0.000  0.000  0.000  0.002  0.000  0.004  0.000  0.000  0.000  0.000  0.000  0.000  0.000  0.007
    6  0.001  0.000  0.000  0.000  0.000  0.000  0.002  0.000  0.004  0.000  0.000  0.000  0.000  0.000  0.000  0.000  0.007
tot    0.002  0.380  0.000  0.388  0.000  0.000  0.004  0.000  0.009  0.000  0.000  0.000  0.000  0.000  0.000  0.000  0.784
```

The filled states of r²SCAN+U, per eV and atom, summed from VASP's projections with a Gaussian of standard deviation 0.15 eV, and the two spectra in barns per eV and atom, are below. Rows with next to no filled states are left out.

| Binding energy (eV) | O s | O p | Mn s | Mn p | Mn d | Mn f | At 1.5 keV | At 6 keV |
| --- | --- | --- | --- | --- | --- | --- | --- | --- |
| -0.2 | 0.000 | 0.002 | 0.000 | 0.000 | 0.000 | 0.000 | 2.27 | 0.0118 |
| 0.0 | 0.000 | 0.019 | 0.000 | 0.000 | 0.004 | 0.000 | 9.93 | 0.0514 |
| 0.2 | 0.000 | 0.105 | 0.000 | 0.000 | 0.035 | 0.002 | 28.3 | 0.147 |
| 0.4 | 0.001 | 0.314 | 0.001 | 0.002 | 0.112 | 0.008 | 52.8 | 0.28 |
| 0.6 | 0.002 | 0.455 | 0.001 | 0.005 | 0.141 | 0.016 | 67.8 | 0.375 |
| 0.8 | 0.002 | 0.394 | 0.001 | 0.006 | 0.091 | 0.018 | 69.3 | 0.409 |
| 1.0 | 0.002 | 0.389 | 0.001 | 0.008 | 0.080 | 0.022 | 71.1 | 0.455 |
| 1.2 | 0.003 | 0.449 | 0.001 | 0.014 | 0.116 | 0.026 | 79.8 | 0.545 |
| 1.4 | 0.004 | 0.480 | 0.002 | 0.017 | 0.135 | 0.029 | 87.8 | 0.641 |
| 1.6 | 0.004 | 0.425 | 0.003 | 0.020 | 0.129 | 0.026 | 90.1 | 0.711 |
| 1.8 | 0.004 | 0.362 | 0.005 | 0.024 | 0.133 | 0.022 | 89.2 | 0.763 |
| 2.0 | 0.003 | 0.309 | 0.006 | 0.026 | 0.136 | 0.017 | 87.8 | 0.796 |
| 2.2 | 0.003 | 0.267 | 0.006 | 0.030 | 0.140 | 0.015 | 87.3 | 0.817 |
| 2.4 | 0.002 | 0.251 | 0.004 | 0.033 | 0.127 | 0.015 | 91.8 | 0.889 |
| 2.6 | 0.002 | 0.282 | 0.006 | 0.044 | 0.149 | 0.017 | 108 | 1.11 |
| 2.8 | 0.003 | 0.344 | 0.014 | 0.060 | 0.225 | 0.019 | 132 | 1.43 |
| 3.0 | 0.003 | 0.358 | 0.018 | 0.064 | 0.260 | 0.019 | 147 | 1.63 |
| 3.2 | 0.004 | 0.377 | 0.016 | 0.063 | 0.243 | 0.021 | 145 | 1.64 |
| 3.4 | 0.003 | 0.332 | 0.014 | 0.055 | 0.172 | 0.019 | 137 | 1.56 |
| 3.6 | 0.003 | 0.337 | 0.016 | 0.054 | 0.196 | 0.018 | 140 | 1.56 |
| 3.8 | 0.004 | 0.329 | 0.017 | 0.046 | 0.296 | 0.018 | 158 | 1.63 |
| 4.0 | 0.004 | 0.286 | 0.018 | 0.036 | 0.404 | 0.017 | 181 | 1.73 |
| 4.2 | 0.005 | 0.322 | 0.020 | 0.039 | 0.504 | 0.017 | 201 | 1.85 |
| 4.4 | 0.005 | 0.353 | 0.024 | 0.041 | 0.509 | 0.017 | 201 | 1.85 |
| 4.6 | 0.004 | 0.290 | 0.019 | 0.028 | 0.403 | 0.012 | 181 | 1.66 |
| 4.8 | 0.003 | 0.273 | 0.016 | 0.019 | 0.348 | 0.008 | 161 | 1.49 |
| 5.0 | 0.003 | 0.316 | 0.019 | 0.022 | 0.341 | 0.008 | 154 | 1.49 |
| 5.2 | 0.004 | 0.337 | 0.023 | 0.027 | 0.310 | 0.008 | 152 | 1.57 |
| 5.4 | 0.003 | 0.324 | 0.020 | 0.032 | 0.277 | 0.007 | 152 | 1.64 |
| 5.6 | 0.003 | 0.368 | 0.021 | 0.040 | 0.311 | 0.006 | 156 | 1.77 |
| 5.8 | 0.003 | 0.350 | 0.029 | 0.036 | 0.294 | 0.005 | 155 | 1.97 |
| 6.0 | 0.003 | 0.321 | 0.040 | 0.034 | 0.236 | 0.004 | 147 | 2.15 |
| 6.2 | 0.003 | 0.288 | 0.045 | 0.032 | 0.201 | 0.004 | 133 | 2.14 |
| 6.4 | 0.003 | 0.223 | 0.035 | 0.023 | 0.178 | 0.003 | 118 | 1.89 |
| 6.6 | 0.002 | 0.195 | 0.027 | 0.022 | 0.192 | 0.002 | 106 | 1.57 |
| 6.8 | 0.001 | 0.163 | 0.020 | 0.020 | 0.186 | 0.002 | 94 | 1.31 |
| 7.0 | 0.001 | 0.132 | 0.020 | 0.015 | 0.157 | 0.001 | 80.5 | 1.11 |
| 7.2 | 0.001 | 0.107 | 0.017 | 0.011 | 0.131 | 0.001 | 63.9 | 0.909 |
| 7.4 | 0.001 | 0.062 | 0.011 | 0.006 | 0.078 | 0.001 | 45.4 | 0.679 |
| 7.6 | 0.001 | 0.041 | 0.010 | 0.003 | 0.051 | 0.000 | 29.1 | 0.473 |
| 7.8 | 0.001 | 0.021 | 0.006 | 0.001 | 0.025 | 0.000 | 16.4 | 0.294 |
| 8.0 | 0.000 | 0.006 | 0.002 | 0.000 | 0.006 | 0.000 | 7.35 | 0.144 |
| 8.2 | 0.000 | 0.001 | 0.000 | 0.000 | 0.001 | 0.000 | 2.38 | 0.0507 |
| 17.8 | 0.001 | 0.000 | 0.000 | 0.000 | 0.000 | 0.000 | 40.2 | 0.768 |
| 18.0 | 0.032 | 0.000 | 0.000 | 0.003 | 0.002 | 0.001 | 191 | 3.66 |
| 18.2 | 0.345 | 0.000 | 0.000 | 0.027 | 0.028 | 0.012 | 541 | 10.3 |
| 18.4 | 1.038 | 0.001 | 0.001 | 0.078 | 0.095 | 0.032 | 935 | 17.9 |
| 18.6 | 1.106 | 0.002 | 0.006 | 0.082 | 0.108 | 0.029 | 1040 | 20.1 |
| 18.8 | 0.655 | 0.001 | 0.015 | 0.048 | 0.061 | 0.014 | 839 | 16.3 |
| 19.0 | 0.423 | 0.001 | 0.022 | 0.031 | 0.029 | 0.008 | 586 | 11.7 |
| 19.2 | 0.326 | 0.001 | 0.027 | 0.023 | 0.017 | 0.006 | 428 | 8.79 |
| 19.4 | 0.270 | 0.001 | 0.029 | 0.016 | 0.012 | 0.004 | 339 | 7.15 |
| 19.6 | 0.226 | 0.001 | 0.029 | 0.012 | 0.008 | 0.003 | 270 | 5.81 |
| 19.8 | 0.152 | 0.001 | 0.023 | 0.007 | 0.004 | 0.002 | 205 | 4.48 |
| 20.0 | 0.116 | 0.001 | 0.020 | 0.004 | 0.002 | 0.001 | 149 | 3.31 |
| 20.2 | 0.080 | 0.000 | 0.015 | 0.002 | 0.001 | 0.001 | 103 | 2.33 |
| 20.4 | 0.047 | 0.000 | 0.010 | 0.001 | 0.000 | 0.000 | 62.6 | 1.43 |
| 20.6 | 0.017 | 0.000 | 0.004 | 0.000 | 0.000 | 0.000 | 30.3 | 0.7 |
| 20.8 | 0.002 | 0.000 | 0.001 | 0.000 | 0.000 | 0.000 | 10.5 | 0.243 |

The peaks at 1.5 keV are below. A peak's place in LAK is the energy that has the same share of the electrons above it.

| Phase | Binding energy (eV) | In LAK (eV) | Height (b/eV per atom) | Made of |
| --- | --- | --- | --- | --- |
| MnO2 | 4.3 ± 0.1 | 4.4 | 204 | Mn d 66%, O p 13%, Mn p 11% |
| MnO2 | 18.6 ± 0.5 | 19.1 | 1040 | O s 93% |

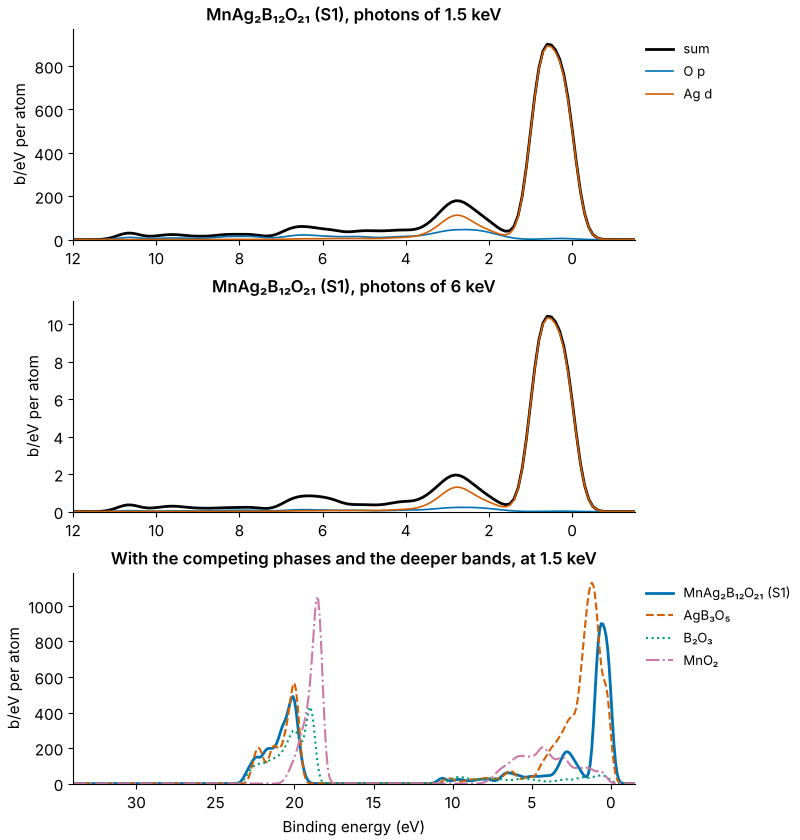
The valence photoemission of MnAg2B12O21 (S1) in r²SCAN+U without spin–orbit coupling, by orbital at two photon energies, and beside its competing phases. Each crystal's energies are counted from its own valence top, or Fermi level if it has no gap, and lines are drawn 0.6 eV wide. The first two panels are scaled to the upper band, so a deeper peak may run off them.


Each is the whole time from the start to the converged result. Like runs can differ several times over from one machine to another.

```
```

